# Simulated properties of Sr6Eu3Mn2CoCl24, polymorph S943 (part 2 of 2)

The nominal charges in Sr6Eu3Mn2CoCl24 are Sr +2, Eu +2, Mn +2, Co +2 and Cl -1. A structure search gave the polymorphs and their orderings their names. “The learned potential” is the interatomic potential of that search. PET-MAD and PET-OMat are open learned potentials, and are named wherever they're used. Our DFT code, like VASP, is a plane-wave DFT code. These logs supplement a report on the compound, whose other calculations supply the inputs that aren't derived here.

F4-537, an ordering of polymorph S943, as calculated in r²SCAN+rVV10 with no U, in fractional coordinates:
P1; a 4.505, b 8.623, c 22.909, α 91.7, β 90.2, γ 90.1
Sr 0.384 0.219 0.156
Sr 0.381 0.480 0.338
Sr 0.864 0.723 0.831
Sr 0.362 0.225 0.832
Sr 0.866 0.714 0.173
Sr 0.864 0.016 0.335
Eu 0.365 0.201 0.497
Eu 0.866 0.716 0.509
Eu 0.362 0.925 0.669
Mn 0.853 0.443 0.997
Mn 0.366 0.917 0.997
Co 0.864 0.429 0.665
Cl 0.861 0.744 0.636
Cl 0.362 0.487 0.572
Cl 0.365 0.499 0.908
Cl 0.863 0.991 0.760
Cl 0.367 0.945 0.221
Cl 0.368 0.667 0.068
Cl 0.862 0.181 0.587
Cl 0.867 0.403 0.441
Cl 0.864 0.004 0.449
Cl 0.865 0.770 0.963
Cl 0.867 0.977 0.104
Cl 0.864 0.186 0.919
Cl 0.865 0.253 0.264
Cl 0.363 0.231 0.699
Cl 0.362 0.670 0.741
Cl 0.366 0.164 0.363
Cl 0.872 0.722 0.306
Cl 0.361 0.897 0.552
Cl 0.370 0.529 0.217
Cl 0.364 0.914 0.871
Cl 0.869 0.394 0.119
Cl 0.368 0.210 0.033
Cl 0.864 0.405 0.791
Cl 0.376 0.704 0.422
Sr has 5 to 9 Cl at 2.60–3.41 Å (uncounted ones from 3.28); Eu has 7 or 9 Cl at 2.70–3.37 Å; Mn has 5 or 8 Cl at 2.64–3.31 Å (uncounted ones from 3.36); Co has 7 Cl at 2.74–3.14 Å.
By those neighbours, the Sr polyhedra share corners, edges and faces with one another and form sheets; the Eu polyhedra share corners, edges and faces with one another and form sheets; the Mn polyhedra share corners and edges with one another and form sheets; the Co polyhedra share edges with one another and form chains. All the bonds between cations and anions together form a three-dimensional network.

A calculation below may use another cell or other axes, or relax the structure again.

## Native point defects in polymorph S943 of Sr₆Eu₃Mn₂CoCl₂₄

### The set-up

The host is state F4-537, which belongs to polymorph S943. Its space group is P1, with 36 atoms in its smallest cell. Only one of the polymorph's orderings was used, and it stands for orderings with under 1% of the weight at 300 K.

Each defect is put in a supercell of 108 atoms, whose edges are 9.73, 12.46 and 22.91 Å and whose angles are 91.3°, 88.6° and 106.1°. A defect lies 9.73 Å from its nearest image. The supercell's vectors are the rows (1, −1, 0), (2, 1, 0) and (0, 0, 1) in the small cell's. The cell is held at the perfect crystal's size and shape, as suits a dilute defect, and all the atoms move, with no symmetry imposed.

The energies are from VASP in r²SCAN+rVV10, with plane waves to 420 eV and lighter PAW datasets than the crystal's own relaxation had, as is usual for supercells. The supercell has one k-point, (0.230, −0.272, 0.500), chosen so that the waves of the shortest lattice vectors are small there, which is meant to average a defect level's dispersion. A second point, (0.147, 0.478, 0.500), is used to measure the error of that choice. VASP's output for the small cell, with these settings, ended as follows.

```
       N       E                     dE             d eps       ncg     rms          rms(c)
...
DAV:  40    -0.472016047352E+03   -0.81121E-04   -0.53100E-05  6250   0.621E-02    0.189E-02
DAV:  41    -0.472016164190E+03   -0.11684E-03   -0.10569E-04  7370   0.824E-02    0.165E-02
DAV:  42    -0.472016280880E+03   -0.11669E-03   -0.13936E-04  7400   0.979E-02    0.157E-02
DAV:  43    -0.472016409874E+03   -0.12899E-03   -0.29200E-04  8480   0.140E-01    0.167E-02
DAV:  44    -0.472016489861E+03   -0.79987E-04   -0.22176E-04  7670   0.900E-02    0.129E-02
DAV:  45    -0.472016532399E+03   -0.42538E-04   -0.82255E-05  6700   0.786E-02    0.113E-02
DAV:  46    -0.472016556820E+03   -0.24421E-04   -0.82170E-05  6970   0.530E-02    0.818E-03
DAV:  47    -0.472016565602E+03   -0.87812E-05   -0.11386E-05  4870   0.356E-02
   1 F= -.47201657E+03 E0= -.47201657E+03  d E =-.607945E-69  mag=    18.0000

  free  energy   TOTEN  =      -472.01656560 eV
  energy  without entropy=     -472.01656560  energy(sigma->0) =     -472.01656560
```

The perfect supercell's runs took 146 min of wall time on 16 CPU cores. VASP's last iterations for it, and its energy in eV, were these.

```
       N       E                     dE             d eps       ncg     rms          rms(c)
...
DAV:  17    -0.141608207185E+04    0.41595E-04   -0.18536E-02  3088   0.265E-01    0.410E-01
DAV:  18    -0.141608113972E+04    0.93213E-03   -0.16796E-03  1984   0.224E-01    0.261E-01
DAV:  19    -0.141608061519E+04    0.52453E-03   -0.21619E-03  2056   0.208E-01    0.193E-01
DAV:  20    -0.141608026836E+04    0.34683E-03   -0.21035E-03  2120   0.221E-01    0.198E-01
DAV:  21    -0.141608071486E+04   -0.44650E-03   -0.45808E-03  2456   0.198E-01    0.212E-01
DAV:  22    -0.141608073020E+04   -0.15336E-04   -0.21499E-04  1200   0.122E-01
   1 F= -.14160807E+04 E0= -.14160807E+04  d E =-.150808E-36  mag=    54.0000

  free  energy   TOTEN  =     -1416.08073020 eV
  energy  without entropy=    -1416.08073020  energy(sigma->0) =    -1416.08073020
```

With the second sampling of k, which measures the error of the first, it gave this.

```
   1 F= -.14160106E+04 E0= -.14160106E+04  d E =-.410803E-14  mag=    53.9998
```

Its levels round the gap, in eV, were these.

```
 spin component 1
 k-point     1 :       0.2300   -0.2720    0.5000
  band No.  band energies     occupation
    493       3.4510      1.00000
    494       3.4517      1.00000
    495       3.4627      1.00000
    496       3.4692      1.00000
    497       3.4724      1.00000
    498       3.4977      1.00000
    499       4.0162      0.00000
    500       4.0205      0.00000
    501       4.0764      0.00000
    502       4.0834      0.00000
    503       4.0925      0.00000
    504       4.2611      0.00000
 spin component 2
 k-point     1 :       0.2300   -0.2720    0.5000
  band No.  band energies     occupation
    439       0.5939      1.00000
    440       0.6015      1.00000
    441       0.6188      1.00000
    442       0.7398      1.00000
    443       0.9693      1.00000
    444       1.0062      1.00000
    445       5.5168      0.00000
    446       5.7791      0.00000
    447       5.8998      0.00000
    448       5.9362      0.00000
    449       5.9500      0.00000
    450       5.9689      0.00000
```

It printed this electrostatic potential at each atom, as an electron's energy in eV. Its atoms are Cl 1 to 72, Mn 73 to 78, Co 79 to 81, Sr 82 to 99 and Eu 100 to 108.

```
       1 -96.2278       2 -95.2225       3 -96.3711       4 -96.4075       5 -95.5685
       6 -95.5386       7 -95.9369       8 -95.5106       9 -95.5347      10 -96.2617
      11 -95.3271      12 -96.0890      13 -95.4274      14 -96.5549      15 -95.6737
      16 -95.7194      17 -95.6903      18 -95.6595      19 -95.5448      20 -96.1700
      21 -95.8457      22 -96.3148      23 -96.2963      24 -95.3463      25 -96.2351
      26 -95.2175      27 -96.3864      28 -96.4047      29 -95.5747      30 -95.5328
      31 -95.9321      32 -95.5032      33 -95.5378      34 -96.2292      35 -95.3231
      36 -96.0679      37 -95.4273      38 -96.5530      39 -95.6632      40 -95.7185
      41 -95.6883      42 -95.6631      43 -95.5405      44 -96.1737      45 -95.8326
      46 -96.3064      47 -96.3032      48 -95.3502      49 -96.2477      50 -95.2207
      51 -96.3634      52 -96.4111      53 -95.5733      54 -95.5270      55 -95.9396
      56 -95.5105      57 -95.5373      58 -96.2302      59 -95.3254      60 -96.0965
      61 -95.4270      62 -96.5439      63 -95.6696      64 -95.7168      65 -95.6913
      66 -95.6613      67 -95.5423      68 -96.1673      69 -95.8323      70 -96.3000
      71 -96.3058      72 -95.3445      73 -77.8353      74 -77.4687      75 -77.8328
      76 -77.4727      77 -77.8294      78 -77.4699      79 -92.2716      80 -92.2744
      81 -92.2820      82 -42.2852      83 -42.2463      84 -42.6485      85 -42.9028
      86 -42.1430      87 -42.2545      88 -42.2837      89 -42.2455      90 -42.6569
      91 -42.8962      92 -42.1455      93 -42.2558      94 -42.2883      95 -42.2466
      96 -42.6531      97 -42.9006      98 -42.1478      99 -42.2555     100 -43.3361
     101 -43.2708     102 -44.0308     103 -43.3329     104 -43.2710     105 -44.0283
     106 -43.3348     107 -43.2712     108 -44.0331
```

With these settings the largest force in the small cell was 1.860 eV/Å, so its atoms were relaxed again, which left 0.018 eV/Å on a 5×3×1 mesh. All the work on the small cell took 142 min of wall time on 60 CPU cores. The perfect supercell's energy is −1416.0807 eV, or −13.1119 eV per atom, against −472.0166/36 = −13.1116 from the small cell on that mesh. Defects are compared with the perfect supercell, and the second sampling shows how much of that difference cancels. The ions' moments start with 1 Mn + 3 Eu up and 1 Co + 1 Mn down in the cell of 36 atoms, an order taken from the study of its magnetism. A Hubbard term is added, with U − J = 3 eV on the d shell of Mn (fitted to give half of HSE06's gap), 3 eV on the d shell of Co (fitted to give half of HSE06's gap) and 4.1 eV on the f shell of Eu (fitted to give HSE06's gap), in the crystal and in every phase that holds those elements.

A defect's formation energy is

E_f = E_defect − E_perfect + E_corr − Σ n_i μ_i + q (E_v + E_F),

where n_i atoms of element i are added from a reservoir at the chemical potential μ_i, q is the defect's charge, E_v is the top of the valence band, E_F is the Fermi level above it, and E_corr removes what the charge owes to the cell's finite size. The sections that follow find each term.

### The band edges and the screening

These are the small cell's levels, in eV, at the k-points that hold the valence band's top and the conduction band's bottom.

```
 spin component 1
 k-point     1 :       0.0000    0.0000    0.0000
  band No.  band energies     occupation
    163       3.4359      1.00000
    164       3.4527      1.00000
    165       3.4752      1.00000
    166       3.4972      1.00000
    167       4.0957      0.00000
    168       4.2464      0.00000
    169       4.3643      0.00000

 spin component 1
 k-point     6 :       0.4000    0.3333    0.0000
  band No.  band energies     occupation
    164       3.4403      1.00000
    165       3.4447      1.00000
    166       3.4508      1.00000
    167       3.9915      0.00000
    168       4.0300      0.00000
    169       4.4835      0.00000
    170       5.9651      0.00000
```

In the small cell the valence band's top is at 3.497 eV and the conduction band's bottom at 3.991 eV, from the cell's mean electrostatic potential. That is a gap of 0.49 eV with the Hubbard term, against none with the fuller PAW datasets and cutoff of the crystal's own relaxation and no such term, where the spins were also parallel.

The edges aren't shifted to a hybrid functional's here, so E_v = 3.497 eV and the gap of 0.49 eV are those of r²SCAN+rVV10+U. The calculation of the optical properties, which has its error bar, gave this polymorph an HSE06 gap of 0.89 eV, 0.40 eV wider than the one used here. So a level's distance from an edge may be off by about that much, and the free carriers are probably overcounted.

A charged defect is screened by both the electrons and the relaxed ions, so its correction needs the static permittivity.

DFT gave this polymorph's dielectric response for other orderings, so its mean over directions stands in for the tensor, and its principal values are 10.1, 10.1 and 10.1.

| Static permittivity | x | y | z |
|---|---|---|---|
| x | 10.07 | 0.00 | 0.00 |
| y | 0.00 | 10.07 | 0.00 |
| z | 0.00 | 0.00 | 10.07 |

### The chemical potentials

The potentials must add up to the crystal's energy, and mustn't be so high that another phase would grow instead. From the competing phases that the structure search had relaxed in its learned potential, those that bound this region were picked, with the pure elements, and calculated with the supercells' settings. Each takes the form that that potential puts lowest at 0 K, or a nearly equal one, so molecular elements are solids or lone molecules with no thermal energy. A U suits ions and not metals, so the pure metals that have one, and their alloys, may be far too high, the more so if they ran without moments. That shifts their Δμ and every value against the pure elements, but cancels under any condition that those phases don't bound. A phase whose cell had already been relaxed in DFT, for the crystal's stability, keeps that cell, and only its atoms move. A large or difficult phase's cell was relaxed in the machine-learned potential that the table names, and only its atoms in DFT.

VASP's last line for each phase is this, with the cell that it's for.

```
Cl4             1 F= -.23804712E+02 E0= -.23804712E+02  d E =-.734658E-20
Eu2Cl6          1 F= -.13073908E+03 E0= -.13073908E+03  d E =-.152347E-57  mag=    12.0000
Cl2Mn1          1 F= -.30300280E+02 E0= -.30300280E+02  d E =-.898128E-63  mag=     5.0000
Cl2Co1          1 F= -.26943777E+02 E0= -.26943777E+02  d E =-.655736E-19  mag=     3.0000
Cl8Eu4          1 F= -.23496593E+03 E0= -.23496593E+03  d E =-.823919E-55  mag=    28.0000
Eu2             1 F= -.77301351E+02 E0= -.77295527E+02  d E =-.116476E-01  mag=    16.6223
Mn29            1 F= -.32782990E+03 E0= -.32779664E+03  d E =-.665092E-01  mag=   105.4065
Sr1Cl2          1 F= -.35032781E+02 E0= -.35032781E+02  d E =-.103990E-16
Co2             1 F= -.21433746E+02 E0= -.21428990E+02  d E =-.951240E-02  mag=     3.9664
Sr1             1 F= -.14837438E+02 E0= -.14833116E+02  d E =-.864406E-02
```

A phase's energy is its E0 over its atoms, and its formation energy is that less the pure elements' in the same proportions. For the crystal that is −13.1116 − (0.1667 × (−14.8331) + 0.0833 × (−38.6478) + 0.0556 × (−11.3033) + 0.0278 × (−10.7145) + 0.6667 × (−5.9512)) = −2.526 eV per atom.

| Phase | Space group | Energy (eV/atom) | Formation energy (eV/atom) | In the learned potential | Source |
|---|---|---|---|---|---|
| Cl | Cmce | −5.9512 | 0.000 | 0.000 | DFT |
| EuCl₃ | Pm | −16.3424 | −2.217 | −2.299 | DFT |
| MnCl₂ | R-3m | −10.1001 | −2.365 | −1.599 | DFT |
| CoCl₂ | R-3m | −8.9813 | −1.442 | −1.001 | DFT |
| EuCl₂ | Pnma | −19.5805 | −2.730 | −2.755 | DFT |
| Eu | P6_3/mmc | −38.6478 | 0.000 | 0.000 | DFT |
| Mn | I-43m | −11.3033 | 0.000 | 0.000 | DFT, in PET-MAD's cell |
| SrCl₂ | Fm-3m | −11.6776 | −2.766 | −2.795 | DFT |
| Co | P6_3/mmc | −10.7145 | 0.000 | 0.000 | DFT |
| Sr | Fm-3m | −14.8331 | 0.000 | 0.000 | DFT |
| Sr₆Eu₃Mn₂CoCl₂₄ | P1 | −13.1116 | −2.526 |  | DFT |

With these settings the crystal lies 54 meV per atom above a mixture of MnCl₂, CoCl₂, EuCl₂ and SrCl₂, so no chemical potentials make it stable. A choice has to be made, and the one made here is to raise every other phase by those 54 meV per atom. The crystal then just touches that mixture, and the potentials can move only as far as the mixture's own can. This describes a metastable crystal that is kept from splitting, and a potential can exceed its pure element's by that much.

Writing Δμ for a potential less the pure element's, the crystal requires 0.1667 Δμ(Sr) + 0.0833 Δμ(Eu) + 0.0556 Δμ(Mn) + 0.0278 Δμ(Co) + 0.6667 Δμ(Cl) = −2.526 eV. The region's corners are these, in eV.

| Δμ(Sr) | Δμ(Eu) | Δμ(Mn) | Δμ(Co) | Δμ(Cl) | Phases that it touches |
|---|---|---|---|---|---|
| −6.89 | −6.78 | −5.69 | −2.92 | −0.62 | EuCl₃, MnCl₂, CoCl₂, EuCl₂, SrCl₂ |
| −3.92 | −3.81 | −2.71 | 0.05 | −2.11 | MnCl₂, CoCl₂, EuCl₂, SrCl₂, Co |

Two conditions are followed in full, each the mean of the corners at one extreme. Cl-rich, where the crystal touches EuCl₃, MnCl₂, CoCl₂, EuCl₂ and SrCl₂, has Δμ = −6.89 eV for Sr, −6.78 eV for Eu, −5.69 eV for Mn, −2.92 eV for Co and −0.62 eV for Cl. Cl-poor, where the crystal touches MnCl₂, CoCl₂, EuCl₂, SrCl₂ and Co, has Δμ = −3.92 eV for Sr, −3.81 eV for Eu, −2.71 eV for Mn, 0.05 eV for Co and −2.11 eV for Cl.

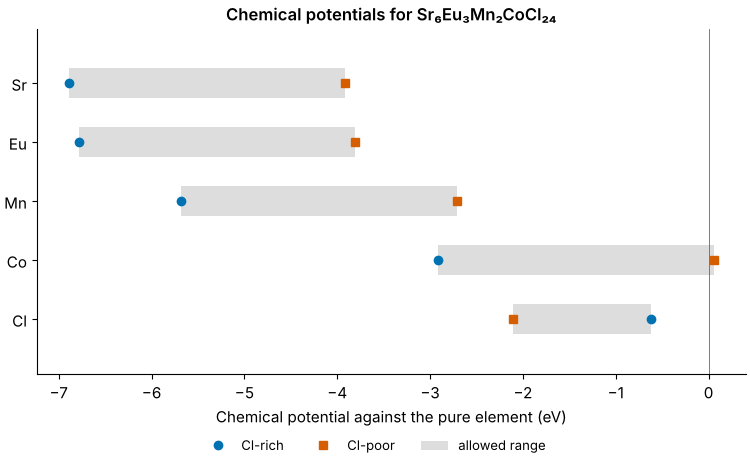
The range over which each element's chemical potential can vary, and its values under the two conditions that are used. The ranges aren't independent, since the potentials must add up to the crystal's own energy.

### Choosing each defect's site

The small cell has 36 distinct sites, and the widest corners of the atoms' Voronoi cells give 8 distinct voids. Its vectors are (4.505, 0.000, 0.000), (−0.013, 8.623, 0.000) and (−0.066, −0.671, 22.899) Å.

| Site | Fractional coordinates | In the small cell | Nearest atom (Å) |
|---|---|---|---|
| Sr1 | 0.384 0.219 0.156 | 1 |  |
| Sr2 | 0.381 0.480 0.338 | 1 |  |
| Sr3 | 0.864 0.723 0.831 | 1 |  |
| Sr4 | 0.362 0.225 0.832 | 1 |  |
| Sr5 | 0.866 0.714 0.173 | 1 |  |
| Sr6 | 0.864 0.016 0.335 | 1 |  |
| Eu1 | 0.365 0.201 0.497 | 1 |  |
| Eu2 | 0.866 0.716 0.509 | 1 |  |
| Eu3 | 0.362 0.925 0.669 | 1 |  |
| Mn1 | 0.853 0.443 0.997 | 1 |  |
| Mn2 | 0.366 0.917 0.997 | 1 |  |
| Co1 | 0.864 0.429 0.665 | 1 |  |
| Cl1 | 0.861 0.744 0.636 | 1 |  |
| Cl2 | 0.362 0.487 0.572 | 1 |  |
| Cl3 | 0.365 0.499 0.908 | 1 |  |
| Cl4 | 0.863 0.991 0.760 | 1 |  |
| Cl5 | 0.367 0.945 0.221 | 1 |  |
| Cl6 | 0.368 0.667 0.068 | 1 |  |
| Cl7 | 0.862 0.181 0.587 | 1 |  |
| Cl8 | 0.867 0.403 0.441 | 1 |  |
| Cl9 | 0.864 0.004 0.449 | 1 |  |
| Cl10 | 0.865 0.770 0.963 | 1 |  |
| Cl11 | 0.867 0.977 0.104 | 1 |  |
| Cl12 | 0.864 0.186 0.919 | 1 |  |
| Cl13 | 0.865 0.253 0.264 | 1 |  |
| Cl14 | 0.363 0.230 0.699 | 1 |  |
| Cl15 | 0.362 0.670 0.741 | 1 |  |
| Cl16 | 0.366 0.164 0.363 | 1 |  |
| Cl17 | 0.872 0.722 0.306 | 1 |  |
| Cl18 | 0.361 0.897 0.552 | 1 |  |
| Cl19 | 0.370 0.529 0.217 | 1 |  |
| Cl20 | 0.364 0.914 0.871 | 1 |  |
| Cl21 | 0.869 0.394 0.119 | 1 |  |
| Cl22 | 0.368 0.210 0.033 | 1 |  |
| Cl23 | 0.864 0.405 0.791 | 1 |  |
| Cl24 | 0.376 0.704 0.422 | 1 |  |
| void 1 | 0.364 0.868 0.330 | 1 | 2.59 |
| void 2 | 0.862 0.430 0.544 | 1 | 2.39 |
| void 3 | 0.849 0.028 0.002 | 1 | 2.38 |
| void 4 | 0.867 0.020 0.206 | 1 | 2.37 |
| void 5 | 0.868 0.131 0.020 | 1 | 2.37 |
| void 6 | 0.376 0.463 0.469 | 1 | 2.36 |
| void 7 | 0.367 0.908 0.119 | 1 | 2.36 |
| void 8 | 0.876 0.652 0.403 | 1 | 2.33 |

Every vacancy, interstitial and antisite was first relaxed, shaken and neutral, in the potential PET-OMat, with the far atoms held, and the lowest site of each kind went on to DFT. Cations and anions were put on one another's sites only where their electronegativities are close. Such a potential knows no charge states, so a charged defect may prefer another site. The table gives the energy that it returned for each, in eV, with a star where the relaxation hadn't ended. The perfect supercell's was −547.240.

| Defect | Sites | Chosen |
|---|---|---|
| Sr vacancy | Sr1 −539.398; Sr2 −540.043; Sr3 −540.438; Sr4 −540.821; Sr5 −539.208; Sr6 −540.123 | Sr4 |
| Sr interstitial | void 1 −546.948; void 2 −551.197*; void 3 −549.765*; void 4 −547.473; void 5 −549.920*; void 6 −548.714*; void 7 −550.165*; void 8 −548.740 | void 2 |
| Sr-on-Eu antisite | Eu1 −538.691; Eu2 −538.714; Eu3 −538.763 | Eu3 |
| Sr-on-Mn antisite | Mn1 −543.959; Mn2 −543.664 | Mn1 |
| Sr-on-Co antisite | Co1 −547.467 | Co1 |
| Eu vacancy | Eu1 −531.335; Eu2 −531.417; Eu3 −532.632 | Eu3 |
| Eu interstitial | void 1 −555.597; void 2 −559.642*; void 3 −557.937*; void 4 −556.048; void 5 −558.210*; void 6 −557.225*; void 7 −558.469*; void 8 −557.379 | void 2 |
| Eu-on-Sr antisite | Sr1 −555.736; Sr2 −555.750; Sr3 −555.697; Sr4 −555.673; Sr5 −555.730; Sr6 −555.753 | Sr6 |
| Eu-on-Mn antisite | Mn1 −552.393; Mn2 −552.155 | Mn1 |
| Eu-on-Co antisite | Co1 −555.912 | Co1 |
| Mn vacancy | Mn1 −537.097; Mn2 −536.576 | Mn1 |
| Mn interstitial | void 1 −552.961; void 2 −555.279; void 3 −553.999; void 4 −552.989; void 5 −553.980; void 6 −553.634; void 7 −553.575; void 8 −553.603 | void 2 |
| Mn-on-Sr antisite | Sr1 −550.301; Sr2 −549.858; Sr3 −550.041*; Sr4 −549.784; Sr5 −549.798; Sr6 −549.950 | Sr1 |
| Mn-on-Eu antisite | Eu1 −541.192; Eu2 −541.327; Eu3 −542.178 | Eu3 |
| Mn-on-Co antisite | Co1 −550.676 | Co1 |
| Co vacancy | Co1 −541.652 | Co1 |
| Co interstitial | void 1 −550.724; void 2 −552.561; void 3 −551.859; void 4 −550.992; void 5 −551.863; void 6 −551.402; void 7 −550.861; void 8 −551.202 | void 2 |
| Co-on-Sr antisite | Sr1 −546.689; Sr2 −546.245; Sr3 −546.444; Sr4 −546.507; Sr5 −546.309; Sr6 −546.328 | Sr1 |
| Co-on-Eu antisite | Eu1 −537.698*; Eu2 −537.633; Eu3 −538.748 | Eu3 |
| Co-on-Mn antisite | Mn1 −543.812; Mn2 −543.801 | Mn1 |
| Cl vacancy | Cl1 −542.960; Cl2 −543.265; Cl3 −542.852; Cl4 −542.666; Cl5 −542.745; Cl6 −543.028; Cl7 −543.137; Cl8 −542.977; Cl9 −543.145; Cl10 −542.976; Cl11 −542.911; Cl12 −543.080; Cl13 −542.809; Cl14 −543.343; Cl15 −543.062; Cl16 −542.912; Cl17 −542.874; Cl18 −543.147; Cl19 −542.760; Cl20 −542.961; Cl21 −542.444; Cl22 −542.699; Cl23 −542.944; Cl24 −543.015 | Cl14 |
| Cl interstitial | void 1 −547.521; void 2 −550.017; void 3 −549.132; void 4 −548.447*; void 5 −549.052*; void 6 −548.429; void 7 −549.272*; void 8 −548.288 | void 2 |

Together these 112 relaxations took 4 min of wall time on 60 CPU cores.

As a check on that choice, the same relaxations were made in PET-OMAD. The two potentials move the perfect crystal's atoms from DFT's places by 0.50 and 0.77 Å (root mean square). Where the second prefers another site, that one went to DFT too, and the lower energy counts.

| Defect | Sites |
|---|---|
| Sr vacancy | Sr1 −469.781; Sr2 −469.905; Sr3 −470.307; Sr4 −470.270; Sr5 −469.660; Sr6 −469.807 |
| Sr interstitial | void 1 −478.149*; void 2 −481.249*; void 3 −483.332*; void 4 −481.050*; void 5 −483.548*; void 6 −479.892*; void 7 −479.612*; void 8 −479.980* |
| Sr-on-Eu antisite | Eu1 −476.272; Eu2 −476.388; Eu3 −475.579 |
| Sr-on-Mn antisite | Mn1 −475.783; Mn2 −475.988* |
| Sr-on-Co antisite | Co1 −475.404 |
| Eu vacancy | Eu1 −469.488; Eu2 −469.261; Eu3 −469.320 |
| Eu interstitial | void 1 −478.999; void 2 −480.836; void 3 −483.417*; void 4 −479.955*; void 5 −483.505*; void 6 −481.047*; void 7 −483.855*; void 8 −480.224* |
| Eu-on-Sr antisite | Sr1 −476.970; Sr2 −476.810; Sr3 −477.034; Sr4 −477.400; Sr5 −477.108; Sr6 −476.753 |
| Eu-on-Mn antisite | Mn1 −476.924; Mn2 −476.914* |
| Eu-on-Co antisite | Co1 −476.452 |
| Mn vacancy | Mn1 −469.488; Mn2 −469.486* |
| Mn interstitial | void 1 −481.468*; void 2 −483.845*; void 3 −486.443*; void 4 −481.535; void 5 −486.656*; void 6 −483.716; void 7 −483.915*; void 8 −483.658 |
| Mn-on-Sr antisite | Sr1 −476.960; Sr2 −471.754*; Sr3 −476.796; Sr4 −478.761*; Sr5 −476.781*; Sr6 −475.994 |
| Mn-on-Eu antisite | Eu1 −476.004; Eu2 −476.817*; Eu3 −476.544 |
| Mn-on-Co antisite | Co1 −477.515 |
| Co vacancy | Co1 −471.226 |
| Co interstitial | void 1 −480.863; void 2 −482.489; void 3 −482.818; void 4 −481.108; void 5 −482.846*; void 6 −482.099; void 7 −481.885; void 8 −481.971 |
| Co-on-Sr antisite | Sr1 −475.399; Sr2 −475.044; Sr3 −475.961; Sr4 −476.156; Sr5 −475.352*; Sr6 −475.058* |
| Co-on-Eu antisite | Eu1 −474.694; Eu2 −475.539; Eu3 −475.682 |
| Co-on-Mn antisite | Mn1 −475.433; Mn2 −475.141 |
| Cl vacancy | Cl1 −472.310; Cl2 −472.301; Cl3 −472.702; Cl4 −471.718; Cl5 −472.411*; Cl6 −471.875; Cl7 −472.009*; Cl8 −472.394; Cl9 −472.369; Cl10 −471.740; Cl11 −471.995*; Cl12 −474.331*; Cl13 −471.921; Cl14 −472.082; Cl15 −472.127; Cl16 −472.104; Cl17 −472.186; Cl18 −472.070; Cl19 −471.802; Cl20 −471.833; Cl21 −472.230*; Cl22 −470.632*; Cl23 −472.141; Cl24 −472.417 |
| Cl interstitial | void 1 −478.538; void 2 −478.956; void 3 −480.263; void 4 −479.614*; void 5 −480.179*; void 6 −478.694*; void 7 −480.438*; void 8 −479.348 |

Together these 112 relaxations took 3 min of wall time on 60 CPU cores.

### How a charged supercell is read

A charged supercell has a neutralising background, and its charge meets its own images. The correction is that of Kumagai and Oba: the energy of a point charge's lattice in the permittivity above is taken away, and so is q times the constant by which the potential at the far atoms differs from that point charge's. The scatter about that constant, to which strain, shifted layers and any carrier held far from the defect also add, goes into the error bar. One thing is added to their method. A host atom whose potential misses the far atoms' median by over 1.5 V, and five times their median miss, has usually changed its charge or its bonds. So it and its nearest neighbours aren't counted among the far atoms.

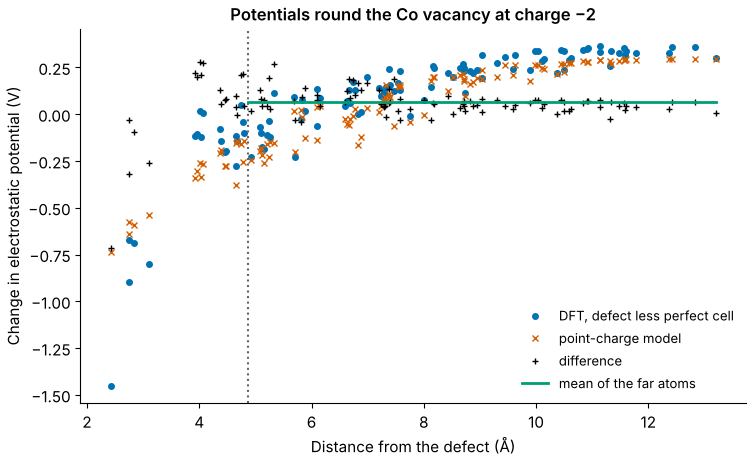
The change in potential at each atom round the Co vacancy at charge −2, against that of a screened point charge. Beyond the dotted line, at 4.87 Å, the difference averages 0.064 V and scatters by 0.054 V.

Each defect's orbitals are measured from the perfect supercell's highest filled level, 3.498 eV, after aligning the two cells' mean potentials. Those well inside its gap, which ends at 0.52 eV on this scale, are listed, with the last filled and first empty ones. That highest level isn't E_v, since the supercell's one k-point misses the true band edges. In the same functional those lie at 0.00 and 0.49 eV on this scale. Atoms are numbered as in each supercell.

An orbital spans 1/Σw² atoms, where w are its shares in the atoms' spheres. The perfect supercell's highest filled and lowest empty orbitals span 3.7 and 3. A carrier counts as gone to a band if its orbital spans over 40% as many atoms as that band's, and lies no more than 0.35 eV into the gap from it. If the orbital closely resembles the band's own, twice that depth is allowed. An orbital that spans at most 12 atoms, and is centred within 3.2 Å of the defect, always counts as the defect's own. So does one that is mostly on a single ion, or whose band's edge is itself a level of single ions.

### The defects, one by one

Each energy's error bar adds these in quadrature, in this order: its change with the second sampling of k, the charge times the scatter of the far atoms' potentials, and the energy that the optimiser still expected to gain, or that of the last three steps where a large force was left. The sum goes up to the next 0.01 eV, unless it's within 0.003 eV of the one below, and is never under 0.01 eV. In VASP's lines F is the free energy and E0 the energy without smearing, which is the one used, and the count of steps starts again whenever the program did. Each defect's first charges were guessed from its ions' nominal charges or valence electrons, and go up to three steps towards neutral or just past it. The cheaper defects at least got a further charge where the last was stable and wouldn't repel another carrier, or lost a carrier to a band, and some a second start where two charges had relaxed to different structures. A transition level's error bar is found in the same way, from the difference of its two states' changes with k and from their other parts, over the change of charge.

The nominal charges, +2 for Sr, +2 for Eu, +2 for Mn, +2 for Co and −1 for Cl, balance the formula and choose the charges and dopants that are tried. They needn't be the ions' real ones.

#### The Sr vacancy, on site Sr4

##### Charge −2, from Sr3

VASP printed this energy after each step of the relaxation, in eV, and then these last iterations.

```
   1 F= -.13881746E+04 E0= -.13881746E+04  d E =-.272991E-61  mag=    54.0075
   1 F= -.13890922E+04 E0= -.13890922E+04  d E =-.138909E+04  mag=    54.0000
   2 F= -.13892939E+04 E0= -.13892939E+04  d E =-.138929E+04  mag=    54.0000
   3 F= -.13893656E+04 E0= -.13893656E+04  d E =-.138937E+04  mag=    54.0000
   4 F= -.13893910E+04 E0= -.13893910E+04  d E =-.138939E+04  mag=    54.0000
   5 F= -.13894301E+04 E0= -.13894301E+04  d E =-.138943E+04  mag=    54.0000
   6 F= -.13894819E+04 E0= -.13894819E+04  d E =-.138948E+04  mag=    54.0000
   7 F= -.13895459E+04 E0= -.13895459E+04  d E =-.138955E+04  mag=    54.0000
   8 F= -.13896331E+04 E0= -.13896331E+04  d E =-.138963E+04  mag=    54.0000
   9 F= -.13896451E+04 E0= -.13896451E+04  d E =-.138965E+04  mag=    54.0000
  10 F= -.13896734E+04 E0= -.13896734E+04  d E =-.138967E+04  mag=    54.0000
  11 F= -.13897220E+04 E0= -.13897220E+04  d E =-.138972E+04  mag=    54.0000
  12 F= -.13897533E+04 E0= -.13897533E+04  d E =-.138975E+04  mag=    54.0000
  13 F= -.13897724E+04 E0= -.13897724E+04  d E =-.138977E+04  mag=    54.0000
  14 F= -.13897969E+04 E0= -.13897969E+04  d E =-.138980E+04  mag=    54.0000
  15 F= -.13898129E+04 E0= -.13898129E+04  d E =-.138981E+04  mag=    54.0000
  16 F= -.13898299E+04 E0= -.13898299E+04  d E =-.138983E+04  mag=    54.0000
  17 F= -.13898557E+04 E0= -.13898557E+04  d E =-.138986E+04  mag=    54.0000
  18 F= -.13898856E+04 E0= -.13898856E+04  d E =-.138989E+04  mag=    54.0000
  19 F= -.13899044E+04 E0= -.13899044E+04  d E =-.138990E+04  mag=    54.0000
  20 F= -.13899136E+04 E0= -.13899136E+04  d E =-.138991E+04  mag=    54.0000
  21 F= -.13899249E+04 E0= -.13899249E+04  d E =-.138992E+04  mag=    54.0000
  22 F= -.13899334E+04 E0= -.13899334E+04  d E =-.138993E+04  mag=    54.0000
  23 F= -.13899521E+04 E0= -.13899521E+04  d E =-.138995E+04  mag=    54.0000
  24 F= -.13899633E+04 E0= -.13899633E+04  d E =-.138996E+04  mag=    54.0000
  25 F= -.13899775E+04 E0= -.13899775E+04  d E =-.138998E+04  mag=    54.0000
  26 F= -.13899798E+04 E0= -.13899798E+04  d E =-.138998E+04  mag=    54.0000
  27 F= -.13899726E+04 E0= -.13899726E+04  d E =-.138997E+04  mag=    54.0000
  28 F= -.13899865E+04 E0= -.13899865E+04  d E =-.138999E+04  mag=    54.0000
  29 F= -.13899931E+04 E0= -.13899931E+04  d E =-.138999E+04  mag=    54.0000
  30 F= -.13899979E+04 E0= -.13899979E+04  d E =-.139000E+04  mag=    54.0000
  31 F= -.13900039E+04 E0= -.13900039E+04  d E =-.139000E+04  mag=    54.0000
  32 F= -.13900072E+04 E0= -.13900072E+04  d E =-.139001E+04  mag=    54.0000
  33 F= -.13900149E+04 E0= -.13900149E+04  d E =-.139001E+04  mag=    54.0000
  34 F= -.13900216E+04 E0= -.13900216E+04  d E =-.139002E+04  mag=    54.0000
  35 F= -.13900137E+04 E0= -.13900137E+04  d E =-.139001E+04  mag=    54.0000
  36 F= -.13900195E+04 E0= -.13900195E+04  d E =-.139002E+04  mag=    54.0000
  37 F= -.13900260E+04 E0= -.13900260E+04  d E =-.139003E+04  mag=    54.0000
  38 F= -.13900326E+04 E0= -.13900326E+04  d E =-.139003E+04  mag=    54.0000
  39 F= -.13900366E+04 E0= -.13900366E+04  d E =-.139004E+04  mag=    54.0000
  40 F= -.13900465E+04 E0= -.13900465E+04  d E =-.139005E+04  mag=    54.0000
  41 F= -.13900542E+04 E0= -.13900542E+04  d E =-.139005E+04  mag=    54.0000
  42 F= -.13900633E+04 E0= -.13900633E+04  d E =-.139006E+04  mag=    54.0000
  43 F= -.13900777E+04 E0= -.13900777E+04  d E =-.139008E+04  mag=    54.0000
  44 F= -.13900873E+04 E0= -.13900873E+04  d E =-.139009E+04  mag=    54.0000
  45 F= -.13900844E+04 E0= -.13900844E+04  d E =-.139008E+04  mag=    54.0000
  46 F= -.13901012E+04 E0= -.13901012E+04  d E =-.139010E+04  mag=    54.0000
  47 F= -.13901101E+04 E0= -.13901101E+04  d E =-.139011E+04  mag=    54.0000
  48 F= -.13901141E+04 E0= -.13901141E+04  d E =-.139011E+04  mag=    54.0000
  49 F= -.13901217E+04 E0= -.13901217E+04  d E =-.139012E+04  mag=    54.0000
  50 F= -.13901237E+04 E0= -.13901237E+04  d E =-.139012E+04  mag=    54.0000
  51 F= -.13901278E+04 E0= -.13901278E+04  d E =-.139013E+04  mag=    54.0000
  52 F= -.13901281E+04 E0= -.13901281E+04  d E =-.139013E+04  mag=    54.0000
  53 F= -.13901308E+04 E0= -.13901308E+04  d E =-.139013E+04  mag=    54.0000
  54 F= -.13901324E+04 E0= -.13901324E+04  d E =-.139013E+04  mag=    54.0000
  55 F= -.13901345E+04 E0= -.13901345E+04  d E =-.139013E+04  mag=    54.0000
   1 F= -.13901359E+04 E0= -.13901359E+04  d E =-.104323E-21  mag=    54.0000
   1 F= -.13901346E+04 E0= -.13901346E+04  d E =-.862785E-19  mag=    54.0000
   1 F= -.13900628E+04 E0= -.13900628E+04  d E =-.256031E-27  mag=    54.0000
   1 F= -.13900845E+04 E0= -.13900845E+04  d E =-.414684E-65  mag=    53.9612
   1 F= -.13901033E+04 E0= -.13901033E+04  d E =-.139010E+04  mag=    54.0000
   2 F= -.13901143E+04 E0= -.13901143E+04  d E =-.139011E+04  mag=    54.0000
   3 F= -.13901260E+04 E0= -.13901260E+04  d E =-.139013E+04  mag=    54.0000
   4 F= -.13901263E+04 E0= -.13901263E+04  d E =-.139013E+04  mag=    54.0000
   5 F= -.13901269E+04 E0= -.13901269E+04  d E =-.139013E+04  mag=    54.0000
   6 F= -.13901307E+04 E0= -.13901307E+04  d E =-.139013E+04  mag=    54.0000
   7 F= -.13901321E+04 E0= -.13901321E+04  d E =-.139013E+04  mag=    54.0000
   8 F= -.13901328E+04 E0= -.13901328E+04  d E =-.139013E+04  mag=    54.0000
   9 F= -.13901344E+04 E0= -.13901344E+04  d E =-.139013E+04  mag=    54.0000
  10 F= -.13901350E+04 E0= -.13901350E+04  d E =-.139013E+04  mag=    54.0000
  11 F= -.13901345E+04 E0= -.13901345E+04  d E =-.139013E+04  mag=    54.0000
  12 F= -.13901349E+04 E0= -.13901349E+04  d E =-.139013E+04  mag=    54.0000
  13 F= -.13901350E+04 E0= -.13901350E+04  d E =-.139014E+04  mag=    54.0000
   1 F= -.13901372E+04 E0= -.13901372E+04  d E =-.266874E-22  mag=    54.0000

       N       E                     dE             d eps       ncg     rms          rms(c)
...
DAV:   9    -0.139014666307E+04    0.41741E-02   -0.13958E-02  3376   0.476E-01    0.727E-01
DAV:  10    -0.139014126139E+04    0.54017E-02   -0.16188E-03  1936   0.443E-01    0.509E-01
DAV:  11    -0.139013617391E+04    0.50875E-02   -0.49348E-03  2632   0.585E-01    0.316E-01
DAV:  12    -0.139013687821E+04   -0.70431E-03   -0.17928E-02  3168   0.286E-01    0.519E-01
DAV:  13    -0.139013709906E+04   -0.22085E-03   -0.22656E-03  2176   0.154E-01    0.656E-01
DAV:  14    -0.139013715617E+04   -0.57108E-04   -0.16454E-04  1224   0.125E-01
   1 F= -.13901372E+04 E0= -.13901372E+04  d E =-.266874E-22  mag=    54.0000

  free  energy   TOTEN  =     -1390.13715617 eV
  energy  without entropy=    -1390.13715617  energy(sigma->0) =    -1390.13715617
```

At this charge every ion could keep its nominal one. It started from the perfect crystal's positions, slightly shaken. In 74 steps F fell by 1.96 eV, E0 ended at −1390.1372 eV, and the largest force ended at 0.077 eV/Å. The cell's moment is 54.00 μB, against 54.00 without the defect. The last 15 of those steps, a run of their own, and the second sampling of k took 337 min of wall time on 16 CPU cores.

Its atoms are Cl 1 to 72, Mn 73 to 78, Co 79 to 81, Sr 82 to 98 and Eu 99 to 107. These are the relaxed atoms nearest to the defect, and any others that moved far, with the moments that VASP found in their spheres.

| Atom | From the defect (Å) | Offset x, y, z (Å) | Moved (Å) | Moment (μB) |
|---|---|---|---|---|
| Cl15 | 2.60 | −2.18 −0.63 −1.27 | 0.61 | −0.01 |
| Cl44 | 2.63 | 2.05 1.46 0.74 | 0.39 | −0.01 |
| Cl10 | 2.66 | −0.24 0.18 2.64 | 0.45 | −0.01 |
| Cl39 | 2.84 | 2.27 −0.90 −1.46 | 0.68 | −0.01 |
| Cl4 | 3.46 | 0.33 2.18 −2.67 | 0.78 | −0.03 |
| Cl20 | 3.47 | −2.53 2.27 0.69 | 0.60 | −0.02 |
| Cl23 | 3.56 | −0.06 −3.18 −1.61 | 0.57 | −0.03 |
| Cl12 | 3.80 | −0.13 −3.36 1.77 | 1.12 | 0.02 |
| Mn76 | 3.98 | 2.03 1.27 3.18 | 0.36 | −4.63 |
| Cl27 | 4.03 | 3.02 −1.71 2.06 | 0.86 | 0.01 |
| Mn74 | 4.14 | −2.20 1.62 3.11 | 0.39 | −4.63 |
| Cl3 | 4.20 | −3.21 −1.75 2.07 | 1.23 | 0.03 |
| Sr90 | 4.22 | 2.29 −3.54 −0.10 | 0.79 | 0.00 |
| Cl36 | 4.24 | 0.20 4.06 1.19 | 0.33 | 0.02 |
| Mn73 | 4.30 | −1.14 −2.06 3.59 | 1.14 | 4.64 |
| Sr84 | 4.30 | −2.40 −3.56 −0.15 | 0.77 | 0.00 |
| Eu101 | 4.32 | −2.15 1.07 −3.59 | 0.57 | 6.64 |
| Cl1 | 4.49 | −0.23 −1.04 −4.36 | 0.70 | −0.05 |
| Sr96 | 4.50 | 2.20 3.80 −0.98 | 0.78 | 0.00 |
| Eu104 | 4.52 | 2.21 0.41 −3.92 | 1.19 | 6.64 |
| Co79 | 5.18 | −0.02 −3.39 −3.92 | 0.64 | −2.75 |
| Cl28 | 5.19 | 4.19 2.02 −2.30 | 0.65 | −0.02 |
| Cl52 | 5.48 | −4.46 2.15 −2.35 | 0.48 | −0.03 |
| Cl34 | 5.51 | 4.51 1.07 2.98 | 0.64 | −0.03 |

VASP's levels round the last filled one were these, in eV.

```
 spin component 1
 k-point     1 :       0.2300   -0.2720    0.5000
  band No.  band energies     occupation
    489       3.1100      1.00000
    490       3.1166      1.00000
    491       3.1238      1.00000
    492       3.1287      1.00000
    493       3.1407      1.00000
    494       3.1575      1.00000
    495       4.0608      0.00000
    496       4.0963      0.00000
    497       4.2229      0.00000
    498       4.3252      0.00000
    499       4.3857      0.00000
    500       4.4031      0.00000
 spin component 2
 k-point     1 :       0.2300   -0.2720    0.5000
  band No.  band energies     occupation
    435       0.5683      1.00000
    436       0.6071      1.00000
    437       0.6628      1.00000
    438       0.7211      1.00000
    439       0.8139      1.00000
    440       1.0534      1.00000
    441       5.8124      0.00000
    442       5.9461      0.00000
    443       5.9928      0.00000
    444       6.0899      0.00000
    445       6.1348      0.00000
    446       6.1858      0.00000
```

The mean potential at the atoms differs from the perfect cell's so that +0.104 eV is added to each, and the perfect cell's highest filled level, 3.498 eV, is taken away. The shares are from VASP's projections on the atoms.

| Spin | Band | Level (eV) | Filling | Atoms spanned | Largest shares |
|---|---|---|---|---|---|
| up | 494 | −0.24 | 1.00 | 4.1 | Eu105 33%, Eu100 26%, Eu106 23% |
| up | 495 | 0.67 | 0.00 | 2.2 | Co80 55%, Co79 39%, Co81 3% |
| down | 440 | −2.34 | 1.00 | 8.3 | Mn76 20%, Cl44 19%, Cl34 11% |
| down | 441 | 2.42 | 0.00 | 4.5 | Mn73 41%, Mn77 20%, Mn78 6% |

VASP's potentials at the atoms were these, in eV.

```
       1 -96.2886       2 -95.5075       3 -96.6165       4 -95.8317       5 -95.8922
       6 -96.1492       7 -96.1778       8 -95.8910       9 -95.9809      10 -96.5016
      11 -95.6104      12 -95.7757      13 -95.8305      14 -96.4680      15 -95.2723
      16 -96.2110      17 -96.1165      18 -95.6990      19 -95.9586      20 -95.7679
      21 -96.0660      22 -96.4310      23 -95.9289      24 -95.7044      25 -96.3903
      26 -95.7724      27 -95.9321      28 -96.2086      29 -95.9257      30 -95.7392
      31 -96.0123      32 -95.8519      33 -95.9458      34 -96.0878      35 -95.5563
      36 -95.6912      37 -95.8170      38 -96.1939      39 -95.2848      40 -96.1150
      41 -96.0058      42 -95.8893      43 -95.9407      44 -95.6266      45 -96.0170
      46 -96.0201      47 -95.9960      48 -95.7447      49 -96.2534      50 -95.5173
      51 -96.0926      52 -95.9432      53 -95.9888      54 -95.6319      55 -96.0284
      56 -95.7395      57 -95.9980      58 -96.2709      59 -95.6822      60 -95.9264
      61 -95.8086      62 -96.2239      63 -95.6997      64 -96.1469      65 -96.0216
      66 -95.9074      67 -95.8070      68 -96.0008      69 -95.9646      70 -96.4772
      71 -95.9579      72 -95.6100      73 -77.7396      74 -77.6204      75 -77.3751
      76 -77.5594      77 -77.6068      78 -77.5371      79 -92.0837      80 -92.0515
      81 -92.0736      82 -42.6948      83 -42.6409      84 -42.6449      85 -42.5268
      86 -42.6319      87 -42.6058      88 -42.6111      89 -42.6139      90 -42.4835
      91 -42.5018      92 -42.6836      93 -42.5159      94 -42.6162      95 -42.5767
      96 -42.3726      97 -42.5750      98 -42.6736      99 -43.6325     100 -43.6155
     101 -43.7858     102 -43.7121     103 -43.7139     104 -43.7628     105 -43.6095
     106 -43.6216     107 -43.9074
```

The point-charge model gives +0.438 eV for the images. Beyond 4.87 Å the 85 far atoms' potentials differ from the model's by +0.073 V, with a scatter of 0.149 V. So E_corr = 0.438 − (−2)(0.073) = +0.585 eV.

E_defect − E_perfect = −1390.1372 − (−1416.0807) = 25.944 eV.

With the second sampling of k the same atoms gave this.

```
   1 F= -.13901241E+04 E0= -.13901241E+04  d E =-.438330E-14  mag=    54.0000
```

There the difference is −1390.1241 − (−1416.0106) = 25.887 eV. The error bar is √(0.057² + 0.299² + 0.004²), which is rounded to 0.31 eV.

Against the pure elements, with E_F = 0, E_f = 25.944 + (0.585) + (−14.833) + (−2)(3.497) = 4.70 ± 0.31 eV. It becomes 4.70 + (−6.89) = −2.19 eV when Cl-rich and 4.70 + (−3.92) = 0.79 eV when Cl-poor.

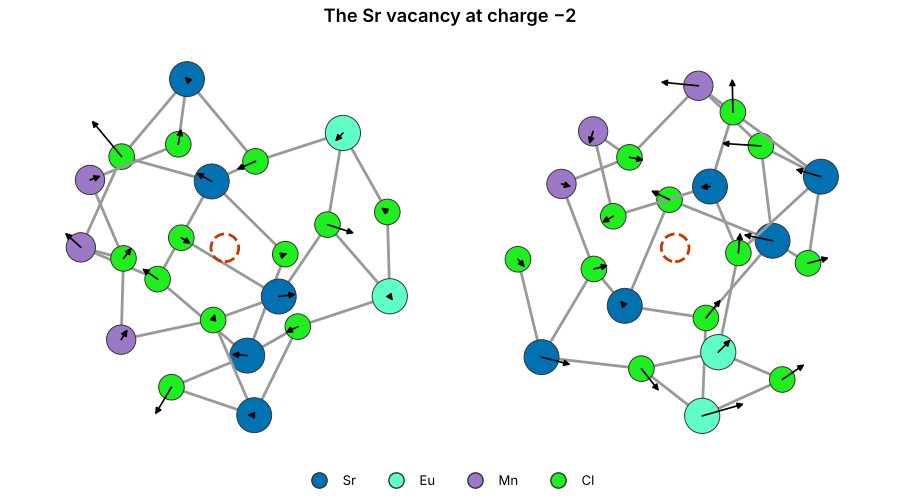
The relaxed atoms within 4.5 Å of the Sr vacancy at charge −2, in two views. The dashed ring is the site that was emptied. An arrow starts at an atom's new place and shows the move that brought it there, at true scale, where that is over 0.1 Å.

##### Charge −2, another start

VASP printed this energy after each step of the relaxation, in eV, and then these last iterations.

```
   1 F= -.13886043E+04 E0= -.13886043E+04  d E =-.110705E-18  mag=    54.0000
   1 F= -.13895390E+04 E0= -.13895390E+04  d E =-.526612E-59  mag=    54.0000
   1 F= -.13897115E+04 E0= -.13897115E+04  d E =-.339260E-40  mag=    54.0000
   1 F= -.13897596E+04 E0= -.13897596E+04  d E =-.813335E-26  mag=    54.0000
   1 F= -.13897685E+04 E0= -.13897685E+04  d E =-.179214E-24  mag=    54.0000
   1 F= -.13897801E+04 E0= -.13897801E+04  d E =-.852966E-24  mag=    54.0000
   1 F= -.13897906E+04 E0= -.13897906E+04  d E =-.192733E-22  mag=    54.0000
   1 F= -.13897203E+04 E0= -.13897203E+04  d E =-.130291E-19  mag=    54.0000
   1 F= -.13897972E+04 E0= -.13897972E+04  d E =-.182449E-20  mag=    54.0000
   1 F= -.13897924E+04 E0= -.13897924E+04  d E =-.333636E-20  mag=    54.0000
   1 F= -.13898037E+04 E0= -.13898037E+04  d E =-.138980E+04  mag=    54.0000
   2 F= -.13898079E+04 E0= -.13898079E+04  d E =-.138981E+04  mag=    54.0000
   3 F= -.13895798E+04 E0= -.13895798E+04  d E =-.138958E+04  mag=    54.0000
   4 F= -.13897936E+04 E0= -.13897936E+04  d E =-.138979E+04  mag=    54.0000
   5 F= -.13896721E+04 E0= -.13896721E+04  d E =-.138967E+04  mag=    54.0000
   6 F= -.13897857E+04 E0= -.13897857E+04  d E =-.138979E+04  mag=    54.0000
   7 F= -.13896793E+04 E0= -.13896793E+04  d E =-.138968E+04  mag=    54.0000
   8 F= -.13897700E+04 E0= -.13897700E+04  d E =-.138977E+04  mag=    54.0000
   9 F= -.13896784E+04 E0= -.13896784E+04  d E =-.138968E+04  mag=    54.0000
  10 F= -.13897573E+04 E0= -.13897573E+04  d E =-.138976E+04  mag=    54.0000
  11 F= -.13896911E+04 E0= -.13896911E+04  d E =-.138969E+04  mag=    54.0000
  12 F= -.13897502E+04 E0= -.13897502E+04  d E =-.138975E+04  mag=    54.0000
   1 F= -.13897707E+04 E0= -.13897707E+04  d E =-.171109E-58  mag=    54.0000
   1 F= -.13898200E+04 E0= -.13898200E+04  d E =-.372104E-46  mag=    54.0000

       N       E                     dE             d eps       ncg     rms          rms(c)
DAV:   1    -0.138981981189E+04   -0.13898E+04   -0.11815E-02  1485   0.289E-01    0.144E+00
DAV:   2    -0.138981997193E+04   -0.16004E-03   -0.98938E-04  1230   0.273E-01    0.145E+00
DAV:   3    -0.138982001628E+04   -0.44346E-04   -0.47393E-04  1140   0.162E-01
   1 F= -.13898200E+04 E0= -.13898200E+04  d E =-.372104E-46  mag=    54.0000

  free  energy   TOTEN  =     -1389.82001628 eV
  energy  without entropy=    -1389.82001628  energy(sigma->0) =    -1389.82001628
```

At this charge every ion could keep its nominal one. It started from the perfect crystal's positions, slightly shaken. In 24 steps F fell by 1.22 eV, E0 ended at −1389.8200 eV, and the largest force ended at 0.117 eV/Å. The cell's moment is 54.00 μB, against 54.00 without the defect. The last 15 of those steps, a run of their own, and the second sampling of k took 195 min of wall time on 60 CPU cores.

Its atoms are Cl 1 to 72, Mn 73 to 78, Co 79 to 81, Sr 82 to 98 and Eu 99 to 107. These are the relaxed atoms nearest to the defect, and any others that moved far, with the moments that VASP found in their spheres.

| Atom | From the defect (Å) | Offset x, y, z (Å) | Moved (Å) | Moment (μB) |
|---|---|---|---|---|
| Cl23 | 2.79 | 2.16 1.46 −1.01 | 0.16 | −0.03 |
| Cl71 | 2.91 | −2.23 1.55 −1.05 | 0.06 | −0.03 |
| Cl68 | 2.93 | 0.03 −2.65 1.27 | 0.09 | −0.02 |
| Cl60 | 2.99 | −2.25 −0.18 1.97 | 0.07 | 0.02 |
| Cl12 | 3.13 | 2.37 −0.18 2.04 | 0.17 | 0.02 |
| Cl14 | 3.22 | −0.04 0.43 −3.19 | 0.15 | −0.06 |
| Cl3 | 3.38 | 0.06 2.56 2.21 | 0.26 | 0.01 |
| Cl52 | 3.51 | 2.41 −1.98 −1.60 | 0.20 | −0.02 |
| Cl28 | 3.52 | −2.43 −1.98 −1.59 | 0.21 | −0.02 |
| Mn73 | 4.03 | 1.25 1.06 3.68 | 0.13 | 4.61 |
| Cl15 | 4.06 | 0.01 3.85 −1.31 | 0.07 | −0.01 |
| Eu107 | 4.07 | 0.00 −2.60 −3.14 | 0.29 | 6.64 |
| Co79 | 4.27 | 2.20 1.39 −3.39 | 0.14 | −2.77 |
| Co81 | 4.36 | −2.26 1.46 −3.43 | 0.07 | −2.77 |

VASP's levels round the last filled one were these, in eV.

```
 spin component 1
 k-point     1 :       0.2300   -0.2720    0.5000
  band No.  band energies     occupation
    489       3.1582      1.00000
    490       3.1664      1.00000
    491       3.1693      1.00000
    492       3.1775      1.00000
    493       3.1817      1.00000
    494       3.2025      1.00000
    495       4.0440      0.00000
    496       4.0974      0.00000
    497       4.1112      0.00000
    498       4.1492      0.00000
    499       4.1933      0.00000
    500       4.3409      0.00000
 spin component 2
 k-point     1 :       0.2300   -0.2720    0.5000
  band No.  band energies     occupation
    435       0.5560      1.00000
    436       0.6238      1.00000
    437       0.6683      1.00000
    438       0.7002      1.00000
    439       0.9691      1.00000
    440       1.1172      1.00000
    441       5.6500      0.00000
    442       5.8554      0.00000
    443       5.9437      0.00000
    444       5.9765      0.00000
    445       6.0286      0.00000
    446       6.0629      0.00000
```

The mean potential at the atoms differs from the perfect cell's so that +0.101 eV is added to each, and the perfect cell's highest filled level, 3.498 eV, is taken away. The shares are from VASP's projections on the atoms.

| Spin | Band | Level (eV) | Filling | Atoms spanned | Largest shares |
|---|---|---|---|---|---|
| up | 494 | −0.20 | 1.00 | 4.4 | Eu100 36%, Eu103 21%, Eu105 16% |
| up | 495 | 0.65 | 0.00 | 2.3 | Co80 60%, Co79 25%, Co81 13% |
| down | 440 | −2.28 | 1.00 | 7.4 | Mn78 27%, Cl68 15%, Cl54 12% |
| down | 441 | 2.25 | 0.00 | 3.4 | Mn75 51%, Mn77 14%, Mn73 8% |

VASP's potentials at the atoms were these, in eV.

```
       1 -96.2708       2 -95.5172       3 -95.9686       4 -96.2696       5 -95.8344
       6 -95.7297       7 -95.9678       8 -95.7805       9 -95.8999      10 -96.2693
      11 -95.5818      12 -95.4280      13 -95.7662      14 -96.1647      15 -95.4967
      16 -96.0362      17 -96.0360      18 -95.9231      19 -95.9217      20 -96.1568
      21 -95.9942      22 -96.3248      23 -95.7166      24 -95.6542      25 -96.1666
      26 -95.5104      27 -96.3278      28 -96.1752      29 -95.8491      30 -95.7262
      31 -96.0508      32 -95.7898      33 -95.8793      34 -96.2743      35 -95.6171
      36 -95.9933      37 -95.7876      38 -96.4655      39 -95.6537      40 -96.0667
      41 -96.0042      42 -95.9192      43 -95.9237      44 -96.1230      45 -96.0756
      46 -96.3366      47 -96.1209      48 -95.6835      49 -96.1136      50 -95.4986
      51 -96.2844      52 -96.0840      53 -95.8789      54 -95.5868      55 -95.9554
      56 -95.7616      57 -95.8993      58 -96.2803      59 -95.5876      60 -95.4805
      61 -95.7833      62 -96.4340      63 -95.6489      64 -96.0551      65 -96.0207
      66 -95.9143      67 -95.9530      68 -95.6255      69 -96.0734      70 -96.4460
      71 -95.7023      72 -95.6636      73 -77.5006      74 -77.4680      75 -77.8850
      76 -77.5340      77 -77.6971      78 -77.3709      79 -92.1805      80 -92.2463
      81 -92.1520      82 -42.6070      83 -42.6052      84 -42.6398      85 -42.4769
      86 -42.6185      87 -42.5947      88 -42.5990      89 -42.6146      90 -42.7393
      91 -42.4732      92 -42.6168      93 -42.5991      94 -42.5956      95 -42.5881
      96 -42.7242      97 -42.4785      98 -42.6046      99 -43.6251     100 -43.5683
     101 -43.9106     102 -43.5832     103 -43.5803     104 -43.9573     105 -43.5728
     106 -43.5960     107 -44.0036
```

The point-charge model gives +0.438 eV for the images. Beyond 4.87 Å the 87 far atoms' potentials differ from the model's by +0.083 V, with a scatter of 0.064 V. So E_corr = 0.438 − (−2)(0.083) = +0.604 eV.

E_defect − E_perfect = −1389.8200 − (−1416.0807) = 26.261 eV.

With the second sampling of k the same atoms gave this.

```
   1 F= -.13897762E+04 E0= -.13897762E+04  d E =-.118244E-11  mag=    54.0000
```

There the difference is −1389.7762 − (−1416.0106) = 26.234 eV. The error bar is √(0.026² + 0.128² + 0.012²), which is rounded to 0.13 eV.

Against the pure elements, with E_F = 0, E_f = 26.261 + (0.604) + (−14.833) + (−2)(3.497) = 5.04 ± 0.13 eV. It becomes 5.04 + (−6.89) = −1.85 eV when Cl-rich and 5.04 + (−3.92) = 1.12 eV when Cl-poor. The first start shown for this charge has a formation energy lower by 0.337 eV, and that one counts.

#### The Sr interstitial, from void 2

##### Charge +2, from void 5

VASP printed this energy after each step of the relaxation, in eV, and then these last iterations.

```
   1 F= -.14311047E+04 E0= -.14310998E+04  d E =-.971596E-02  mag=    52.0000
   1 F= -.14311055E+04 E0= -.14311010E+04  d E =-.902514E-02  mag=    52.0000
   1 F= -.14311191E+04 E0= -.14311148E+04  d E =-.848641E-02  mag=    52.0000
   1 F= -.14342380E+04 E0= -.14342343E+04  d E =-.143424E+04  mag=    52.0000
   2 F= -.14376796E+04 E0= -.14376758E+04  d E =-.143768E+04  mag=    52.0000
   3 F= -.14382470E+04 E0= -.14382422E+04  d E =-.143825E+04  mag=    52.2118
   4 F= -.14384835E+04 E0= -.14384779E+04  d E =-.143848E+04  mag=    52.5606
   5 F= -.14388102E+04 E0= -.14388044E+04  d E =-.143881E+04  mag=    53.0385
   6 F= -.14385932E+04 E0= -.14385893E+04  d E =-.143859E+04  mag=    53.5983
   7 F= -.14390575E+04 E0= -.14390533E+04  d E =-.143906E+04  mag=    53.5602
   8 F= -.14391978E+04 E0= -.14391978E+04  d E =-.143920E+04  mag=    54.0000
   9 F= -.14395208E+04 E0= -.14395208E+04  d E =-.143952E+04  mag=    54.0000
  10 F= -.14397810E+04 E0= -.14397810E+04  d E =-.143978E+04  mag=    54.0000
  11 F= -.14399516E+04 E0= -.14399516E+04  d E =-.143995E+04  mag=    54.0000
  12 F= -.14400033E+04 E0= -.14400033E+04  d E =-.144000E+04  mag=    54.0000
  13 F= -.14400954E+04 E0= -.14400954E+04  d E =-.144010E+04  mag=    54.0000
  14 F= -.14402626E+04 E0= -.14402626E+04  d E =-.144026E+04  mag=    54.0000
  15 F= -.14403508E+04 E0= -.14403508E+04  d E =-.144035E+04  mag=    54.0000
  16 F= -.14403118E+04 E0= -.14403118E+04  d E =-.144031E+04  mag=    54.0000
  17 F= -.14404676E+04 E0= -.14404676E+04  d E =-.144047E+04  mag=    54.0000
  18 F= -.14404375E+04 E0= -.14404375E+04  d E =-.144044E+04  mag=    54.0000
  19 F= -.14405600E+04 E0= -.14405600E+04  d E =-.144056E+04  mag=    54.0000
  20 F= -.14406120E+04 E0= -.14406120E+04  d E =-.144061E+04  mag=    54.0000
  21 F= -.14406340E+04 E0= -.14406340E+04  d E =-.144063E+04  mag=    54.0000
  22 F= -.14406812E+04 E0= -.14406812E+04  d E =-.144068E+04  mag=    54.0000
  23 F= -.14406997E+04 E0= -.14406997E+04  d E =-.144070E+04  mag=    54.0000
  24 F= -.14407489E+04 E0= -.14407489E+04  d E =-.144075E+04  mag=    54.0000
  25 F= -.14407492E+04 E0= -.14407492E+04  d E =-.144075E+04  mag=    54.0000
  26 F= -.14407725E+04 E0= -.14407725E+04  d E =-.144077E+04  mag=    54.0000
  27 F= -.14407985E+04 E0= -.14407985E+04  d E =-.144080E+04  mag=    54.0000
  28 F= -.14406230E+04 E0= -.14406230E+04  d E =-.144062E+04  mag=    54.0000
  29 F= -.14408031E+04 E0= -.14408031E+04  d E =-.144080E+04  mag=    54.0000
  30 F= -.14406682E+04 E0= -.14406682E+04  d E =-.144067E+04  mag=    54.0000
  31 F= -.14407974E+04 E0= -.14407974E+04  d E =-.144080E+04  mag=    54.0000
  32 F= -.14407992E+04 E0= -.14407992E+04  d E =-.144080E+04  mag=    54.0000
  33 F= -.14408217E+04 E0= -.14408217E+04  d E =-.144082E+04  mag=    54.0000
  34 F= -.14406325E+04 E0= -.14406325E+04  d E =-.144063E+04  mag=    54.0000
  35 F= -.14408282E+04 E0= -.14408282E+04  d E =-.144083E+04  mag=    54.0000
   1 F= -.14408493E+04 E0= -.14408493E+04  d E =-.712325E-12  mag=    54.0000

       N       E                     dE             d eps       ncg     rms          rms(c)
DAV:   1    -0.144084908516E+04   -0.14408E+04   -0.76058E-03  1590   0.340E-01    0.109E+00
DAV:   2    -0.144084929176E+04   -0.20660E-03   -0.15345E-03  1380   0.212E-01    0.116E+00
DAV:   3    -0.144084933626E+04   -0.44495E-04   -0.42341E-04  1230   0.167E-01
   1 F= -.14408493E+04 E0= -.14408493E+04  d E =-.712325E-12  mag=    54.0000

  free  energy   TOTEN  =     -1440.84933626 eV
  energy  without entropy=    -1440.84933626  energy(sigma->0) =    -1440.84933626
```

At this charge every ion could keep its nominal one. It started from PET-OMAD's structure, slightly shaken. In 39 steps F fell by 9.74 eV, E0 ended at −1440.8493 eV, and the largest force ended at 0.224 eV/Å. The cell's moment is 54.00 μB, against 54.00 without the defect. The last 37 of those steps, a run of their own, and the second sampling of k took 325 min of wall time on 60 CPU cores.

Its atoms are Cl 1 to 72, Mn 73 to 78, Co 79 to 81, Sr 82 to 100 and Eu 101 to 109. These are the relaxed atoms nearest to the defect, and any others that moved far, with the moments that VASP found in their spheres.

| Atom | From the defect (Å) | Offset x, y, z (Å) | Moved (Å) | Moment (μB) |
|---|---|---|---|---|
| Sr100 (the defect's) | 0.00 | 0.00 0.00 0.00 |  | 0.00 |
| Cl21 | 2.69 | −0.60 2.26 1.34 | 0.81 | 0.01 |
| Cl12 | 2.72 | −0.13 0.59 −2.65 | 0.59 | 0.00 |
| Cl46 | 2.78 | 2.73 0.06 0.56 | 0.81 | 0.00 |
| Cl22 | 2.79 | −2.76 −0.25 0.32 | 0.34 | 0.00 |
| Cl58 | 2.82 | 0.13 −2.69 −0.84 | 0.98 | −0.03 |
| Cl59 | 2.90 | 0.06 −1.35 2.56 | 0.36 | 0.00 |
| Mn74 | 3.48 | 2.60 −2.30 −0.26 | 0.54 | −4.62 |
| Mn78 | 3.66 | −2.41 −2.71 −0.51 | 0.30 | −4.62 |
| Mn73 | 3.68 | −2.75 2.45 0.11 | 2.13 | 4.64 |
| Cl20 | 4.13 | 2.59 −1.67 −2.75 | 0.72 | −0.02 |
| Cl68 | 4.21 | −2.51 −1.79 −2.87 | 0.54 | −0.01 |
| Mn75 | 4.21 | 3.42 2.44 −0.37 | 0.97 | 4.63 |
| Cl27 | 4.45 | 2.19 3.02 −2.44 | 0.40 | 0.01 |
| Sr82 | 4.50 | −2.41 −0.51 3.76 | 0.42 | 0.00 |
| Cl54 | 4.54 | −2.19 −3.57 1.74 | 0.59 | −0.02 |
| Cl6 | 4.63 | 1.98 −3.89 1.54 | 0.35 | 0.00 |
| Cl3 | 4.67 | −2.51 3.26 −2.22 | 0.60 | 0.00 |
| Sr88 | 4.67 | 2.31 −0.50 4.03 | 0.64 | 0.00 |
| Cl30 | 4.83 | 2.27 4.04 1.37 | 0.58 | 0.00 |
| Sr85 | 4.98 | −2.54 0.87 −4.19 | 0.58 | 0.00 |
| Sr91 | 4.99 | 2.19 0.76 −4.41 | 0.47 | 0.00 |
| Sr96 | 5.13 | −0.08 −3.47 −3.77 | 0.59 | 0.00 |
| Cl43 | 5.26 | 2.18 2.28 4.21 | 0.32 | 0.00 |

These pairs are much closer than any of their kind in the perfect crystal: Mn–Sr at 3.48 Å.

VASP's levels round the last filled one were these, in eV.

```
 spin component 1
 k-point     1 :       0.2300   -0.2720    0.5000
  band No.  band energies     occupation
    497       3.6943      1.00000
    498       3.7022      1.00000
    499       3.7112      1.00000
    500       3.7142      1.00000
    501       3.7223      1.00000
    502       3.7383      1.00000
    503       4.3172      0.00000
    504       4.3314      0.00000
    505       4.3390      0.00000
    506       4.3747      0.00000
    507       4.4255      0.00000
    508       4.6121      0.00000
 spin component 2
 k-point     1 :       0.2300   -0.2720    0.5000
  band No.  band energies     occupation
    443       0.7190      1.00000
    444       0.7444      1.00000
    445       0.7602      1.00000
    446       0.7906      1.00000
    447       0.8070      1.00000
    448       0.8555      1.00000
    449       5.6703      0.00000
    450       5.7065      0.00000
    451       5.8320      0.00000
    452       5.9070      0.00000
    453       5.9452      0.00000
    454       6.0042      0.00000
```

The mean potential at the atoms differs from the perfect cell's so that −0.089 eV is added to each, and the perfect cell's highest filled level, 3.498 eV, is taken away. The shares are from VASP's projections on the atoms.

| Spin | Band | Level (eV) | Filling | Atoms spanned | Largest shares |
|---|---|---|---|---|---|
| up | 497 | 0.11 | 1.00 | 5.7 | Eu104 26%, Eu108 17%, Eu102 16% |
| up | 498 | 0.12 | 1.00 | 5.9 | Eu101 21%, Eu102 19%, Eu105 17% |
| up | 499 | 0.12 | 1.00 | 2.2 | Eu107 66%, Eu104 11%, Eu102 7% |
| up | 500 | 0.13 | 1.00 | 3.4 | Eu107 49%, Eu101 13%, Eu102 12% |
| up | 501 | 0.14 | 1.00 | 3 | Eu107 49%, Eu102 27%, Eu105 10% |
| up | 502 | 0.15 | 1.00 | 4.4 | Eu107 36%, Eu102 23%, Eu108 14% |
| up | 503 | 0.73 | 0.00 | 3 | Co81 44%, Co80 29%, Co79 24% |
| down | 448 | −2.73 | 1.00 | 12.9 | Mn76 17%, Cl30 11%, Mn78 11% |
| down | 449 | 2.08 | 0.00 | 3.1 | Mn75 49%, Mn73 29%, Mn77 6% |

VASP's potentials at the atoms were these, in eV.

```
       1 -95.9100       2 -95.0801       3 -96.2796       4 -96.1602       5 -95.9289
       6 -96.2144       7 -95.7936       8 -95.3339       9 -95.3295      10 -96.4959
      11 -95.7111      12 -95.6968      13 -95.4574      14 -96.2483      15 -95.5236
      16 -95.4977      17 -95.6959      18 -95.4377      19 -95.6832      20 -96.0743
      21 -96.2221      22 -96.2192      23 -95.8543      24 -95.2416      25 -95.8380
      26 -95.0590      27 -96.2674      28 -96.1833      29 -95.5700      30 -96.0501
      31 -95.7011      32 -95.3420      33 -95.3009      34 -96.7043      35 -95.4145
      36 -96.0298      37 -95.7257      38 -96.2059      39 -95.4711      40 -95.5270
      41 -95.6474      42 -95.4695      43 -95.7572      44 -96.0337      45 -96.0262
      46 -96.7977      47 -95.8710      48 -95.3176      49 -95.8022      50 -95.0544
      51 -96.0714      52 -96.1014      53 -95.7774      54 -95.6330      55 -95.7184
      56 -95.2975      57 -95.2879      58 -96.6179      59 -96.0519      60 -95.5123
      61 -95.4604      62 -96.2572      63 -95.3548      64 -95.4794      65 -95.5578
      66 -95.4148      67 -95.6356      68 -96.0201      69 -96.1613      70 -95.9629
      71 -95.7567      72 -95.1828      73 -77.9221      74 -77.9797      75 -77.7728
      76 -77.4446      77 -77.2259      78 -77.5683      79 -92.0119      80 -91.9368
      81 -91.9468      82 -42.3596      83 -42.1639      84 -42.4160      85 -42.6159
      86 -42.5351      87 -42.0992      88 -42.3041      89 -42.2358      90 -42.3855
      91 -42.6306      92 -42.4170      93 -42.1418      94 -42.1796      95 -42.1672
      96 -42.4996      97 -42.5242      98 -42.5105      99 -42.1282     100 -42.2100
     101 -43.0530     102 -43.0328     103 -43.7238     104 -43.0560     105 -43.0495
     106 -43.7080     107 -43.0213     108 -43.0488     109 -43.7412
```

The point-charge model gives +0.438 eV for the images. Beyond 4.87 Å the 89 far atoms' potentials differ from the model's by −0.039 V, with a scatter of 0.222 V. So E_corr = 0.438 − (+2)(−0.039) = +0.516 eV.

E_defect − E_perfect = −1440.8493 − (−1416.0807) = −24.769 eV.

With the second sampling of k the same atoms gave this.

```
   1 F= -.14408026E+04 E0= -.14408026E+04  d E =-.123129E-39  mag=    54.0000
```

There the difference is −1440.8026 − (−1416.0106) = −24.792 eV. The error bar is √(0.023² + 0.444² + 0.036²), which is rounded to 0.45 eV.

Against the pure elements, with E_F = 0, E_f = −24.769 + (0.516) − (−14.833) + (+2)(3.497) = −2.43 ± 0.45 eV. It becomes −2.43 − (−6.89) = 4.46 eV when Cl-rich and −2.43 − (−3.92) = 1.49 eV when Cl-poor.

##### Charge +1

VASP printed this energy after each step of the relaxation, in eV, and then these last iterations.

```
   1 F= -.14362939E+04 E0= -.14362939E+04  d E =-.367011E-17  mag=    55.0000
   1 F= -.14370752E+04 E0= -.14370752E+04  d E =-.143708E+04  mag=    55.0000
   2 F= -.14372953E+04 E0= -.14372953E+04  d E =-.143730E+04  mag=    55.0000
   3 F= -.14374329E+04 E0= -.14374329E+04  d E =-.143743E+04  mag=    55.0000
   4 F= -.14374902E+04 E0= -.14374902E+04  d E =-.143749E+04  mag=    55.0000
   5 F= -.14375182E+04 E0= -.14375182E+04  d E =-.143752E+04  mag=    55.0000
   6 F= -.14375411E+04 E0= -.14375411E+04  d E =-.143754E+04  mag=    55.0000
   7 F= -.14375214E+04 E0= -.14375214E+04  d E =-.143752E+04  mag=    55.0000
   8 F= -.14375328E+04 E0= -.14375328E+04  d E =-.143753E+04  mag=    55.0000
   9 F= -.14373107E+04 E0= -.14373107E+04  d E =-.143731E+04  mag=    55.0000
  10 F= -.14374976E+04 E0= -.14374976E+04  d E =-.143750E+04  mag=    55.0000
  11 F= -.14375508E+04 E0= -.14375508E+04  d E =-.143755E+04  mag=    55.0000
  12 F= -.14375511E+04 E0= -.14375511E+04  d E =-.143755E+04  mag=    55.0000
  13 F= -.14375589E+04 E0= -.14375589E+04  d E =-.143756E+04  mag=    55.0000
  14 F= -.14375473E+04 E0= -.14375473E+04  d E =-.143755E+04  mag=    55.0000
  15 F= -.14375765E+04 E0= -.14375765E+04  d E =-.143758E+04  mag=    55.0000
  16 F= -.14374185E+04 E0= -.14374185E+04  d E =-.143742E+04  mag=    55.0000
  17 F= -.14375760E+04 E0= -.14375760E+04  d E =-.143758E+04  mag=    55.0000
   1 F= -.14375953E+04 E0= -.14375953E+04  d E =-.283991E-15  mag=    55.0000

       N       E                     dE             d eps       ncg     rms          rms(c)
DAV:   1    -0.143759501363E+04   -0.14376E+04   -0.80632E-03  1416   0.279E-01    0.109E+00
DAV:   2    -0.143759525809E+04   -0.24445E-03   -0.18216E-03  1296   0.198E-01    0.116E+00
DAV:   3    -0.143759528385E+04   -0.25763E-04   -0.29454E-04  1144   0.126E-01
   1 F= -.14375953E+04 E0= -.14375953E+04  d E =-.283991E-15  mag=    55.0000

  free  energy   TOTEN  =     -1437.59528385 eV
  energy  without entropy=    -1437.59528385  energy(sigma->0) =    -1437.59528385
```

It has 1 electron more than the nominal charges would give. It started from PET-OMat's structure, with the bonds round one or two ions bent to hold the extra charge, slightly shaken. In 19 steps F fell by 1.30 eV, E0 ended at −1437.5953 eV, and the largest force ended at 0.196 eV/Å. The cell's moment is 55.00 μB, against 54.00 without the defect. The relaxation took 450 min of wall time on 16 CPU cores.

Its atoms are Cl 1 to 72, Mn 73 to 78, Co 79 to 81, Sr 82 to 100 and Eu 101 to 109. These are the relaxed atoms nearest to the defect, and any others that moved far, with the moments that VASP found in their spheres.

| Atom | From the defect (Å) | Offset x, y, z (Å) | Moved (Å) | Moment (μB) |
|---|---|---|---|---|
| Sr100 (the defect's) | 0.00 | 0.00 0.00 0.00 |  | 0.00 |
| Cl1 | 2.76 | −0.01 2.65 −0.75 | 1.43 | −0.03 |
| Cl7 | 2.98 | −0.10 −2.48 −1.65 | 0.28 | −0.03 |
| Co79 | 3.01 | −0.16 −2.95 0.55 | 1.95 | −1.95 |
| Cl23 | 3.07 | −0.10 −1.07 2.87 | 0.23 | −0.01 |
| Cl26 | 3.07 | 1.92 0.26 −2.39 | 0.43 | −0.02 |
| Cl2 | 3.08 | −2.02 0.26 −2.32 | 0.52 | −0.02 |
| Cl39 | 3.15 | 1.90 1.42 2.07 | 0.49 | −0.01 |
| Cl38 | 3.16 | 2.18 −2.16 0.77 | 0.09 | −0.04 |
| Cl15 | 3.21 | −2.06 1.37 2.05 | 0.51 | −0.01 |
| Cl14 | 3.49 | −2.46 −2.35 0.78 | 0.31 | −0.03 |
| Eu102 | 4.25 | −0.08 1.99 −3.75 | 0.14 | 6.64 |
| Eu103 | 4.30 | −2.39 3.56 0.33 | 0.28 | 6.64 |
| Eu106 | 4.39 | 2.29 3.72 0.42 | 0.42 | 6.64 |
| Cl42 | 5.07 | 2.55 3.70 −2.35 | 0.40 | −0.03 |

These pairs are much closer than any of their kind in the perfect crystal: Co–Sr at 3.01 Å, Co–Eu at 3.12 Å and Co–Eu at 3.36 Å.

VASP's levels round the last filled one were these, in eV.

```
 spin component 1
 k-point     1 :       0.2300   -0.2720    0.5000
  band No.  band energies     occupation
    498       3.5569      1.00000
    499       3.5604      1.00000
    500       3.5643      1.00000
    501       3.5693      1.00000
    502       3.5750      1.00000
    503       3.5825      1.00000
    504       3.9397      0.00000
    505       4.0067      0.00000
    506       4.0929      0.00000
    507       4.1502      0.00000
    508       4.1761      0.00000
    509       4.4650      0.00000
 spin component 2
 k-point     1 :       0.2300   -0.2720    0.5000
  band No.  band energies     occupation
    443       0.8941      1.00000
    444       0.9505      1.00000
    445       1.0812      1.00000
    446       1.0926      1.00000
    447       1.1475      1.00000
    448       1.3780      1.00000
    449       5.5457      0.00000
    450       5.7610      0.00000
    451       5.9628      0.00000
    452       6.0005      0.00000
    453       6.0355      0.00000
    454       6.0669      0.00000
```

The mean potential at the atoms differs from the perfect cell's so that −0.107 eV is added to each, and the perfect cell's highest filled level, 3.498 eV, is taken away. The shares are from VASP's projections on the atoms.

| Spin | Band | Level (eV) | Filling | Atoms spanned | Largest shares |
|---|---|---|---|---|---|
| up | 503 | −0.02 | 1.00 | 2.3 | Eu105 49%, Eu102 43%, Eu108 3% |
| up | 504 | 0.33 | 0.00 | 1.4 | Co81 85%, Co80 8% |
| up | 505 | 0.40 | 0.00 | 1.6 | Co80 77%, Co81 17% |
| down | 448 | −2.23 | 1.00 | 2.3 | Co79 64%, Cl7 10%, Cl14 8% |
| down | 449 | 1.94 | 0.00 | 13.9 | Co79 13%, Mn75 12%, Mn73 12% |

VASP's potentials at the atoms were these, in eV.

```
       1 -96.2602       2 -95.4730       3 -96.3637       4 -96.0223       5 -95.3808
       6 -95.3177       7 -96.1288       8 -95.4913       9 -95.3165      10 -96.1544
      11 -95.0716      12 -95.9361      13 -95.2524      14 -96.5888      15 -95.9431
      16 -95.5051      17 -95.5362      18 -95.4622      19 -95.3512      20 -96.2827
      21 -95.7195      22 -96.1813      23 -96.1775      24 -95.2493      25 -96.2247
      26 -95.5088      27 -96.3621      28 -96.4530      29 -95.3926      30 -95.3148
      31 -95.9182      32 -95.3851      33 -95.4876      34 -96.1326      35 -95.0690
      36 -96.0513      37 -95.2811      38 -96.6720      39 -95.9215      40 -95.5814
      41 -95.5421      42 -95.4576      43 -95.3556      44 -96.2164      45 -95.7023
      46 -96.1527      47 -96.3655      48 -95.2538      49 -96.2977      50 -95.1137
      51 -96.2914      52 -97.0237      53 -95.4111      54 -95.3504      55 -95.9314
      56 -95.4490      57 -95.3133      58 -96.1404      59 -95.0991      60 -96.0195
      61 -95.2692      62 -96.8334      63 -95.6872      64 -95.6688      65 -95.5419
      66 -95.5251      67 -95.3730      68 -96.1526      69 -95.7352      70 -96.1237
      71 -96.3405      72 -95.1535      73 -77.7179      74 -77.3707      75 -77.7641
      76 -77.3295      77 -77.6903      78 -77.3298      79 -89.1023      80 -92.2915
      81 -92.3043      82 -42.0880      83 -42.0775      84 -42.6535      85 -42.7217
      86 -41.9487      87 -42.0132      88 -42.0733      89 -42.1126      90 -42.7615
      91 -42.7578      92 -41.9389      93 -42.1528      94 -42.0582      95 -42.1285
      96 -42.8297      97 -42.9135      98 -41.9735      99 -42.0476     100 -42.8608
     101 -43.2868     102 -43.1546     103 -43.8724     104 -43.3103     105 -43.1562
     106 -43.9078     107 -43.2654     108 -43.2267     109 -43.9620
```

Co79, 3.0 Å away, lies 3.4 V from the far atoms' median, and its moment has gone from −2.77 to −1.95 μB, so it holds a carrier. So the alignment leaves out Cl52.

The point-charge model gives +0.110 eV for the images. Beyond 4.87 Å the 89 remaining far atoms' potentials differ from the model's by −0.060 V, with a scatter of 0.094 V. So E_corr = 0.110 − (+1)(−0.060) = +0.170 eV.

E_defect − E_perfect = −1437.5953 − (−1416.0807) = −21.515 eV.

The error bar lacks the part for the sampling of k, which wasn't measured. The error bar is √(0.000² + 0.094² + 0.019²), which is rounded to 0.10 eV.

Against the pure elements, with E_F = 0, E_f = −21.515 + (0.170) − (−14.833) + (+1)(3.497) = −3.01 ± 0.10 eV. It becomes −3.01 − (−6.89) = 3.88 eV when Cl-rich and −3.01 − (−3.92) = 0.90 eV when Cl-poor.

##### Charge +1, another start, from the atoms of charge +2

VASP printed this energy after each step of the relaxation, in eV, and then these last iterations.

```
   1 F= -.14364711E+04 E0= -.14364711E+04  d E =-.732949E-16  mag=    55.0000
   1 F= -.14367408E+04 E0= -.14367408E+04  d E =-.143674E+04  mag=    55.0000
   2 F= -.14367768E+04 E0= -.14367768E+04  d E =-.143678E+04  mag=    55.0000
   3 F= -.14367739E+04 E0= -.14367739E+04  d E =-.143677E+04  mag=    55.0000
   4 F= -.14368123E+04 E0= -.14368123E+04  d E =-.143681E+04  mag=    55.0000
   5 F= -.14368173E+04 E0= -.14368173E+04  d E =-.143682E+04  mag=    55.0000
   6 F= -.14368601E+04 E0= -.14368601E+04  d E =-.143686E+04  mag=    55.0000
   7 F= -.14368651E+04 E0= -.14368651E+04  d E =-.143687E+04  mag=    55.0000
   8 F= -.14368215E+04 E0= -.14368215E+04  d E =-.143682E+04  mag=    55.0000
   9 F= -.14368806E+04 E0= -.14368806E+04  d E =-.143688E+04  mag=    55.0000
  10 F= -.14368878E+04 E0= -.14368878E+04  d E =-.143689E+04  mag=    55.0000
  11 F= -.14368998E+04 E0= -.14368998E+04  d E =-.143690E+04  mag=    55.0000
  12 F= -.14368769E+04 E0= -.14368769E+04  d E =-.143688E+04  mag=    55.0000
  13 F= -.14369079E+04 E0= -.14369079E+04  d E =-.143691E+04  mag=    55.0000
  14 F= -.14368968E+04 E0= -.14368968E+04  d E =-.143690E+04  mag=    55.0000
  15 F= -.14369174E+04 E0= -.14369174E+04  d E =-.143692E+04  mag=    55.0000
  16 F= -.14365760E+04 E0= -.14365760E+04  d E =-.143658E+04  mag=    55.0000
  17 F= -.14368957E+04 E0= -.14368957E+04  d E =-.143690E+04  mag=    55.0000
  18 F= -.14368133E+04 E0= -.14368133E+04  d E =-.143681E+04  mag=    55.0000
  19 F= -.14369083E+04 E0= -.14369083E+04  d E =-.143691E+04  mag=    55.0000
  20 F= -.14368638E+04 E0= -.14368638E+04  d E =-.143686E+04  mag=    55.0000
  21 F= -.14369193E+04 E0= -.14369193E+04  d E =-.143692E+04  mag=    55.0000
  22 F= -.14368727E+04 E0= -.14368727E+04  d E =-.143687E+04  mag=    55.0000
   1 F= -.14369437E+04 E0= -.14369437E+04  d E =-.121049E-14  mag=    55.0000

       N       E                     dE             d eps       ncg     rms          rms(c)
DAV:   1    -0.143694363504E+04   -0.14369E+04   -0.17741E-02  1520   0.421E-01    0.141E+00
DAV:   2    -0.143694376741E+04   -0.13238E-03   -0.19544E-03  1308   0.230E-01    0.145E+00
DAV:   3    -0.143694373175E+04    0.35666E-04   -0.58666E-04  1164   0.219E-01
   1 F= -.14369437E+04 E0= -.14369437E+04  d E =-.121049E-14  mag=    55.0000

  free  energy   TOTEN  =     -1436.94373175 eV
  energy  without entropy=    -1436.94373175  energy(sigma->0) =    -1436.94373175
```

It has 1 electron more than the nominal charges would give. It started from an earlier relaxed structure of charge +2, whose atoms had ended in other places. In 24 steps F fell by 0.47 eV, E0 ended at −1436.9437 eV, and the largest force ended at 0.147 eV/Å. The cell's moment is 55.00 μB, against 54.00 without the defect. The relaxation and the second sampling of k took 429 min of wall time on 16 CPU cores.

Its atoms are Cl 1 to 72, Mn 73 to 78, Co 79 to 81, Sr 82 to 100 and Eu 101 to 109. These are the relaxed atoms nearest to the defect, and any others that moved far, with the moments that VASP found in their spheres.

| Atom | From the defect (Å) | Offset x, y, z (Å) | Moved (Å) | Moment (μB) |
|---|---|---|---|---|
| Sr100 (the defect's) | 0.00 | 0.00 0.00 0.00 |  | 0.00 |
| Cl12 | 2.69 | −0.03 0.66 −2.61 | 0.52 | 0.00 |
| Cl21 | 2.71 | −0.45 2.30 1.37 | 0.69 | 0.01 |
| Cl22 | 2.76 | −2.71 −0.29 0.45 | 0.37 | −0.01 |
| Cl46 | 2.80 | 2.74 0.15 0.56 | 0.75 | 0.00 |
| Cl58 | 2.81 | 0.23 −2.68 −0.82 | 0.87 | −0.03 |
| Cl59 | 2.90 | 0.13 −1.31 2.59 | 0.30 | 0.00 |
| Mn74 | 3.48 | 2.70 −2.17 −0.33 | 0.57 | −4.62 |
| Mn78 | 3.60 | −2.32 −2.71 −0.51 | 0.33 | −4.62 |
| Mn73 | 3.75 | −2.59 2.71 0.24 | 2.16 | 4.63 |
| Cl68 | 4.07 | −2.42 −1.66 −2.81 | 0.53 | −0.01 |
| Cl20 | 4.13 | 2.65 −1.57 −2.75 | 0.70 | −0.02 |
| Mn75 | 4.37 | 3.52 2.56 −0.38 | 0.98 | 4.63 |
| Sr82 | 4.43 | −2.36 −0.43 3.73 | 0.44 | 0.00 |
| Cl54 | 4.48 | −2.12 −3.53 1.77 | 0.51 | −0.02 |
| Cl27 | 4.53 | 2.25 3.13 −2.39 | 0.36 | 0.01 |
| Cl3 | 4.63 | −2.46 3.30 −2.12 | 0.54 | 0.01 |
| Sr88 | 4.67 | 2.36 −0.39 4.01 | 0.63 | 0.00 |
| Sr85 | 4.96 | −2.45 1.04 −4.18 | 0.61 | 0.00 |
| Cl30 | 4.97 | 2.34 4.15 1.42 | 0.56 | 0.00 |
| Sr91 | 5.05 | 2.26 0.91 −4.42 | 0.50 | 0.00 |
| Sr96 | 5.08 | −0.04 −3.33 −3.83 | 0.63 | 0.00 |
| Cl60 | 5.32 | −4.81 0.70 −2.17 | 0.55 | 0.02 |
| Cl43 | 5.34 | 2.26 2.38 4.21 | 0.34 | 0.00 |

These pairs are much closer than any of their kind in the perfect crystal: Mn–Sr at 3.48 Å.

VASP's levels round the last filled one were these, in eV.

```
 spin component 1
 k-point     1 :       0.2300   -0.2720    0.5000
  band No.  band energies     occupation
    498       3.6789      1.00000
    499       3.6825      1.00000
    500       3.6906      1.00000
    501       3.6955      1.00000
    502       3.7227      1.00000
    503       3.9612      1.00000
    504       4.3563      0.00000
    505       4.6314      0.00000
    506       4.7228      0.00000
    507       5.0367      0.00000
    508       5.3232      0.00000
    509       5.6022      0.00000
 spin component 2
 k-point     1 :       0.2300   -0.2720    0.5000
  band No.  band energies     occupation
    443       0.9100      1.00000
    444       1.2115      1.00000
    445       1.2882      1.00000
    446       1.6664      1.00000
    447       1.6828      1.00000
    448       1.9459      1.00000
    449       5.6455      0.00000
    450       5.6766      0.00000
    451       5.8103      0.00000
    452       5.8738      0.00000
    453       5.9193      0.00000
    454       5.9798      0.00000
```

The mean potential at the atoms differs from the perfect cell's so that −0.124 eV is added to each, and the perfect cell's highest filled level, 3.498 eV, is taken away. The shares are from VASP's projections on the atoms.

| Spin | Band | Level (eV) | Filling | Atoms spanned | Largest shares |
|---|---|---|---|---|---|
| up | 502 | 0.10 | 1.00 | 1.8 | Eu102 74%, Eu108 15%, Eu105 6% |
| up | 503 | 0.34 | 1.00 | 1.9 | Co79 66%, Co81 29% |
| up | 504 | 0.73 | 0.00 | 2.4 | Co81 58%, Co79 26%, Co80 10% |
| down | 448 | −1.68 | 1.00 | 1.6 | Co79 78%, Cl7 9%, Cl23 3% |
| down | 449 | 2.02 | 0.00 | 4.3 | Mn75 43%, Mn73 16%, Mn74 15% |

VASP's potentials at the atoms were these, in eV.

```
       1 -95.3655       2 -95.0751       3 -96.2148       4 -96.0036       5 -96.0604
       6 -96.4939       7 -95.4914       8 -95.4038       9 -95.4263      10 -96.6258
      11 -95.8834      12 -95.5786      13 -95.5787      14 -95.9977      15 -95.3316
      16 -95.6132      17 -95.8738      18 -95.4464      19 -95.8268      20 -96.1285
      21 -96.4150      22 -96.0890      23 -95.4714      24 -95.3326      25 -95.5306
      26 -95.0835      27 -96.1550      28 -96.0271      29 -95.7549      30 -96.2289
      31 -95.6897      32 -95.4712      33 -95.3709      34 -96.8045      35 -95.5744
      36 -96.0244      37 -95.8854      38 -95.8410      39 -95.2970      40 -95.6728
      41 -95.8116      42 -95.4952      43 -95.9568      44 -95.9833      45 -96.0564
      46 -96.8421      47 -95.6341      48 -95.4270      49 -95.4279      50 -95.1113
      51 -96.1231      52 -95.8528      53 -95.9402      54 -95.7513      55 -95.6153
      56 -95.4143      57 -95.3610      58 -96.6873      59 -96.1991      60 -95.5214
      61 -95.6442      62 -96.0803      63 -95.0963      64 -95.6105      65 -95.7506
      66 -95.4087      67 -95.8470      68 -96.0480      69 -96.2808      70 -96.1204
      71 -95.4954      72 -95.3175      73 -77.9211      74 -78.0768      75 -77.8022
      76 -77.5554      77 -77.3172      78 -77.6092      79 -88.2433      80 -91.6860
      81 -90.4514      82 -42.5295      83 -42.3115      84 -42.2693      85 -42.5529
      86 -42.7058      87 -42.2452      88 -42.4535      89 -42.3845      90 -42.3118
      91 -42.4381      92 -42.5384      93 -42.2880      94 -42.3559      95 -42.3190
      96 -42.3987      97 -42.3588      98 -42.6668      99 -42.2704     100 -42.2314
     101 -43.0996     102 -43.0226     103 -43.5227     104 -43.1486     105 -43.0942
     106 -43.5889     107 -43.0874     108 -43.0561     109 -43.5899
```

Co79, 8.0 Å away, lies 3.9 V from the far atoms' median, and its moment has gone from −2.77 to −2.22 μB, so it holds a carrier. So the alignment leaves out Co79, Cl1, Cl7, Cl14, Cl23 and Cl38. Co81, 9.3 Å away, lies 1.7 V from the far atoms' median. So the alignment leaves out Co81, Cl49, Cl55, Cl62 and Cl71.

The point-charge model gives +0.110 eV for the images. Beyond 4.87 Å the 79 remaining far atoms' potentials differ from the model's by −0.022 V, with a scatter of 0.312 V. So E_corr = 0.110 − (+1)(−0.022) = +0.132 eV.

E_defect − E_perfect = −1436.9437 − (−1416.0807) = −20.863 eV.

With the second sampling of k the same atoms gave this.

```
   1 F= -.14369021E+04 E0= -.14369021E+04  d E =-.132756E-11  mag=    55.0000
```

There the difference is −1436.9021 − (−1416.0106) = −20.892 eV. The error bar is √(0.029² + 0.312² + 0.026²), which is rounded to 0.32 eV.

Against the pure elements, with E_F = 0, E_f = −20.863 + (0.132) − (−14.833) + (+1)(3.497) = −2.40 ± 0.32 eV. It becomes −2.40 − (−6.89) = 4.49 eV when Cl-rich and −2.40 − (−3.92) = 1.51 eV when Cl-poor. The first start shown for this charge has a formation energy lower by 0.613 eV, and that one counts.

##### Charge 0

VASP printed this energy after each step of the relaxation, in eV, and then these last iterations.

```
   1 F= -.14328016E+04 E0= -.14328016E+04  d E =-.107315E-08  mag=    56.0000
   1 F= -.14334282E+04 E0= -.14334282E+04  d E =-.143343E+04  mag=    56.0000
   2 F= -.14333836E+04 E0= -.14333836E+04  d E =-.143338E+04  mag=    56.0000
   3 F= -.14335971E+04 E0= -.14335971E+04  d E =-.143360E+04  mag=    56.0000
   4 F= -.14335482E+04 E0= -.14335482E+04  d E =-.143355E+04  mag=    56.0000
   5 F= -.14336963E+04 E0= -.14336963E+04  d E =-.143370E+04  mag=    56.0000
   6 F= -.14334996E+04 E0= -.14334996E+04  d E =-.143350E+04  mag=    56.0000
   7 F= -.14337066E+04 E0= -.14337066E+04  d E =-.143371E+04  mag=    56.0000
   8 F= -.14335702E+04 E0= -.14335702E+04  d E =-.143357E+04  mag=    56.0000
   9 F= -.14336959E+04 E0= -.14336959E+04  d E =-.143370E+04  mag=    56.0000
  10 F= -.14336572E+04 E0= -.14336572E+04  d E =-.143366E+04  mag=    56.0000
  11 F= -.14337246E+04 E0= -.14337246E+04  d E =-.143372E+04  mag=    56.0000
  12 F= -.14337299E+04 E0= -.14337299E+04  d E =-.143373E+04  mag=    56.0000
  13 F= -.14337675E+04 E0= -.14337675E+04  d E =-.143377E+04  mag=    56.0000
  14 F= -.14337938E+04 E0= -.14337938E+04  d E =-.143379E+04  mag=    56.0000
  15 F= -.14337817E+04 E0= -.14337817E+04  d E =-.143378E+04  mag=    56.0000
  16 F= -.14338450E+04 E0= -.14338450E+04  d E =-.143385E+04  mag=    56.0000
   1 F= -.14338646E+04 E0= -.14338646E+04  d E =-.429317E-12  mag=    56.0000

       N       E                     dE             d eps       ncg     rms          rms(c)
DAV:   1    -0.143386434216E+04   -0.14339E+04   -0.91042E-03  1520   0.391E-01    0.731E-01
DAV:   2    -0.143386455642E+04   -0.21426E-03   -0.19509E-03  1360   0.203E-01    0.796E-01
DAV:   3    -0.143386460117E+04   -0.44748E-04   -0.48982E-04  1216   0.186E-01
   1 F= -.14338646E+04 E0= -.14338646E+04  d E =-.429317E-12  mag=    56.0000

  free  energy   TOTEN  =     -1433.86460117 eV
  energy  without entropy=    -1433.86460117  energy(sigma->0) =    -1433.86460117
```

It has 2 electrons more than the nominal charges would give. It started from PET-OMat's structure, with the bonds round one or two ions bent to hold the extra charge, slightly shaken. In 18 steps F fell by 1.06 eV, E0 ended at −1433.8646 eV, and the largest force ended at 0.256 eV/Å. The cell's moment is 56.00 μB, against 54.00 without the defect. The relaxation and the second sampling of k took 434 min of wall time on 16 CPU cores.

Its atoms are Cl 1 to 72, Mn 73 to 78, Co 79 to 81, Sr 82 to 100 and Eu 101 to 109. These are the relaxed atoms nearest to the defect, and any others that moved far, with the moments that VASP found in their spheres.

| Atom | From the defect (Å) | Offset x, y, z (Å) | Moved (Å) | Moment (μB) |
|---|---|---|---|---|
| Sr100 (the defect's) | 0.00 | 0.00 0.00 0.00 |  | 0.00 |
| Cl1 | 2.78 | 0.07 2.68 −0.72 | 1.42 | −0.03 |
| Cl7 | 2.96 | −0.08 −2.45 −1.66 | 0.29 | −0.03 |
| Co79 | 2.99 | −0.09 −2.94 0.57 | 1.96 | −1.95 |
| Cl23 | 3.05 | −0.03 −1.06 2.86 | 0.25 | −0.01 |
| Cl2 | 3.10 | −1.96 0.38 −2.38 | 0.52 | −0.02 |
| Cl26 | 3.15 | 1.95 0.32 −2.45 | 0.38 | −0.02 |
| Cl15 | 3.18 | −2.03 1.34 2.06 | 0.51 | −0.01 |
| Cl38 | 3.19 | 2.23 −2.16 0.72 | 0.11 | −0.03 |
| Cl39 | 3.20 | 1.95 1.50 2.05 | 0.49 | −0.01 |
| Cl14 | 3.53 | −2.38 −2.48 0.79 | 0.44 | −0.02 |
| Eu103 | 4.26 | −2.36 3.53 0.33 | 0.22 | 6.65 |
| Eu102 | 4.32 | −0.01 2.12 −3.76 | 0.25 | 6.64 |
| Sr84 | 4.50 | −0.04 1.67 4.18 | 0.11 | 0.00 |
| Eu106 | 4.52 | 2.44 3.79 0.28 | 0.53 | 6.64 |
| Cl42 | 5.14 | 2.52 3.72 −2.50 | 0.39 | −0.03 |

These pairs are much closer than any of their kind in the perfect crystal: Co–Sr at 2.99 Å, Co–Eu at 3.12 Å and Co–Eu at 3.37 Å.

VASP's levels round the last filled one were these, in eV.

```
 spin component 1
 k-point     1 :       0.2300   -0.2720    0.5000
  band No.  band energies     occupation
    499       3.5816      1.00000
    500       3.5929      1.00000
    501       3.6009      1.00000
    502       3.6110      1.00000
    503       3.6288      1.00000
    504       3.6581      1.00000
    505       4.2465      0.00000
    506       4.3187      0.00000
    507       4.4910      0.00000
    508       5.5068      0.00000
    509       5.7498      0.00000
    510       5.9539      0.00000
 spin component 2
 k-point     1 :       0.2300   -0.2720    0.5000
  band No.  band energies     occupation
    443       1.3466      1.00000
    444       1.6252      1.00000
    445       2.1579      1.00000
    446       2.4875      1.00000
    447       2.5435      1.00000
    448       2.6353      1.00000
    449       5.5861      0.00000
    450       5.8371      0.00000
    451       5.9367      0.00000
    452       5.9503      0.00000
    453       5.9818      0.00000
    454       6.0098      0.00000
```

The mean potential at the atoms differs from the perfect cell's so that −0.145 eV is added to each, and the perfect cell's highest filled level, 3.498 eV, is taken away. The shares are from VASP's projections on the atoms.

| Spin | Band | Level (eV) | Filling | Atoms spanned | Largest shares |
|---|---|---|---|---|---|
| up | 504 | 0.01 | 1.00 | 2.1 | Eu107 65%, Co81 23%, Eu101 7% |
| up | 505 | 0.60 | 0.00 | 1.2 | Co80 92% |
| down | 448 | −1.01 | 1.00 | 1.2 | Co81 93%, Cl55 4% |
| down | 449 | 1.94 | 0.00 | 5.8 | Mn75 28%, Mn77 23%, Mn73 20% |

E_defect − E_perfect = −1433.8646 − (−1416.0807) = −17.784 eV.

With the second sampling of k the same atoms gave this.

```
   1 F= -.14338398E+04 E0= -.14338398E+04  d E =-.191961E-24  mag=    56.0000
```

There the difference is −1433.8398 − (−1416.0106) = −17.829 eV. The error bar is √(0.045² + 0.071²), which is rounded to 0.09 eV.

Against the pure elements, with E_F = 0, E_f = −17.784 − (−14.833) = −2.95 ± 0.09 eV. It becomes −2.95 − (−6.89) = 3.94 eV when Cl-rich and −2.95 − (−3.92) = 0.96 eV when Cl-poor.

##### Charge 0, another start, from void 5

VASP printed this energy after each step of the relaxation, in eV, and then these last iterations.

```
   1 F= -.14230464E+04 E0= -.14230408E+04  d E =-.111527E-01  mag=    52.9469
   1 F= -.14269665E+04 E0= -.14269631E+04  d E =-.142697E+04  mag=    53.6884
   2 F= -.14299743E+04 E0= -.14299743E+04  d E =-.142997E+04  mag=    54.0000
   3 F= -.14308848E+04 E0= -.14308848E+04  d E =-.143088E+04  mag=    54.0000
   4 F= -.14312702E+04 E0= -.14312702E+04  d E =-.143127E+04  mag=    54.0000
   5 F= -.14314387E+04 E0= -.14314387E+04  d E =-.143144E+04  mag=    54.0000
   6 F= -.14315380E+04 E0= -.14315380E+04  d E =-.143154E+04  mag=    54.0000
   7 F= -.14315762E+04 E0= -.14315762E+04  d E =-.143158E+04  mag=    54.0000
   8 F= -.14315903E+04 E0= -.14315903E+04  d E =-.143159E+04  mag=    54.0000
   9 F= -.14316644E+04 E0= -.14316644E+04  d E =-.143166E+04  mag=    54.0000
  10 F= -.14316901E+04 E0= -.14316901E+04  d E =-.143169E+04  mag=    54.0000
  11 F= -.14317012E+04 E0= -.14317012E+04  d E =-.143170E+04  mag=    54.0000
  12 F= -.14316539E+04 E0= -.14316539E+04  d E =-.143165E+04  mag=    54.0000
   1 F= -.14317148E+04 E0= -.14317148E+04  d E =-.133070E-60  mag=    54.0000
   1 F= -.14317143E+04 E0= -.14317143E+04  d E =-.260303E-23  mag=    54.0000
   1 F= -.14317397E+04 E0= -.14317397E+04  d E =-.143174E+04  mag=    54.0000
   2 F= -.14317475E+04 E0= -.14317475E+04  d E =-.143175E+04  mag=    54.0000
   3 F= -.14317581E+04 E0= -.14317581E+04  d E =-.143176E+04  mag=    54.0000
   4 F= -.14314198E+04 E0= -.14314198E+04  d E =-.143142E+04  mag=    54.0000
   5 F= -.14317429E+04 E0= -.14317429E+04  d E =-.143174E+04  mag=    54.0000
   6 F= -.14316923E+04 E0= -.14316923E+04  d E =-.143169E+04  mag=    54.0000
   7 F= -.14317711E+04 E0= -.14317711E+04  d E =-.143177E+04  mag=    54.0000
   8 F= -.14317756E+04 E0= -.14317756E+04  d E =-.143178E+04  mag=    54.0000
   1 F= -.14317963E+04 E0= -.14317963E+04  d E =-.614085E-52  mag=    54.0000
   1 F= -.14317927E+04 E0= -.14317927E+04  d E =-.254681E-50  mag=    54.0000
   1 F= -.14318627E+04 E0= -.14318627E+04  d E =-.143186E+04  mag=    54.0000
   2 F= -.14318740E+04 E0= -.14318740E+04  d E =-.143187E+04  mag=    54.0000
   3 F= -.14317178E+04 E0= -.14317178E+04  d E =-.143172E+04  mag=    54.0000
   4 F= -.14318828E+04 E0= -.14318828E+04  d E =-.143188E+04  mag=    54.0000
   5 F= -.14318073E+04 E0= -.14318073E+04  d E =-.143181E+04  mag=    54.0000
   6 F= -.14319105E+04 E0= -.14319105E+04  d E =-.143191E+04  mag=    54.0000
   7 F= -.14319207E+04 E0= -.14319207E+04  d E =-.143192E+04  mag=    54.0000
   8 F= -.14318641E+04 E0= -.14318641E+04  d E =-.143186E+04  mag=    54.0000
   9 F= -.14319475E+04 E0= -.14319475E+04  d E =-.143195E+04  mag=    54.0000
  10 F= -.14319374E+04 E0= -.14319374E+04  d E =-.143194E+04  mag=    54.0000
  11 F= -.14319971E+04 E0= -.14319971E+04  d E =-.143200E+04  mag=    54.0000
  12 F= -.14320213E+04 E0= -.14320213E+04  d E =-.143202E+04  mag=    54.0000
  13 F= -.14320349E+04 E0= -.14320349E+04  d E =-.143203E+04  mag=    54.0000
  14 F= -.14319678E+04 E0= -.14319678E+04  d E =-.143197E+04  mag=    54.0000
  15 F= -.14320367E+04 E0= -.14320367E+04  d E =-.143204E+04  mag=    54.0000
  16 F= -.14319704E+04 E0= -.14319704E+04  d E =-.143197E+04  mag=    54.0000
  17 F= -.14320465E+04 E0= -.14320465E+04  d E =-.143205E+04  mag=    54.0000
  18 F= -.14320475E+04 E0= -.14320475E+04  d E =-.143205E+04  mag=    54.0000
  19 F= -.14320525E+04 E0= -.14320525E+04  d E =-.143205E+04  mag=    54.0000
  20 F= -.14318897E+04 E0= -.14318897E+04  d E =-.143189E+04  mag=    54.0000
  21 F= -.14320409E+04 E0= -.14320409E+04  d E =-.143204E+04  mag=    54.0000
  22 F= -.14319869E+04 E0= -.14319869E+04  d E =-.143199E+04  mag=    54.0000
  23 F= -.14320544E+04 E0= -.14320544E+04  d E =-.143205E+04  mag=    54.0000
  24 F= -.14320529E+04 E0= -.14320529E+04  d E =-.143205E+04  mag=    54.0000
  25 F= -.14320725E+04 E0= -.14320725E+04  d E =-.143207E+04  mag=    54.0000
  26 F= -.14318084E+04 E0= -.14318084E+04  d E =-.143181E+04  mag=    54.0000
  27 F= -.14320679E+04 E0= -.14320679E+04  d E =-.143207E+04  mag=    54.0000
  28 F= -.14320550E+04 E0= -.14320550E+04  d E =-.143206E+04  mag=    54.0000
  29 F= -.14320805E+04 E0= -.14320805E+04  d E =-.143208E+04  mag=    54.0000
  30 F= -.14319162E+04 E0= -.14319162E+04  d E =-.143192E+04  mag=    54.0000
  31 F= -.14320835E+04 E0= -.14320835E+04  d E =-.143208E+04  mag=    54.0000
  32 F= -.14318774E+04 E0= -.14318774E+04  d E =-.143188E+04  mag=    54.0000
  33 F= -.14320565E+04 E0= -.14320565E+04  d E =-.143206E+04  mag=    54.0000
  34 F= -.14318190E+04 E0= -.14318190E+04  d E =-.143182E+04  mag=    54.0000
  35 F= -.14320182E+04 E0= -.14320182E+04  d E =-.143202E+04  mag=    54.0000
  36 F= -.14320215E+04 E0= -.14320215E+04  d E =-.143202E+04  mag=    54.0000
   1 F= -.14320349E+04 E0= -.14320349E+04  d E =-.692252E-11  mag=    54.0000
   1 F= -.14321061E+04 E0= -.14321061E+04  d E =-.363548E-12  mag=    54.0000

       N       E                     dE             d eps       ncg     rms          rms(c)
DAV:   1    -0.143210591273E+04   -0.14321E+04   -0.10444E-02  1665   0.327E-01    0.138E+00
DAV:   2    -0.143210603482E+04   -0.12209E-03   -0.70471E-04  1305   0.250E-01    0.137E+00
DAV:   3    -0.143210608211E+04   -0.47291E-04   -0.47693E-04  1185   0.150E-01
   1 F= -.14321061E+04 E0= -.14321061E+04  d E =-.363548E-12  mag=    54.0000

  free  energy   TOTEN  =     -1432.10608211 eV
  energy  without entropy=    -1432.10608211  energy(sigma->0) =    -1432.10608211
```

It has 2 electrons more than the nominal charges would give. It started from PET-OMAD's structure, with the bonds round one or two ions bent to hold the extra charge, slightly shaken. In 63 steps F fell by 9.06 eV, E0 ended at −1432.1061 eV, and the largest force ended at 0.211 eV/Å. The cell's moment is 54.00 μB, against 54.00 without the defect. The last 39 of those steps, a run of their own, and the second sampling of k took 274 min of wall time on 60 CPU cores.

Its atoms are Cl 1 to 72, Mn 73 to 78, Co 79 to 81, Sr 82 to 100 and Eu 101 to 109. These are the relaxed atoms nearest to the defect, and any others that moved far, with the moments that VASP found in their spheres.

| Atom | From the defect (Å) | Offset x, y, z (Å) | Moved (Å) | Moment (μB) |
|---|---|---|---|---|
| Sr100 (the defect's) | 0.00 | 0.00 0.00 0.00 |  | 0.00 |
| Cl12 | 2.70 | 0.10 0.16 −2.69 | 0.49 | 0.00 |
| Cl21 | 2.74 | −0.59 2.02 1.75 | 0.65 | 0.01 |
| Cl22 | 2.75 | −2.68 −0.56 0.32 | 0.55 | −0.01 |
| Cl46 | 2.77 | 2.74 −0.09 0.37 | 0.53 | 0.00 |
| Cl58 | 2.92 | 0.27 −2.82 −0.72 | 0.71 | −0.03 |
| Cl59 | 2.92 | 0.11 −1.35 2.59 | 0.19 | 0.00 |
| Mn74 | 3.70 | 2.76 −2.44 −0.30 | 0.39 | −4.62 |
| Mn78 | 3.74 | −2.24 −2.96 −0.42 | 0.48 | −4.62 |
| Mn73 | 3.75 | −2.73 2.56 0.31 | 2.29 | 4.32 |
| Cl3 | 4.21 | −2.19 2.96 −2.05 | 0.18 | −0.01 |
| Cl68 | 4.22 | −2.34 −2.15 −2.77 | 0.22 | −0.01 |
| Cl27 | 4.23 | 2.35 2.73 −2.22 | 0.22 | 0.01 |
| Sr82 | 4.33 | −2.29 −0.03 3.67 | 0.17 | 0.00 |
| Cl20 | 4.37 | 2.70 −2.03 −2.77 | 0.35 | −0.02 |
| Sr88 | 4.51 | 2.42 −0.11 3.80 | 0.30 | 0.00 |
| Mn75 | 4.57 | 4.05 2.07 −0.48 | 0.59 | 4.63 |
| Cl36 | 5.43 | 4.93 0.63 −2.18 | 0.45 | 0.02 |
| Cl51 | 5.88 | −1.78 −5.33 −1.73 | 0.62 | −0.01 |
| Cl34 | 6.04 | −4.54 −3.94 −0.67 | 0.48 | −0.02 |
| Cl14 | 7.66 | −2.35 0.64 −7.26 | 0.33 | −0.05 |

These pairs are much closer than any of their kind in the perfect crystal: Mn–Mn at 2.79 Å.

VASP's levels round the last filled one were these, in eV.

```
 spin component 1
 k-point     1 :       0.2300   -0.2720    0.5000
  band No.  band energies     occupation
    498       3.7555      1.00000
    499       3.7663      1.00000
    500       3.7755      1.00000
    501       3.8151      1.00000
    502       3.8518      1.00000
    503       3.9347      1.00000
    504       4.4745      0.00000
    505       4.5665      0.00000
    506       4.6459      0.00000
    507       4.6892      0.00000
    508       4.8390      0.00000
    509       5.0101      0.00000
 spin component 2
 k-point     1 :       0.2300   -0.2720    0.5000
  band No.  band energies     occupation
    444       1.7320      1.00000
    445       2.4757      1.00000
    446       2.7143      1.00000
    447       2.8146      1.00000
    448       2.9852      1.00000
    449       3.7764      1.00000
    450       5.5530      0.00000
    451       5.7390      0.00000
    452       5.8459      0.00000
    453       5.9189      0.00000
    454       5.9841      0.00000
    455       6.0538      0.00000
```

The mean potential at the atoms differs from the perfect cell's so that −0.137 eV is added to each, and the perfect cell's highest filled level, 3.498 eV, is taken away. The shares are from VASP's projections on the atoms.

| Spin | Band | Level (eV) | Filling | Atoms spanned | Largest shares |
|---|---|---|---|---|---|
| up | 498 | 0.12 | 1.00 | 1.4 | Eu101 83%, Eu107 5%, Eu104 4% |
| up | 499 | 0.13 | 1.00 | 1.5 | Eu101 80%, Eu104 6%, Eu108 3% |
| up | 500 | 0.14 | 1.00 | 2.3 | Eu101 63%, Eu104 14%, Co79 10% |
| up | 501 | 0.18 | 1.00 | 2.8 | Eu101 45%, Co79 39%, Eu104 10% |
| up | 502 | 0.22 | 1.00 | 1.2 | Co79 91% |
| up | 503 | 0.30 | 1.00 | 1.5 | Co79 82%, Eu101 8%, Eu104 4% |
| up | 504 | 0.84 | 0.00 | 2.1 | Co80 56%, Co81 40% |
| down | 449 | 0.14 | 1.00 | 2.7 | Mn73 46%, Mn77 40%, Cl69 5% |
| down | 450 | 1.92 | 0.00 | 1.9 | Mn75 73%, Mn74 7% |

E_defect − E_perfect = −1432.1061 − (−1416.0807) = −16.025 eV.

With the second sampling of k the same atoms gave this.

```
   1 F= -.14320638E+04 E0= -.14320638E+04  d E =-.213981E-17  mag=    54.0000
```

There the difference is −1432.0638 − (−1416.0106) = −16.053 eV. The error bar is √(0.028² + 0.023²), which is rounded to 0.04 eV.

Against the pure elements, with E_F = 0, E_f = −16.025 − (−14.833) = −1.19 ± 0.04 eV. It becomes −1.19 − (−6.89) = 5.70 eV when Cl-rich and −1.19 − (−3.92) = 2.72 eV when Cl-poor. The first start shown for this charge has a formation energy lower by 1.759 eV, and that one counts.

##### Charge −1

VASP printed this energy after each step of the relaxation, in eV, and then these last iterations.

```
   1 F= -.14285467E+04 E0= -.14285467E+04  d E =-.323401E-42  mag=    56.9951
   1 F= -.14295060E+04 E0= -.14295060E+04  d E =-.276190E-47  mag=    57.0000
   1 F= -.14297839E+04 E0= -.14297839E+04  d E =-.316323E-14  mag=    57.0000
   1 F= -.14297930E+04 E0= -.14297930E+04  d E =-.696448E-53  mag=    57.0000
   1 F= -.14298620E+04 E0= -.14298620E+04  d E =-.142986E+04  mag=    57.0000
   2 F= -.14298824E+04 E0= -.14298824E+04  d E =-.142988E+04  mag=    57.0000
   3 F= -.14298026E+04 E0= -.14298026E+04  d E =-.142980E+04  mag=    57.0000
   4 F= -.14299004E+04 E0= -.14299004E+04  d E =-.142990E+04  mag=    57.0000
   5 F= -.14298997E+04 E0= -.14298997E+04  d E =-.142990E+04  mag=    57.0000
   6 F= -.14299466E+04 E0= -.14299466E+04  d E =-.142995E+04  mag=    57.0000
   7 F= -.14297378E+04 E0= -.14297378E+04  d E =-.142974E+04  mag=    57.0000
   8 F= -.14299612E+04 E0= -.14299612E+04  d E =-.142996E+04  mag=    57.0000
   9 F= -.14299054E+04 E0= -.14299054E+04  d E =-.142991E+04  mag=    57.0000
  10 F= -.14299668E+04 E0= -.14299668E+04  d E =-.142997E+04  mag=    57.0000
  11 F= -.14299860E+04 E0= -.14299860E+04  d E =-.142999E+04  mag=    57.0000
  12 F= -.14299929E+04 E0= -.14299929E+04  d E =-.142999E+04  mag=    57.0000
  13 F= -.14300050E+04 E0= -.14300050E+04  d E =-.143000E+04  mag=    57.0000
  14 F= -.14295819E+04 E0= -.14295819E+04  d E =-.142958E+04  mag=    57.0000
  15 F= -.14299708E+04 E0= -.14299708E+04  d E =-.142997E+04  mag=    57.0000
  16 F= -.14299093E+04 E0= -.14299093E+04  d E =-.142991E+04  mag=    57.0000
  17 F= -.14299891E+04 E0= -.14299891E+04  d E =-.142999E+04  mag=    57.0000
  18 F= -.14299610E+04 E0= -.14299610E+04  d E =-.142996E+04  mag=    57.0000
  19 F= -.14300155E+04 E0= -.14300155E+04  d E =-.143002E+04  mag=    57.0000
  20 F= -.14299720E+04 E0= -.14299720E+04  d E =-.142997E+04  mag=    57.0000
  21 F= -.14300168E+04 E0= -.14300168E+04  d E =-.143002E+04  mag=    57.0000
  22 F= -.14299534E+04 E0= -.14299534E+04  d E =-.142995E+04  mag=    57.0000
  23 F= -.14300103E+04 E0= -.14300103E+04  d E =-.143001E+04  mag=    57.0000
  24 F= -.14299524E+04 E0= -.14299524E+04  d E =-.142995E+04  mag=    57.0000
  25 F= -.14300075E+04 E0= -.14300075E+04  d E =-.143001E+04  mag=    57.0000
  26 F= -.14299599E+04 E0= -.14299599E+04  d E =-.142996E+04  mag=    57.0000
   1 F= -.14300260E+04 E0= -.14300260E+04  d E =-.765525E-29  mag=    57.0000
   1 F= -.14300218E+04 E0= -.14300218E+04  d E =-.273969E-32  mag=    57.0000
   1 F= -.14300302E+04 E0= -.14300302E+04  d E =-.830138E-29  mag=    57.0000
   1 F= -.14300368E+04 E0= -.14300368E+04  d E =-.853948E-30  mag=    57.0000
   1 F= -.14300399E+04 E0= -.14300399E+04  d E =-.528601E-31  mag=    57.0000
   1 F= -.14300382E+04 E0= -.14300382E+04  d E =-.481985E-32  mag=    57.0000
   1 F= -.14300449E+04 E0= -.14300449E+04  d E =-.143938E-31  mag=    57.0000
   1 F= -.14300427E+04 E0= -.14300427E+04  d E =-.123812E-30  mag=    57.0000
   1 F= -.14300487E+04 E0= -.14300487E+04  d E =-.119967E-30  mag=    57.0000
   1 F= -.14300505E+04 E0= -.14300505E+04  d E =-.886600E-31  mag=    57.0000
   1 F= -.14300532E+04 E0= -.14300532E+04  d E =-.367448E-29  mag=    57.0000
   1 F= -.14300528E+04 E0= -.14300528E+04  d E =-.893444E-29  mag=    57.0000

       N       E                     dE             d eps       ncg     rms          rms(c)
DAV:   1    -0.143005273955E+04   -0.14301E+04   -0.97259E-03  1560   0.319E-01    0.187E-01
DAV:   2    -0.143005277914E+04   -0.39594E-04   -0.37646E-04  1230   0.125E-01    0.149E-01
DAV:   3    -0.143005280652E+04   -0.27371E-04   -0.26691E-04  1170   0.161E-01
   1 F= -.14300528E+04 E0= -.14300528E+04  d E =-.893444E-29  mag=    57.0000

  free  energy   TOTEN  =     -1430.05280652 eV
  energy  without entropy=    -1430.05280652  energy(sigma->0) =    -1430.05280652
```

It has 3 electrons more than the nominal charges would give. It started from PET-OMat's structure, with the bonds round one or two ions bent to hold the extra charge, slightly shaken. In 42 steps F fell by 1.51 eV, E0 ended at −1430.0528 eV, and the largest force ended at 0.194 eV/Å. The cell's moment is 57.00 μB, against 54.00 without the defect. The last 39 of those steps, a run of their own, and the second sampling of k took 323 min of wall time on 60 CPU cores.

Its atoms are Cl 1 to 72, Mn 73 to 78, Co 79 to 81, Sr 82 to 100 and Eu 101 to 109. These are the relaxed atoms nearest to the defect, and any others that moved far, with the moments that VASP found in their spheres.

| Atom | From the defect (Å) | Offset x, y, z (Å) | Moved (Å) | Moment (μB) |
|---|---|---|---|---|
| Sr100 (the defect's) | 0.00 | 0.00 0.00 0.00 |  | 0.00 |
| Cl1 | 2.79 | −0.19 2.70 −0.64 | 1.42 | −0.03 |
| Cl7 | 2.89 | −0.31 −2.38 −1.61 | 0.22 | −0.03 |
| Co79 | 3.03 | −0.36 −2.93 0.67 | 1.96 | −1.94 |
| Cl26 | 3.05 | 1.71 0.45 −2.49 | 0.38 | −0.02 |
| Cl39 | 3.05 | 1.75 1.35 2.10 | 0.47 | −0.01 |
| Cl23 | 3.09 | −0.27 −1.21 2.82 | 0.36 | −0.01 |
| Cl2 | 3.19 | −2.13 0.45 −2.33 | 0.57 | −0.02 |
| Cl38 | 3.22 | 1.99 −2.42 0.76 | 0.34 | −0.02 |
| Cl15 | 3.28 | −2.23 1.24 2.07 | 0.56 | −0.01 |
| Cl14 | 3.90 | −2.68 −2.71 0.80 | 0.67 | −0.02 |
| Eu106 | 4.32 | 2.20 3.69 0.40 | 0.42 | 6.65 |
| Eu102 | 4.33 | −0.27 2.24 −3.70 | 0.36 | 6.65 |
| Eu103 | 4.35 | −2.71 3.38 0.30 | 0.24 | 6.65 |
| Cl42 | 5.05 | 2.21 3.85 −2.41 | 0.35 | −0.03 |
| Cl52 | 5.24 | −0.25 −4.64 2.41 | 0.32 | −0.01 |
| Sr85 | 5.34 | −2.56 −2.77 3.78 | 0.32 | 0.00 |
| Cl55 | 5.39 | −4.72 −1.84 −1.84 | 0.37 | −0.02 |
| Eu109 | 6.16 | −2.58 −5.58 0.39 | 0.31 | 6.64 |
| Cl28 | 6.33 | 4.18 4.04 2.51 | 0.34 | −0.01 |
| Cl12 | 6.44 | −0.25 −3.01 5.68 | 0.36 | 0.01 |
| Cl20 | 6.49 | −2.50 3.23 5.04 | 0.30 | −0.01 |
| Cl68 | 7.87 | −2.55 −5.40 5.13 | 0.31 | −0.01 |
| Cl34 | 8.51 | 4.20 1.84 7.17 | 0.35 | −0.02 |

These pairs are much closer than any of their kind in the perfect crystal: Co–Sr at 3.03 Å, Co–Eu at 3.18 Å and Co–Eu at 3.47 Å.

VASP's levels round the last filled one were these, in eV.

```
 spin component 1
 k-point     1 :       0.2300   -0.2720    0.5000
  band No.  band energies     occupation
    500       3.7641      1.00000
    501       3.7674      1.00000
    502       3.7910      1.00000
    503       3.8089      1.00000
    504       3.8167      1.00000
    505       3.8486      1.00000
    506       5.5928      0.00000
    507       5.6704      0.00000
    508       5.8842      0.00000
    509       5.9465      0.00000
    510       6.1329      0.00000
    511       6.1470      0.00000
 spin component 2
 k-point     1 :       0.2300   -0.2720    0.5000
  band No.  band energies     occupation
    443       2.7646      1.00000
    444       2.7979      1.00000
    445       2.8490      1.00000
    446       2.8547      1.00000
    447       2.8694      1.00000
    448       2.9125      1.00000
    449       5.5227      0.00000
    450       5.7803      0.00000
    451       5.8583      0.00000
    452       5.8718      0.00000
    453       5.9128      0.00000
    454       5.9902      0.00000
```

The mean potential at the atoms differs from the perfect cell's so that −0.180 eV is added to each, and the perfect cell's highest filled level, 3.498 eV, is taken away. The shares are from VASP's projections on the atoms.

| Spin | Band | Level (eV) | Filling | Atoms spanned | Largest shares |
|---|---|---|---|---|---|
| up | 502 | 0.11 | 1.00 | 2.6 | Co80 47%, Co81 41%, Eu107 8% |
| up | 503 | 0.13 | 1.00 | 3.4 | Co80 35%, Co81 31%, Eu107 27% |
| up | 504 | 0.14 | 1.00 | 3.2 | Co81 40%, Co80 34%, Eu107 19% |
| up | 505 | 0.17 | 1.00 | 2.7 | Eu107 49%, Co80 34%, Co81 12% |
| up | 506 | 1.91 | 0.00 | 13.8 | Co79 18%, Mn75 11%, Eu103 10% |
| down | 448 | −0.77 | 1.00 | 1.9 | Co80 69%, Co81 21%, Cl31 3% |
| down | 449 | 1.84 | 0.00 | 4.3 | Mn75 41%, Mn73 19%, Mn77 16% |

VASP's potentials at the atoms were these, in eV.

```
       1 -96.1284       2 -95.3728       3 -96.3519       4 -95.7324       5 -95.6111
       6 -95.6087       7 -95.9014       8 -95.5422       9 -95.3733      10 -96.2501
      11 -95.3747      12 -96.0233      13 -95.4270      14 -95.9357      15 -95.8214
      16 -95.6113      17 -95.8121      18 -95.5351      19 -95.6539      20 -96.3607
      21 -95.9656      22 -96.3618      23 -96.1916      24 -95.4334      25 -95.7458
      26 -95.5688      27 -96.4654      28 -96.2223      29 -95.6491      30 -95.7055
      31 -94.9500      32 -95.4946      33 -95.4816      34 -96.4022      35 -95.3880
      36 -96.0627      37 -95.4803      38 -96.1098      39 -95.9061      40 -95.6825
      41 -95.8298      42 -95.4666      43 -95.6673      44 -96.2122      45 -96.0128
      46 -96.3645      47 -95.8868      48 -95.4303      49 -95.8245      50 -95.0551
      51 -96.3347      52 -96.7206      53 -95.6309      54 -95.6923      55 -94.9935
      56 -95.5508      57 -95.3193      58 -96.2369      59 -95.3685      60 -96.0557
      61 -95.4335      62 -95.7634      63 -95.5696      64 -95.7219      65 -95.8134
      66 -95.4006      67 -95.6941      68 -96.2567      69 -95.9771      70 -96.3923
      71 -95.9284      72 -95.3683      73 -77.8665      74 -77.5745      75 -77.9714
      76 -77.5605      77 -77.8109      78 -77.5766      79 -88.5446      80 -87.0841
      81 -87.0821      82 -42.3570      83 -42.2491      84 -42.7089      85 -42.6514
      86 -42.2418      87 -42.2345      88 -42.3564      89 -42.2777      90 -42.7084
      91 -42.6615      92 -42.2617      93 -42.3048      94 -42.3657      95 -42.3616
      96 -42.8188      97 -42.7227      98 -42.2743      99 -42.2434     100 -42.8301
     101 -43.1463     102 -43.1955     103 -43.5742     104 -43.2228     105 -43.1955
     106 -43.5642     107 -42.9471     108 -43.3100     109 -43.5056
```

Co81, 4.9 Å away, lies 5.0 V from the far atoms' median, and its moment has gone from −2.77 to −1.94 μB, so it holds a carrier. So the alignment leaves out Co81, Cl49, Cl55, Cl62 and Cl71. Co80, 4.5 Å away, lies 5.0 V from the far atoms' median, and its moment has gone from −2.77 to −1.94 μB, so it holds a carrier. So the alignment leaves out Cl31 and Cl47. Co79, 3.0 Å away, lies 3.4 V from the far atoms' median, and its moment has gone from −2.77 to −1.94 μB, so it holds a carrier. So the alignment leaves out Cl52.

The point-charge model gives +0.110 eV for the images. Beyond 4.87 Å the 83 remaining far atoms' potentials differ from the model's by −0.060 V, with a scatter of 0.109 V. So E_corr = 0.110 − (−1)(−0.060) = +0.049 eV.

E_defect − E_perfect = −1430.0528 − (−1416.0807) = −13.972 eV.

With the second sampling of k the same atoms gave this.

```
   1 F= -.14299978E+04 E0= -.14299978E+04  d E =-.381262E-17  mag=    57.0000
```

There the difference is −1429.9978 − (−1416.0106) = −13.987 eV. The error bar is √(0.015² + 0.109² + 0.009²), which is rounded to 0.11 eV.

Against the pure elements, with E_F = 0, E_f = −13.972 + (0.049) − (−14.833) + (−1)(3.497) = −2.59 ± 0.11 eV. It becomes −2.59 − (−6.89) = 4.30 eV when Cl-rich and −2.59 − (−3.92) = 1.33 eV when Cl-poor.

##### Its transition levels

Its lowest states cross where E_F = (−2.95 − (−3.01))/1 = 0.06 eV, from +1 to 0 and E_F = (−2.59 − (−2.95))/1 = 0.36 eV, from 0 to −1.

#### The Sr-on-Eu antisite, on site Eu3

##### Charge 0

VASP printed this energy after each step of the relaxation, in eV, and then these last iterations.

```
   1 F= -.13923421E+04 E0= -.13923421E+04  d E =-.621449E-13  mag=    47.0000
   1 F= -.13923607E+04 E0= -.13923607E+04  d E =-.139236E+04  mag=    47.0000
   2 F= -.13919629E+04 E0= -.13919629E+04  d E =-.139196E+04  mag=    47.0000
   3 F= -.13923563E+04 E0= -.13923563E+04  d E =-.139236E+04  mag=    47.0000
   4 F= -.13923594E+04 E0= -.13923594E+04  d E =-.139236E+04  mag=    47.0000
   5 F= -.13923673E+04 E0= -.13923673E+04  d E =-.139237E+04  mag=    47.0000
   6 F= -.13920995E+04 E0= -.13920995E+04  d E =-.139210E+04  mag=    47.0000
   7 F= -.13923208E+04 E0= -.13923208E+04  d E =-.139232E+04  mag=    47.0000
   8 F= -.13923595E+04 E0= -.13923595E+04  d E =-.139236E+04  mag=    47.0000
   9 F= -.13923629E+04 E0= -.13923629E+04  d E =-.139236E+04  mag=    47.0000
  10 F= -.13920379E+04 E0= -.13920379E+04  d E =-.139204E+04  mag=    47.0000
  11 F= -.13923318E+04 E0= -.13923318E+04  d E =-.139233E+04  mag=    47.0000
  12 F= -.13921758E+04 E0= -.13921758E+04  d E =-.139218E+04  mag=    47.0000
   1 F= -.13923541E+04 E0= -.13923541E+04  d E =-.343066E-12  mag=    47.0000

       N       E                     dE             d eps       ncg     rms          rms(c)
DAV:   1    -0.139235383632E+04   -0.13924E+04   -0.11761E-02  1424   0.255E-01    0.160E+00
DAV:   2    -0.139235402458E+04   -0.18825E-03   -0.64358E-04  1152   0.254E-01    0.160E+00
DAV:   3    -0.139235407094E+04   -0.46363E-04   -0.47547E-04  1128   0.146E-01
   1 F= -.13923541E+04 E0= -.13923541E+04  d E =-.343066E-12  mag=    47.0000

  free  energy   TOTEN  =     -1392.35407094 eV
  energy  without entropy=    -1392.35407094  energy(sigma->0) =    -1392.35407094
```

At this charge every ion could keep its nominal one. It started from PET-OMat's structure, slightly shaken. In 14 steps F fell by 0.01 eV, E0 ended at −1392.3541 eV, and the largest force ended at 0.169 eV/Å. The cell's moment is 47.00 μB, against 54.00 without the defect. The relaxation took 450 min of wall time on 16 CPU cores.

Its atoms are Cl 1 to 72, Mn 73 to 78, Co 79 to 81, Sr 82 to 100 and Eu 101 to 108. These are the relaxed atoms nearest to the defect, and any others that moved far, with the moments that VASP found in their spheres.

| Atom | From the defect (Å) | Offset x, y, z (Å) | Moved (Å) | Moment (μB) |
|---|---|---|---|---|
| Sr87 (the defect's) | 0.00 | 0.00 0.00 0.00 | 0.08 | 0.00 |
| Cl15 | 2.79 | 0.02 −1.90 2.04 | 0.08 | 0.00 |
| Cl18 | 2.79 | 0.03 0.16 −2.79 | 0.05 | −0.02 |
| Cl52 | 3.02 | −2.24 0.90 1.82 | 0.07 | −0.01 |
| Cl4 | 3.04 | 2.28 0.89 1.81 | 0.05 | −0.01 |
| Cl49 | 3.10 | −2.23 −2.04 −0.68 | 0.03 | −0.03 |
| Cl1 | 3.14 | 2.29 −2.04 −0.67 | 0.02 | −0.03 |
| Cl38 | 3.19 | 0.02 3.18 0.27 | 0.06 | −0.05 |
| Cl7 | 4.27 | −2.22 2.95 −2.15 | 0.08 | −0.06 |
| Cl31 | 4.30 | 2.28 2.94 −2.15 | 0.09 | −0.06 |
| Sr92 | 4.36 | 0.01 2.83 3.32 | 0.08 | 0.00 |
| Eu108 | 4.48 | −4.48 −0.02 0.00 | 0.06 | 6.64 |
| Cl2 | 4.49 | 0.04 −3.17 −3.17 | 0.06 | −0.03 |
| Eu105 | 4.55 | 4.55 −0.03 0.00 | 0.04 | 6.64 |

VASP's levels round the last filled one were these, in eV.

```
 spin component 1
 k-point     1 :       0.2300   -0.2720    0.5000
  band No.  band energies     occupation
    486       3.4459      1.00000
    487       3.4486      1.00000
    488       3.4549      1.00000
    489       3.4605      1.00000
    490       3.4651      1.00000
    491       3.4897      1.00000
    492       3.9887      0.00000
    493       3.9984      0.00000
    494       4.0427      0.00000
    495       4.0592      0.00000
    496       4.0794      0.00000
    497       4.2476      0.00000
 spin component 2
 k-point     1 :       0.2300   -0.2720    0.5000
  band No.  band energies     occupation
    439       0.5962      1.00000
    440       0.6045      1.00000
    441       0.6229      1.00000
    442       0.7468      1.00000
    443       0.9936      1.00000
    444       1.0310      1.00000
    445       5.5250      0.00000
    446       5.7724      0.00000
    447       5.9180      0.00000
    448       5.9306      0.00000
    449       5.9699      0.00000
    450       5.9795      0.00000
```

The mean potential at the atoms differs from the perfect cell's so that −0.009 eV is added to each, and the perfect cell's highest filled level, 3.498 eV, is taken away. The shares are from VASP's projections on the atoms.

| Spin | Band | Level (eV) | Filling | Atoms spanned | Largest shares |
|---|---|---|---|---|---|
| up | 491 | −0.02 | 1.00 | 3.5 | Eu104 32%, Eu102 31%, Eu107 29% |
| up | 492 | 0.48 | 0.00 | 3.1 | Co81 37%, Co80 37%, Co79 22% |
| down | 444 | −2.48 | 1.00 | 13.5 | Mn76 13%, Mn78 13%, Cl54 9% |
| down | 445 | 2.02 | 0.00 | 7.1 | Mn73 24%, Mn75 22%, Mn77 18% |

E_defect − E_perfect = −1392.3541 − (−1416.0807) = 23.727 eV.

The error bar lacks the part for the sampling of k, which wasn't measured. The error bar is √(0.000² + 0.019²), which is rounded to 0.02 eV.

Against the pure elements, with E_F = 0, E_f = 23.727 − (−14.833) + (−38.648) = −0.09 ± 0.02 eV. It becomes −0.09 − (−6.89) + (−6.78) = 0.02 eV when Cl-rich and −0.09 − (−3.92) + (−3.81) = 0.02 eV when Cl-poor.

Another start, from Eu2, ended at nearly the same energy, in 381 min of wall time on 16 CPU cores.

```
1 F= -.13923507E+04 E0= -.13923507E+04  d E =-.138437E-60  mag=    47.0000
```

##### Charge −1

VASP printed this energy after each step of the relaxation, in eV, and then these last iterations.

```
   1 F= -.13880596E+04 E0= -.13880596E+04  d E =-.118594E-11  mag=    48.0000
   1 F= -.13884653E+04 E0= -.13884653E+04  d E =-.138847E+04  mag=    48.0000
   2 F= -.13885385E+04 E0= -.13885385E+04  d E =-.138854E+04  mag=    48.0000
   3 F= -.13884815E+04 E0= -.13884815E+04  d E =-.138848E+04  mag=    48.0000
   1 F= -.13885527E+04 E0= -.13885527E+04  d E =-.813559E-13  mag=    48.0000
   1 F= -.13885374E+04 E0= -.13885374E+04  d E =-.307393E-12  mag=    48.0027
   1 F= -.13885989E+04 E0= -.13885989E+04  d E =-.138860E+04  mag=    48.0000
   2 F= -.13885923E+04 E0= -.13885923E+04  d E =-.138859E+04  mag=    48.0000
   3 F= -.13886154E+04 E0= -.13886154E+04  d E =-.138862E+04  mag=    48.0000
   4 F= -.13886098E+04 E0= -.13886098E+04  d E =-.138861E+04  mag=    48.0000
   5 F= -.13886228E+04 E0= -.13886228E+04  d E =-.138862E+04  mag=    48.0000
   6 F= -.13886286E+04 E0= -.13886286E+04  d E =-.138863E+04  mag=    48.0000
   7 F= -.13886369E+04 E0= -.13886369E+04  d E =-.138864E+04  mag=    48.0000
   8 F= -.13886404E+04 E0= -.13886404E+04  d E =-.138864E+04  mag=    48.0000
   9 F= -.13886425E+04 E0= -.13886425E+04  d E =-.138864E+04  mag=    48.0000
  10 F= -.13886440E+04 E0= -.13886440E+04  d E =-.138864E+04  mag=    48.0000
  11 F= -.13886433E+04 E0= -.13886433E+04  d E =-.138864E+04  mag=    48.0000
  12 F= -.13886441E+04 E0= -.13886441E+04  d E =-.138864E+04  mag=    48.0000
  13 F= -.13886472E+04 E0= -.13886472E+04  d E =-.138865E+04  mag=    48.0000
  14 F= -.13886484E+04 E0= -.13886484E+04  d E =-.138865E+04  mag=    48.0000
  15 F= -.13886506E+04 E0= -.13886506E+04  d E =-.138865E+04  mag=    48.0000
  16 F= -.13886527E+04 E0= -.13886527E+04  d E =-.138865E+04  mag=    48.0000
  17 F= -.13886540E+04 E0= -.13886540E+04  d E =-.138865E+04  mag=    48.0000
  18 F= -.13886534E+04 E0= -.13886534E+04  d E =-.138865E+04  mag=    48.0000
  19 F= -.13886579E+04 E0= -.13886579E+04  d E =-.138866E+04  mag=    48.0000
  20 F= -.13886587E+04 E0= -.13886587E+04  d E =-.138866E+04  mag=    48.0000
   1 F= -.13886622E+04 E0= -.13886622E+04  d E =-.221946E-28  mag=    48.0000
   1 F= -.13886639E+04 E0= -.13886639E+04  d E =-.112012E-13  mag=    48.0000
   1 F= -.13886705E+04 E0= -.13886705E+04  d E =-.385422E-11  mag=    48.0000
   1 F= -.13886781E+04 E0= -.13886781E+04  d E =-.249322E-53  mag=    48.0000
   1 F= -.13886643E+04 E0= -.13886643E+04  d E =-.486343E-20  mag=    48.0000
   1 F= -.13886820E+04 E0= -.13886820E+04  d E =-.449121E-19  mag=    48.0000
   1 F= -.13886584E+04 E0= -.13886584E+04  d E =-.482328E-36  mag=    48.0014
   1 F= -.13886850E+04 E0= -.13886850E+04  d E =-.278260E-21  mag=    48.0000

       N       E                     dE             d eps       ncg     rms          rms(c)
DAV:   1    -0.138868481972E+04   -0.13887E+04   -0.37553E-03  1455   0.289E-01    0.196E-01
DAV:   2    -0.138868492489E+04   -0.10516E-03   -0.10904E-03  1320   0.224E-01    0.219E-01
DAV:   3    -0.138868497632E+04   -0.51436E-04   -0.54466E-04  1290   0.182E-01
   1 F= -.13886850E+04 E0= -.13886850E+04  d E =-.278260E-21  mag=    48.0000

  free  energy   TOTEN  =     -1388.68497632 eV
  energy  without entropy=    -1388.68497632  energy(sigma->0) =    -1388.68497632
```

It has 1 electron more than the nominal charges would give. It started from the perfect crystal's positions, with the bonds round one or two ions bent to hold the extra charge, slightly shaken. In 34 steps F fell by 0.63 eV, E0 ended at −1388.6850 eV, and the largest force ended at 0.047 eV/Å. The cell's moment is 48.00 μB, against 54.00 without the defect. The last 29 of those steps, a run of their own, and the second sampling of k took 250 min of wall time on 60 CPU cores.

Its atoms are Cl 1 to 72, Mn 73 to 78, Co 79 to 81, Sr 82 to 100 and Eu 101 to 108. These are the relaxed atoms nearest to the defect, and any others that moved far, with the moments that VASP found in their spheres.

| Atom | From the defect (Å) | Offset x, y, z (Å) | Moved (Å) | Moment (μB) |
|---|---|---|---|---|
| Sr87 (the defect's) | 0.00 | 0.00 0.00 0.00 | 0.05 | 0.00 |
| Cl18 | 2.78 | −0.01 0.22 −2.77 | 0.04 | −0.02 |
| Cl15 | 2.79 | 0.00 −1.89 2.06 | 0.05 | 0.00 |
| Cl4 | 3.05 | 2.27 0.89 1.83 | 0.03 | −0.01 |
| Cl49 | 3.09 | −2.24 −2.03 −0.63 | 0.01 | −0.03 |
| Cl52 | 3.10 | −2.30 0.85 1.88 | 0.09 | −0.01 |
| Cl1 | 3.11 | 2.26 −2.04 −0.64 | 0.01 | −0.03 |
| Cl38 | 3.13 | −0.12 3.12 0.28 | 0.14 | −0.04 |
| Sr92 | 4.33 | 0.00 2.81 3.30 | 0.04 | 0.00 |
| Cl31 | 4.37 | 2.24 3.05 −2.18 | 0.04 | −0.02 |
| Cl7 | 4.42 | −2.26 3.09 −2.22 | 0.07 | −0.06 |
| Cl2 | 4.44 | −0.01 −3.08 −3.20 | 0.04 | −0.03 |
| Eu108 | 4.53 | −4.53 −0.07 0.01 | 0.04 | 6.65 |
| Eu105 | 4.56 | 4.56 0.00 0.00 | 0.07 | 6.65 |

VASP's levels round the last filled one were these, in eV.

```
 spin component 1
 k-point     1 :       0.2300   -0.2720    0.5000
  band No.  band energies     occupation
    487       3.5148      1.00000
    488       3.5165      1.00000
    489       3.5271      1.00000
    490       3.5441      1.00000
    491       3.5729      1.00000
    492       3.6170      1.00000
    493       4.1773      0.00000
    494       4.3420      0.00000
    495       4.4078      0.00000
    496       4.4612      0.00000
    497       4.6116      0.00000
    498       4.8054      0.00000
 spin component 2
 k-point     1 :       0.2300   -0.2720    0.5000
  band No.  band energies     occupation
    439       0.9343      1.00000
    440       1.3921      1.00000
    441       2.0754      1.00000
    442       2.3030      1.00000
    443       2.4109      1.00000
    444       2.5395      1.00000
    445       5.4977      0.00000
    446       5.7685      0.00000
    447       5.8437      0.00000
    448       5.8928      0.00000
    449       5.8986      0.00000
    450       5.9754      0.00000
```

The mean potential at the atoms differs from the perfect cell's so that −0.042 eV is added to each, and the perfect cell's highest filled level, 3.498 eV, is taken away. The shares are from VASP's projections on the atoms.

| Spin | Band | Level (eV) | Filling | Atoms spanned | Largest shares |
|---|---|---|---|---|---|
| up | 492 | 0.08 | 1.00 | 1.3 | Co80 88%, Co81 5% |
| up | 493 | 0.64 | 0.00 | 1.9 | Co81 67%, Co79 28% |
| down | 444 | −1.00 | 1.00 | 1.2 | Co80 92%, Cl31 5% |
| down | 445 | 1.96 | 0.00 | 5.1 | Mn77 26%, Mn73 26%, Mn75 24% |

VASP's potentials at the atoms were these, in eV.

```
       1 -96.0339       2 -95.2378       3 -96.4082       4 -96.3013       5 -95.6976
       6 -95.6561       7 -95.7994       8 -95.5404       9 -95.5395      10 -96.3358
      11 -95.4528      12 -96.0833      13 -95.5402      14 -96.4445      15 -95.6218
      16 -95.7816      17 -95.7895      18 -95.6656      19 -95.6832      20 -96.2359
      21 -95.9589      22 -96.3991      23 -96.1618      24 -95.4244      25 -95.7493
      26 -95.1674      27 -96.4234      28 -96.3491      29 -95.6996      30 -95.6434
      31 -95.2064      32 -95.5092      33 -95.5422      34 -96.3434      35 -95.4552
      36 -96.0774      37 -95.5390      38 -96.1526      39 -95.6053      40 -95.7511
      41 -95.7980      42 -95.6344      43 -95.6971      44 -96.2355      45 -95.9388
      46 -96.3845      47 -95.9326      48 -95.3825      49 -96.0933      50 -95.1819
      51 -96.4256      52 -96.3265      53 -95.6654      54 -95.6664      55 -95.8408
      56 -95.5174      57 -95.5479      58 -96.3402      59 -95.4515      60 -96.0985
      61 -95.5263      62 -96.2136      63 -95.6263      64 -95.7556      65 -95.7842
      66 -95.6557      67 -95.6676      68 -96.2562      69 -95.9601      70 -96.4083
      71 -96.2030      72 -95.3930      73 -77.8871      74 -77.5632      75 -77.8863
      76 -77.5718      77 -77.8854      78 -77.5659      79 -91.9705      80 -87.4845
      81 -91.9331      82 -42.4038      83 -42.3112      84 -42.6505      85 -42.8662
      86 -42.2936      87 -42.9202      88 -42.3248      89 -42.4157      90 -42.3272
      91 -42.6236      92 -42.8424      93 -42.2935      94 -42.3150      95 -42.4019
      96 -42.3317      97 -42.6554      98 -42.8604      99 -42.2837     100 -42.3376
     101 -43.3138     102 -43.2605     103 -43.2041     104 -43.2731     105 -43.8726
     106 -43.2143     107 -43.2581     108 -43.8901
```

Co80, 4.8 Å away, lies 4.6 V from the far atoms' median, and its moment has gone from −2.77 to −2.00 μB, so it holds a carrier. So the alignment leaves out Cl25, Cl47 and Cl62.

The point-charge model gives +0.110 eV for the images. Beyond 4.87 Å the 86 remaining far atoms' potentials differ from the model's by −0.010 V, with a scatter of 0.039 V. So E_corr = 0.110 − (−1)(−0.010) = +0.099 eV.

E_defect − E_perfect = −1388.6850 − (−1416.0807) = 27.396 eV.

With the second sampling of k the same atoms gave this.

```
   1 F= -.13884780E+04 E0= -.13884780E+04  d E =-.220355E-14  mag=    47.9999
```

There the difference is −1388.4780 − (−1416.0106) = 27.533 eV. The error bar is √(0.137² + 0.039² + 0.002²), which is rounded to 0.14 eV.

Against the pure elements, with E_F = 0, E_f = 27.396 + (0.099) − (−14.833) + (−38.648) + (−1)(3.497) = 0.18 ± 0.14 eV. It becomes 0.18 − (−6.89) + (−6.78) = 0.29 eV when Cl-rich and 0.18 − (−3.92) + (−3.81) = 0.29 eV when Cl-poor.

##### Its transition levels

Its lowest states cross where E_F = (0.18 − (−0.09))/1 = 0.27 eV, from 0 to −1. This leaves out charge +1, for which no run reached a usable energy, and which could add a level or replace one.

#### The Sr-on-Mn antisite, on site Mn1

##### Charge 0

VASP printed this energy after each step of the relaxation, in eV, and then these last iterations.

```
   1 F= -.14208858E+04 E0= -.14208858E+04  d E =-.738111E-30  mag=    49.0000
   1 F= -.14209825E+04 E0= -.14209825E+04  d E =-.142098E+04  mag=    49.0000
   2 F= -.14209652E+04 E0= -.14209652E+04  d E =-.142097E+04  mag=    49.0000
   3 F= -.14209823E+04 E0= -.14209823E+04  d E =-.142098E+04  mag=    49.0000
   4 F= -.14209475E+04 E0= -.14209475E+04  d E =-.142095E+04  mag=    49.0000
   5 F= -.14210091E+04 E0= -.14210091E+04  d E =-.142101E+04  mag=    49.0000
   6 F= -.14209958E+04 E0= -.14209958E+04  d E =-.142100E+04  mag=    49.0000
   7 F= -.14209999E+04 E0= -.14209999E+04  d E =-.142100E+04  mag=    49.0000
   8 F= -.14209949E+04 E0= -.14209949E+04  d E =-.142099E+04  mag=    49.0000
   9 F= -.14210286E+04 E0= -.14210286E+04  d E =-.142103E+04  mag=    49.0000
  10 F= -.14209684E+04 E0= -.14209684E+04  d E =-.142097E+04  mag=    49.0000
  11 F= -.14210256E+04 E0= -.14210256E+04  d E =-.142103E+04  mag=    49.0000
  12 F= -.14210339E+04 E0= -.14210339E+04  d E =-.142103E+04  mag=    49.0000
  13 F= -.14210305E+04 E0= -.14210305E+04  d E =-.142103E+04  mag=    49.0000
  14 F= -.14208283E+04 E0= -.14208283E+04  d E =-.142083E+04  mag=    49.0000
  15 F= -.14210093E+04 E0= -.14210093E+04  d E =-.142101E+04  mag=    49.0000
  16 F= -.14208776E+04 E0= -.14208776E+04  d E =-.142088E+04  mag=    49.0000
   1 F= -.14210343E+04 E0= -.14210343E+04  d E =-.167177E-13  mag=    49.0000

       N       E                     dE             d eps       ncg     rms          rms(c)
DAV:   1    -0.142103400191E+04   -0.14210E+04   -0.65144E-03  1512   0.337E-01    0.623E-01
DAV:   2    -0.142103425663E+04   -0.25472E-03   -0.26459E-03  1264   0.204E-01    0.877E-01
DAV:   3    -0.142103430400E+04   -0.47371E-04   -0.39126E-04  1160   0.164E-01
   1 F= -.14210343E+04 E0= -.14210343E+04  d E =-.167177E-13  mag=    49.0000

  free  energy   TOTEN  =     -1421.03430400 eV
  energy  without entropy=    -1421.03430400  energy(sigma->0) =    -1421.03430400
```

At this charge every ion could keep its nominal one. It started from PET-OMat's structure, slightly shaken. In 18 steps F fell by 0.15 eV, E0 ended at −1421.0343 eV, and the largest force ended at 0.221 eV/Å. The cell's moment is 49.00 μB, against 54.00 without the defect. The relaxation and the second sampling of k took 411 min of wall time on 16 CPU cores.

Its atoms are Cl 1 to 72, Mn 73 to 77, Co 78 to 80, Sr 81 to 99 and Eu 100 to 108. These are the relaxed atoms nearest to the defect, and any others that moved far, with the moments that VASP found in their spheres.

| Atom | From the defect (Å) | Offset x, y, z (Å) | Moved (Å) | Moment (μB) |
|---|---|---|---|---|
| Sr82 (the defect's) | 0.00 | 0.00 0.00 0.00 | 0.81 | 0.00 |
| Cl21 | 2.78 | 0.43 −0.57 2.68 | 0.71 | 0.00 |
| Cl12 | 2.85 | 0.38 −1.88 −2.11 | 0.14 | 0.00 |
| Cl3 | 2.94 | −1.83 0.79 −2.16 | 0.31 | 0.00 |
| Cl22 | 3.01 | −1.79 −2.33 0.65 | 0.22 | −0.01 |
| Cl10 | 3.09 | 0.39 3.01 −0.57 | 0.18 | −0.03 |
| Cl6 | 3.21 | −1.71 2.06 1.77 | 0.41 | −0.01 |
| Cl27 | 3.24 | 2.70 0.66 −1.67 | 0.24 | 0.01 |
| Cl46 | 3.44 | 2.48 −2.32 0.57 | 0.14 | 0.02 |
| Cl30 | 3.81 | 2.50 2.19 1.86 | 0.25 | −0.01 |
| Mn74 | 4.24 | 4.19 −0.68 −0.13 | 0.20 | 4.62 |
| Mn73 | 4.33 | −1.88 3.90 0.09 | 0.13 | −4.64 |
| Sr84 | 4.41 | 0.31 2.60 −3.55 | 0.21 | 0.00 |
| Sr86 | 4.53 | 0.35 2.11 4.00 | 0.13 | 0.00 |

VASP's levels round the last filled one were these, in eV.

```
 spin component 1
 k-point     1 :       0.2300   -0.2720    0.5000
  band No.  band energies     occupation
    489       3.4872      1.00000
    490       3.4947      1.00000
    491       3.4964      1.00000
    492       3.5064      1.00000
    493       3.5114      1.00000
    494       3.5377      1.00000
    495       4.0495      0.00000
    496       4.0833      0.00000
    497       4.1193      0.00000
    498       4.1370      0.00000
    499       4.1451      0.00000
    500       4.3153      0.00000
 spin component 2
 k-point     1 :       0.2300   -0.2720    0.5000
  band No.  band energies     occupation
    440       0.6133      1.00000
    441       0.6194      1.00000
    442       0.6499      1.00000
    443       0.7018      1.00000
    444       0.7946      1.00000
    445       0.9349      1.00000
    446       5.5419      0.00000
    447       5.7667      0.00000
    448       5.8738      0.00000
    449       5.9358      0.00000
    450       5.9701      0.00000
    451       6.0258      0.00000
```

The mean potential at the atoms differs from the perfect cell's so that −0.023 eV is added to each, and the perfect cell's highest filled level, 3.498 eV, is taken away. The shares are from VASP's projections on the atoms.

| Spin | Band | Level (eV) | Filling | Atoms spanned | Largest shares |
|---|---|---|---|---|---|
| up | 494 | 0.02 | 1.00 | 2.7 | Eu104 54%, Eu101 21%, Eu107 15% |
| up | 495 | 0.53 | 0.00 | 2.6 | Co79 55%, Co78 25%, Co80 17% |
| down | 445 | −2.59 | 1.00 | 8.3 | Mn77 24%, Cl54 19%, Cl68 9% |
| down | 446 | 2.02 | 0.00 | 4.2 | Mn74 44%, Mn76 20%, Mn73 6% |

E_defect − E_perfect = −1421.0343 − (−1416.0807) = −4.954 eV.

With the second sampling of k the same atoms gave this.

```
   1 F= -.14209894E+04 E0= -.14209894E+04  d E =-.178146E-52  mag=    49.0000
```

There the difference is −1420.9894 − (−1416.0106) = −4.979 eV. The error bar is √(0.025² + 0.006²), which is rounded to 0.03 eV.

Against the pure elements, with E_F = 0, E_f = −4.954 − (−14.833) + (−11.303) = −1.42 ± 0.03 eV. It becomes −1.42 − (−6.89) + (−5.69) = −0.22 eV when Cl-rich and −1.42 − (−3.92) + (−2.71) = −0.22 eV when Cl-poor.

##### Charge 0, another start, from Mn2

VASP printed this energy after each step of the relaxation, in eV, and then these last iterations.

```
   1 F= -.14145739E+04 E0= -.14145739E+04  d E =-.138599E-58  mag=    59.0000
   1 F= -.14181598E+04 E0= -.14181598E+04  d E =-.141816E+04  mag=    48.9974
   2 F= -.14196467E+04 E0= -.14196467E+04  d E =-.141965E+04  mag=    49.0278
   3 F= -.14202983E+04 E0= -.14202983E+04  d E =-.142030E+04  mag=    48.9997
   4 F= -.14205062E+04 E0= -.14205062E+04  d E =-.142051E+04  mag=    48.9934
   5 F= -.14205865E+04 E0= -.14205865E+04  d E =-.142059E+04  mag=    49.0001
   6 F= -.14211842E+04 E0= -.14211801E+04  d E =-.142118E+04  mag=    49.0066
   1 F= -.14206754E+04 E0= -.14206754E+04  d E =-.727874E-69  mag=    59.0000
   1 F= -.14207158E+04 E0= -.14207158E+04  d E =-.142072E+04  mag=    59.0000
   2 F= -.14205455E+04 E0= -.14205455E+04  d E =-.142055E+04  mag=    59.0000
   3 F= -.14207266E+04 E0= -.14207266E+04  d E =-.142073E+04  mag=    59.0000
   4 F= -.14206775E+04 E0= -.14206775E+04  d E =-.142068E+04  mag=    59.0000
   5 F= -.14207283E+04 E0= -.14207283E+04  d E =-.142073E+04  mag=    59.0000
   6 F= -.14207349E+04 E0= -.14207349E+04  d E =-.142073E+04  mag=    59.0000
   7 F= -.14206864E+04 E0= -.14206864E+04  d E =-.142069E+04  mag=    59.0000
   8 F= -.14206737E+04 E0= -.14206737E+04  d E =-.142067E+04  mag=    59.0000
   9 F= -.14206536E+04 E0= -.14206536E+04  d E =-.142065E+04  mag=    59.0000
  10 F= -.14207054E+04 E0= -.14207054E+04  d E =-.142071E+04  mag=    59.0000
  11 F= -.14207110E+04 E0= -.14207110E+04  d E =-.142071E+04  mag=    59.0000
  12 F= -.14207346E+04 E0= -.14207346E+04  d E =-.142073E+04  mag=    59.0000
  13 F= -.14206964E+04 E0= -.14206964E+04  d E =-.142070E+04  mag=    59.0000
   1 F= -.14207424E+04 E0= -.14207424E+04  d E =-.452666E-38  mag=    59.0000
   1 F= -.14207176E+04 E0= -.14207176E+04  d E =-.217287E-34  mag=    59.0000
   1 F= -.14207577E+04 E0= -.14207577E+04  d E =-.637430E-34  mag=    59.0000
   1 F= -.14207668E+04 E0= -.14207668E+04  d E =-.357070E-36  mag=    59.0000
   1 F= -.14207794E+04 E0= -.14207794E+04  d E =-.424088E-38  mag=    59.0000
   1 F= -.14207884E+04 E0= -.14207884E+04  d E =-.608922E-39  mag=    59.0000
   1 F= -.14207898E+04 E0= -.14207898E+04  d E =-.414732E-37  mag=    59.0000
   1 F= -.14207914E+04 E0= -.14207914E+04  d E =-.131071E-36  mag=    59.0000
   1 F= -.14208013E+04 E0= -.14208013E+04  d E =-.152739E-35  mag=    59.0000
   1 F= -.14208020E+04 E0= -.14208020E+04  d E =-.175199E-38  mag=    59.0000
   1 F= -.14208076E+04 E0= -.14208076E+04  d E =-.414039E-36  mag=    59.0000
   1 F= -.14208113E+04 E0= -.14208113E+04  d E =-.112326E-34  mag=    59.0000
   1 F= -.14208116E+04 E0= -.14208116E+04  d E =-.214260E-36  mag=    59.0000
   1 F= -.14208104E+04 E0= -.14208104E+04  d E =-.997159E-37  mag=    59.0000
   1 F= -.14208137E+04 E0= -.14208137E+04  d E =-.339936E-38  mag=    59.0000
   1 F= -.14208136E+04 E0= -.14208136E+04  d E =-.318237E-37  mag=    59.0000
   1 F= -.14208163E+04 E0= -.14208163E+04  d E =-.133669E-38  mag=    59.0000
   1 F= -.14208104E+04 E0= -.14208104E+04  d E =-.118792E-37  mag=    59.0000
   1 F= -.14208172E+04 E0= -.14208172E+04  d E =-.104460E-39  mag=    59.0000

       N       E                     dE             d eps       ncg     rms          rms(c)
DAV:   1    -0.142081713138E+04   -0.14208E+04   -0.46813E-03  1440   0.409E-01    0.329E-01
DAV:   2    -0.142081718495E+04   -0.53573E-04   -0.59053E-04  1245   0.172E-01    0.303E-01
DAV:   3    -0.142081722547E+04   -0.40523E-04   -0.41399E-04  1125   0.203E-01
   1 F= -.14208172E+04 E0= -.14208172E+04  d E =-.104460E-39  mag=    59.0000

  free  energy   TOTEN  =     -1420.81722547 eV
  energy  without entropy=    -1420.81722547  energy(sigma->0) =    -1420.81722547
```

At this charge every ion could keep its nominal one. It started from PET-OMAD's structure, slightly shaken. In 40 steps F fell by 6.24 eV, E0 ended at −1420.8172 eV, and the largest force ended at 0.192 eV/Å. The cell's moment is 59.00 μB, against 54.00 without the defect. The last 33 of those steps, a run of their own, and the second sampling of k took 295 min of wall time on 60 CPU cores.

Its atoms are Cl 1 to 72, Mn 73 to 77, Co 78 to 80, Sr 81 to 99 and Eu 100 to 108. These are the relaxed atoms nearest to the defect, and any others that moved far, with the moments that VASP found in their spheres.

| Atom | From the defect (Å) | Offset x, y, z (Å) | Moved (Å) | Moment (μB) |
|---|---|---|---|---|
| Sr86 (the defect's) | 0.00 | 0.00 0.00 0.00 | 0.66 | 0.00 |
| Cl6 | 2.79 | −0.14 −2.17 1.75 | 0.14 | 0.00 |
| Cl46 | 2.89 | −0.30 2.85 0.41 | 1.13 | 0.03 |
| Cl58 | 2.92 | −2.31 −1.62 −0.77 | 0.07 | −0.02 |
| Cl10 | 2.94 | 2.26 −1.74 −0.72 | 0.16 | −0.02 |
| Cl20 | 2.95 | 0.04 −0.28 −2.94 | 0.16 | 0.00 |
| Cl11 | 3.08 | 1.91 0.54 2.35 | 0.34 | 0.00 |
| Cl59 | 3.20 | −2.13 0.51 2.34 | 0.34 | 0.00 |
| Cl12 | 3.72 | −2.20 2.05 −2.20 | 0.23 | 0.01 |
| Cl36 | 3.74 | 2.13 2.28 −2.07 | 0.20 | 0.01 |
| Sr88 | 4.21 | −0.16 2.07 3.66 | 0.23 | 0.00 |
| Cl3 | 4.48 | 0.21 −3.95 −2.11 | 0.22 | 0.01 |
| Mn74 | 4.49 | 1.57 4.17 −0.52 | 0.69 | 4.63 |
| Mn77 | 4.53 | −4.48 −0.57 −0.32 | 0.09 | −4.62 |
| Mn73 | 4.55 | −2.89 3.50 −0.31 | 0.32 | 4.64 |
| Cl45 | 5.07 | 2.57 4.04 1.67 | 0.49 | 0.01 |
| Cl21 | 5.16 | −2.69 3.88 2.08 | 0.46 | 0.01 |
| Cl54 | 5.18 | −4.54 −1.76 1.76 | 0.30 | −0.02 |

VASP's levels round the last filled one were these, in eV.

```
 spin component 1
 k-point     1 :       0.2300   -0.2720    0.5000
  band No.  band energies     occupation
    494       3.4640      1.00000
    495       3.4653      1.00000
    496       3.4709      1.00000
    497       3.4815      1.00000
    498       3.4842      1.00000
    499       3.5102      1.00000
    500       4.0376      0.00000
    501       4.0480      0.00000
    502       4.1007      0.00000
    503       4.1105      0.00000
    504       4.1196      0.00000
    505       4.2809      0.00000
 spin component 2
 k-point     1 :       0.2300   -0.2720    0.5000
  band No.  band energies     occupation
    435       0.6308      1.00000
    436       0.6635      1.00000
    437       0.7244      1.00000
    438       0.8687      1.00000
    439       0.9356      1.00000
    440       0.9838      1.00000
    441       5.6387      0.00000
    442       5.8662      0.00000
    443       5.9492      0.00000
    444       5.9768      0.00000
    445       6.0434      0.00000
    446       6.0585      0.00000
```

The mean potential at the atoms differs from the perfect cell's so that −0.023 eV is added to each, and the perfect cell's highest filled level, 3.498 eV, is taken away. The shares are from VASP's projections on the atoms.

| Spin | Band | Level (eV) | Filling | Atoms spanned | Largest shares |
|---|---|---|---|---|---|
| up | 499 | −0.01 | 1.00 | 3.3 | Eu107 40%, Eu104 34%, Eu101 17% |
| up | 500 | 0.52 | 0.00 | 2.9 | Co80 46%, Co79 30%, Co78 20% |
| down | 440 | −2.54 | 1.00 | 9 | Mn75 21%, Cl30 15%, Cl6 14% |
| down | 441 | 2.12 | 0.00 | 8.5 | Mn76 27%, Mn73 13%, Mn74 12% |

E_defect − E_perfect = −1420.8172 − (−1416.0807) = −4.737 eV.

With the second sampling of k the same atoms gave this.

```
   1 F= -.14207598E+04 E0= -.14207598E+04  d E =-.584846E-23  mag=    59.0000
```

There the difference is −1420.7598 − (−1416.0106) = −4.749 eV. The error bar is √(0.013² + 0.006²), which is rounded to 0.02 eV.

Against the pure elements, with E_F = 0, E_f = −4.737 − (−14.833) + (−11.303) = −1.21 ± 0.02 eV. It becomes −1.21 − (−6.89) + (−5.69) = 0.00 eV when Cl-rich and −1.21 − (−3.92) + (−2.71) = 0.00 eV when Cl-poor. The first start shown for this charge has a formation energy lower by 0.217 eV, and that one counts.

##### Charge −1

VASP printed this energy after each step of the relaxation, in eV, and then these last iterations.

```
   1 F= -.14143317E+04 E0= -.14143317E+04  d E =-.268233E-12  mag=    50.0000
   1 F= -.14163285E+04 E0= -.14163285E+04  d E =-.141633E+04  mag=    50.0000
   2 F= -.14169348E+04 E0= -.14169348E+04  d E =-.141693E+04  mag=    50.0000
   3 F= -.14170445E+04 E0= -.14170445E+04  d E =-.141704E+04  mag=    50.0000
   4 F= -.14171194E+04 E0= -.14171194E+04  d E =-.141712E+04  mag=    50.0000
   5 F= -.14171747E+04 E0= -.14171747E+04  d E =-.141717E+04  mag=    50.0000
   6 F= -.14171994E+04 E0= -.14171994E+04  d E =-.141720E+04  mag=    50.0000
   7 F= -.14172252E+04 E0= -.14172252E+04  d E =-.141723E+04  mag=    50.0000
   8 F= -.14172330E+04 E0= -.14172330E+04  d E =-.141723E+04  mag=    50.0000
   9 F= -.14172299E+04 E0= -.14172299E+04  d E =-.141723E+04  mag=    50.0000
  10 F= -.14172207E+04 E0= -.14172207E+04  d E =-.141722E+04  mag=    50.0000
  11 F= -.14172536E+04 E0= -.14172536E+04  d E =-.141725E+04  mag=    50.0000
   1 F= -.14172706E+04 E0= -.14172706E+04  d E =-.122213E-39  mag=    50.0000
   1 F= -.14172702E+04 E0= -.14172702E+04  d E =-.242747E-18  mag=    50.0000
   1 F= -.14172787E+04 E0= -.14172787E+04  d E =-.141728E+04  mag=    50.0000
   2 F= -.14172721E+04 E0= -.14172721E+04  d E =-.141727E+04  mag=    50.0000
   3 F= -.14172629E+04 E0= -.14172629E+04  d E =-.141726E+04  mag=    50.0000
   4 F= -.14172553E+04 E0= -.14172553E+04  d E =-.141726E+04  mag=    50.0000
   5 F= -.14171207E+04 E0= -.14171207E+04  d E =-.141712E+04  mag=    50.0000
   6 F= -.14172511E+04 E0= -.14172511E+04  d E =-.141725E+04  mag=    50.0000
   1 F= -.14172700E+04 E0= -.14172700E+04  d E =-.755133E-46  mag=    50.0000

       N       E                     dE             d eps       ncg     rms          rms(c)
DAV:   1    -0.141726968624E+04   -0.14173E+04   -0.80463E-03  1416   0.345E-01    0.941E-01
DAV:   2    -0.141726995413E+04   -0.26789E-03   -0.23062E-03  1248   0.230E-01    0.105E+00
DAV:   3    -0.141727001003E+04   -0.55905E-04   -0.55528E-04  1112   0.184E-01
   1 F= -.14172700E+04 E0= -.14172700E+04  d E =-.755133E-46  mag=    50.0000

  free  energy   TOTEN  =     -1417.27001003 eV
  energy  without entropy=    -1417.27001003  energy(sigma->0) =    -1417.27001003
```

It has 1 electron more than the nominal charges would give. It started from the perfect crystal's positions, with the bonds round one or two ions bent to hold the extra charge, slightly shaken. In 21 steps F fell by 2.94 eV, E0 ended at −1417.2700 eV, and the largest force ended at 0.135 eV/Å. The cell's moment is 50.00 μB, against 54.00 without the defect. The last 8 of those steps, a run of their own, took 450 min of wall time on 16 CPU cores.

Its atoms are Cl 1 to 72, Mn 73 to 77, Co 78 to 80, Sr 81 to 99 and Eu 100 to 108. These are the relaxed atoms nearest to the defect, and any others that moved far, with the moments that VASP found in their spheres.

| Atom | From the defect (Å) | Offset x, y, z (Å) | Moved (Å) | Moment (μB) |
|---|---|---|---|---|
| Sr82 (the defect's) | 0.00 | 0.00 0.00 0.00 | 0.76 | 0.00 |
| Cl21 | 2.79 | 0.52 −0.55 2.69 | 0.69 | 0.00 |
| Cl12 | 2.84 | 0.43 −1.88 −2.08 | 0.14 | 0.00 |
| Cl3 | 2.91 | −1.81 0.83 −2.12 | 0.33 | 0.00 |
| Cl22 | 2.97 | −1.72 −2.31 0.69 | 0.23 | −0.01 |
| Cl10 | 3.07 | 0.43 2.98 −0.58 | 0.18 | −0.03 |
| Cl6 | 3.20 | −1.65 2.08 1.77 | 0.42 | −0.01 |
| Cl27 | 3.25 | 2.73 0.66 −1.63 | 0.25 | 0.01 |
| Cl46 | 3.49 | 2.51 −2.36 0.60 | 0.10 | 0.01 |
| Cl30 | 3.91 | 2.57 2.27 1.87 | 0.21 | −0.02 |
| Mn74 | 4.22 | 4.17 −0.69 −0.10 | 0.14 | 4.61 |
| Mn73 | 4.29 | −1.83 3.88 0.05 | 0.08 | −4.63 |
| Sr84 | 4.42 | 0.36 2.58 −3.57 | 0.23 | 0.00 |
| Sr86 | 4.57 | 0.42 2.12 4.02 | 0.13 | 0.00 |
| Eu101 | 11.33 | 0.50 2.61 −11.01 | 0.31 | 6.65 |

VASP's levels round the last filled one were these, in eV.

```
 spin component 1
 k-point     1 :       0.2300   -0.2720    0.5000
  band No.  band energies     occupation
    490       3.5374      1.00000
    491       3.5464      1.00000
    492       3.5525      1.00000
    493       3.5667      1.00000
    494       3.6197      1.00000
    495       3.6453      1.00000
    496       4.2248      0.00000
    497       4.3717      0.00000
    498       4.4486      0.00000
    499       4.4748      0.00000
    500       4.6529      0.00000
    501       4.8322      0.00000
 spin component 2
 k-point     1 :       0.2300   -0.2720    0.5000
  band No.  band energies     occupation
    440       0.8534      1.00000
    441       1.4658      1.00000
    442       2.1619      1.00000
    443       2.4057      1.00000
    444       2.5092      1.00000
    445       2.6391      1.00000
    446       5.4751      0.00000
    447       5.7344      0.00000
    448       5.7823      0.00000
    449       5.8639      0.00000
    450       5.9406      0.00000
    451       5.9676      0.00000
```

The mean potential at the atoms differs from the perfect cell's so that −0.056 eV is added to each, and the perfect cell's highest filled level, 3.498 eV, is taken away. The shares are from VASP's projections on the atoms.

| Spin | Band | Level (eV) | Filling | Atoms spanned | Largest shares |
|---|---|---|---|---|---|
| up | 495 | 0.09 | 1.00 | 1.3 | Co78 87%, Co79 3%, Eu100 3% |
| up | 496 | 0.67 | 0.00 | 2.1 | Co79 57%, Co80 38% |
| down | 445 | −0.92 | 1.00 | 1.2 | Co78 92%, Cl7 4% |
| down | 446 | 1.92 | 0.00 | 3.2 | Mn74 50%, Mn76 23%, Mn73 5% |

VASP's potentials at the atoms were these, in eV.

```
       1 -95.7693       2 -95.1433       3 -96.0141       4 -96.3552       5 -95.6946
       6 -95.9973       7 -95.2666       8 -95.4392       9 -95.5003      10 -96.7122
      11 -95.5250      12 -95.5197      13 -95.4753      14 -96.1097      15 -95.5720
      16 -95.7444      17 -95.8608      18 -95.6209      19 -95.6632      20 -96.1093
      21 -95.6680      22 -95.9881      23 -95.8671      24 -95.3021      25 -96.0220
      26 -95.1764      27 -96.6180      28 -96.3655      29 -95.7278      30 -95.8663
      31 -95.7567      32 -95.5493      33 -95.5230      34 -96.3784      35 -95.4827
      36 -96.1629      37 -95.5453      38 -96.1449      39 -95.6324      40 -95.7461
      41 -95.7319      42 -95.6726      43 -95.5649      44 -96.2825      45 -96.1080
      46 -96.5644      47 -96.1105      48 -95.3797      49 -95.9764      50 -95.2042
      51 -96.4160      52 -96.2445      53 -95.6967      54 -95.6383      55 -95.7388
      56 -95.5700      57 -95.5235      58 -96.3455      59 -95.4714      60 -96.1081
      61 -95.4727      62 -96.4458      63 -95.5963      64 -95.8091      65 -95.7858
      66 -95.6373      67 -95.6920      68 -96.1022      69 -96.0187      70 -96.4894
      71 -96.0738      72 -95.3934      73 -77.8535      74 -77.9820      75 -77.7075
      76 -77.9055      77 -77.5349      78 -87.3803      79 -91.9379      80 -91.9295
      81 -42.4324      82 -42.8708      83 -42.3126      84 -42.5888      85 -42.6305
      86 -42.3429      87 -42.2861      88 -42.2824      89 -42.2885      90 -42.6756
      91 -42.7916      92 -42.3467      93 -42.3410      94 -42.4818      95 -42.2970
      96 -42.5241      97 -42.8489      98 -42.3529      99 -42.3182     100 -43.1881
     101 -43.2459     102 -43.8228     103 -43.2020     104 -43.2066     105 -43.8949
     106 -43.2744     107 -43.2414     108 -43.9081
```

Co78, 7.4 Å away, lies 4.9 V from the far atoms' median, and its moment has gone from −2.77 to −2.00 μB, so it holds a carrier. So the alignment leaves out Co78, Cl1, Cl7, Cl14, Cl23 and Cl38.

The point-charge model gives +0.110 eV for the images. Beyond 4.87 Å the 83 remaining far atoms' potentials differ from the model's by −0.047 V, with a scatter of 0.181 V. So E_corr = 0.110 − (−1)(−0.047) = +0.063 eV.

E_defect − E_perfect = −1417.2700 − (−1416.0807) = −1.189 eV.

The error bar lacks the part for the sampling of k, which wasn't measured. The error bar is √(0.000² + 0.181² + 0.015²), which is rounded to 0.18 eV.

Against the pure elements, with E_F = 0, E_f = −1.189 + (0.063) − (−14.833) + (−11.303) + (−1)(3.497) = −1.09 ± 0.18 eV. It becomes −1.09 − (−6.89) + (−5.69) = 0.11 eV when Cl-rich and −1.09 − (−3.92) + (−2.71) = 0.11 eV when Cl-poor.

##### Its transition levels

Its lowest states cross where E_F = (−1.09 − (−1.42))/1 = 0.33 eV, from 0 to −1. This leaves out charge +1, for which no run reached a usable energy, and which could add a level or replace one.

#### The Sr-on-Co antisite, on site Co1

##### Charge 0

VASP printed this energy after each step of the relaxation, in eV, and then these last iterations.

```
   1 F= -.14243235E+04 E0= -.14243235E+04  d E =-.637440E-49  mag=    57.0001
   1 F= -.14246949E+04 E0= -.14246949E+04  d E =-.142469E+04  mag=    57.0000
   2 F= -.14246738E+04 E0= -.14246738E+04  d E =-.142467E+04  mag=    57.0000
   3 F= -.14247241E+04 E0= -.14247241E+04  d E =-.142472E+04  mag=    57.0000
   4 F= -.14247528E+04 E0= -.14247528E+04  d E =-.142475E+04  mag=    57.0000
   5 F= -.14247778E+04 E0= -.14247778E+04  d E =-.142478E+04  mag=    57.0000
   6 F= -.14248075E+04 E0= -.14248075E+04  d E =-.142481E+04  mag=    57.0000
   7 F= -.14248291E+04 E0= -.14248291E+04  d E =-.142483E+04  mag=    57.0000
   8 F= -.14248390E+04 E0= -.14248390E+04  d E =-.142484E+04  mag=    57.0000
   9 F= -.14248359E+04 E0= -.14248359E+04  d E =-.142484E+04  mag=    57.0000
  10 F= -.14248416E+04 E0= -.14248416E+04  d E =-.142484E+04  mag=    57.0000
  11 F= -.14248437E+04 E0= -.14248437E+04  d E =-.142484E+04  mag=    57.0000
  12 F= -.14248478E+04 E0= -.14248478E+04  d E =-.142485E+04  mag=    57.0000
  13 F= -.14248525E+04 E0= -.14248525E+04  d E =-.142485E+04  mag=    57.0000
  14 F= -.14248518E+04 E0= -.14248518E+04  d E =-.142485E+04  mag=    57.0000
  15 F= -.14248513E+04 E0= -.14248513E+04  d E =-.142485E+04  mag=    57.0000
  16 F= -.14248565E+04 E0= -.14248565E+04  d E =-.142486E+04  mag=    57.0000
  17 F= -.14248591E+04 E0= -.14248591E+04  d E =-.142486E+04  mag=    57.0000
  18 F= -.14248603E+04 E0= -.14248603E+04  d E =-.142486E+04  mag=    57.0000
  19 F= -.14248628E+04 E0= -.14248628E+04  d E =-.142486E+04  mag=    57.0000
  20 F= -.14248647E+04 E0= -.14248647E+04  d E =-.142486E+04  mag=    57.0000
  21 F= -.14248659E+04 E0= -.14248659E+04  d E =-.142487E+04  mag=    57.0000
  22 F= -.14248653E+04 E0= -.14248653E+04  d E =-.142487E+04  mag=    57.0000
  23 F= -.14248684E+04 E0= -.14248684E+04  d E =-.142487E+04  mag=    57.0000
  24 F= -.14248702E+04 E0= -.14248702E+04  d E =-.142487E+04  mag=    57.0000
   1 F= -.14248737E+04 E0= -.14248737E+04  d E =-.147256E-48  mag=    57.0000
   1 F= -.14248060E+04 E0= -.14248060E+04  d E =-.142772E-16  mag=    57.0000
   1 F= -.14248766E+04 E0= -.14248766E+04  d E =-.185007E-12  mag=    57.0000
   1 F= -.14248502E+04 E0= -.14248502E+04  d E =-.109482E-58  mag=    57.0000
   1 F= -.14248507E+04 E0= -.14248507E+04  d E =-.100504E-12  mag=    57.0000
   1 F= -.14248636E+04 E0= -.14248636E+04  d E =-.142486E+04  mag=    57.0000
   2 F= -.14248537E+04 E0= -.14248537E+04  d E =-.142485E+04  mag=    57.0000
   3 F= -.14248663E+04 E0= -.14248663E+04  d E =-.142487E+04  mag=    57.0000
   4 F= -.14248674E+04 E0= -.14248674E+04  d E =-.142487E+04  mag=    57.0000
   5 F= -.14248692E+04 E0= -.14248692E+04  d E =-.142487E+04  mag=    57.0000
   6 F= -.14248704E+04 E0= -.14248704E+04  d E =-.142487E+04  mag=    57.0000
   7 F= -.14248681E+04 E0= -.14248681E+04  d E =-.142487E+04  mag=    57.0000
   8 F= -.14248722E+04 E0= -.14248722E+04  d E =-.142487E+04  mag=    57.0000
   9 F= -.14248654E+04 E0= -.14248654E+04  d E =-.142487E+04  mag=    57.0000
  10 F= -.14248671E+04 E0= -.14248671E+04  d E =-.142487E+04  mag=    57.0000
  11 F= -.14248711E+04 E0= -.14248711E+04  d E =-.142487E+04  mag=    57.0000
  12 F= -.14248729E+04 E0= -.14248729E+04  d E =-.142487E+04  mag=    57.0000
   1 F= -.14248759E+04 E0= -.14248759E+04  d E =-.648267E-48  mag=    57.0000

       N       E                     dE             d eps       ncg     rms          rms(c)
...
DAV:   8    -0.142488403232E+04    0.39703E-02   -0.12342E-02  3024   0.418E-01    0.118E+00
DAV:   9    -0.142487996818E+04    0.40641E-02   -0.47870E-03  2424   0.416E-01    0.696E-01
DAV:  10    -0.142487675304E+04    0.32151E-02   -0.76168E-03  3120   0.389E-01    0.419E-01
DAV:  11    -0.142487557071E+04    0.11823E-02   -0.52129E-03  2872   0.296E-01    0.367E-01
DAV:  12    -0.142487587388E+04   -0.30317E-03   -0.41754E-03  2368   0.189E-01    0.511E-01
DAV:  13    -0.142487589012E+04   -0.16237E-04   -0.23602E-04  1240   0.138E-01
   1 F= -.14248759E+04 E0= -.14248759E+04  d E =-.648267E-48  mag=    57.0000

  free  energy   TOTEN  =     -1424.87589012 eV
  energy  without entropy=    -1424.87589012  energy(sigma->0) =    -1424.87589012
```

At this charge every ion could keep its nominal one. It started from PET-OMat's structure, slightly shaken. In 43 steps F fell by 0.55 eV, E0 ended at −1424.8759 eV, and the largest force ended at 0.137 eV/Å. The cell's moment is 57.00 μB, against 54.00 without the defect. The last 14 of those steps, a run of their own, and the second sampling of k took 328 min of wall time on 16 CPU cores.

Its atoms are Cl 1 to 72, Mn 73 to 78, Co 79 to 80, Sr 81 to 99 and Eu 100 to 108. These are the relaxed atoms nearest to the defect, and any others that moved far, with the moments that VASP found in their spheres.

| Atom | From the defect (Å) | Offset x, y, z (Å) | Moved (Å) | Moment (μB) |
|---|---|---|---|---|
| Sr84 (the defect's) | 0.00 | 0.00 0.00 0.00 | 0.61 | 0.00 |
| Cl1 | 2.85 | −0.02 2.82 −0.43 | 1.02 | −0.02 |
| Cl7 | 2.89 | 0.08 −2.58 −1.30 | 0.95 | −0.02 |
| Cl38 | 2.96 | 2.44 −1.44 0.87 | 0.27 | −0.04 |
| Cl14 | 2.97 | −2.41 −1.56 0.79 | 0.17 | −0.04 |
| Cl23 | 2.99 | −0.02 −0.31 2.97 | 0.21 | 0.00 |
| Cl2 | 3.01 | −1.87 0.48 −2.31 | 0.62 | −0.02 |
| Cl26 | 3.09 | 1.96 0.55 −2.33 | 0.51 | −0.02 |
| Cl39 | 3.77 | 2.17 2.04 2.31 | 0.26 | −0.01 |
| Cl15 | 3.81 | −2.19 2.16 2.25 | 0.37 | −0.01 |
| Eu101 | 4.33 | 0.01 2.37 −3.63 | 0.02 | 6.64 |
| Cl52 | 4.42 | −0.01 −3.75 2.35 | 0.15 | −0.02 |
| Co80 | 4.51 | −4.48 −0.45 0.27 | 0.09 | −2.77 |
| Co79 | 4.59 | 4.56 −0.45 0.26 | 0.10 | −2.77 |
| Eu105 | 4.78 | 2.30 4.17 0.46 | 0.35 | 6.64 |
| Eu102 | 4.84 | 2.11 −4.35 0.28 | 0.52 | 6.64 |
| Cl18 | 5.15 | −2.32 3.86 −2.51 | 0.33 | −0.03 |

VASP's levels round the last filled one were these, in eV.

```
 spin component 1
 k-point     1 :       0.2300   -0.2720    0.5000
  band No.  band energies     occupation
    495       3.4358      1.00000
    496       3.4418      1.00000
    497       3.4480      1.00000
    498       3.4606      1.00000
    499       3.4650      1.00000
    500       3.4762      1.00000
    501       4.0652      0.00000
    502       4.1018      0.00000
    503       4.2067      0.00000
    504       4.2981      0.00000
    505       4.4446      0.00000
    506       4.5912      0.00000
 spin component 2
 k-point     1 :       0.2300   -0.2720    0.5000
  band No.  band energies     occupation
    438       0.5894      1.00000
    439       0.6055      1.00000
    440       0.6242      1.00000
    441       0.7531      1.00000
    442       1.0172      1.00000
    443       1.0754      1.00000
    444       5.6386      0.00000
    445       5.9199      0.00000
    446       5.9866      0.00000
    447       6.0422      0.00000
    448       6.0509      0.00000
    449       6.1011      0.00000
```

The mean potential at the atoms differs from the perfect cell's so that −0.027 eV is added to each, and the perfect cell's highest filled level, 3.498 eV, is taken away. The shares are from VASP's projections on the atoms.

| Spin | Band | Level (eV) | Filling | Atoms spanned | Largest shares |
|---|---|---|---|---|---|
| up | 500 | −0.05 | 1.00 | 1.2 | Eu101 92%, Eu106 4% |
| up | 501 | 0.54 | 0.00 | 1.9 | Co80 65%, Co79 31% |
| down | 443 | −2.45 | 1.00 | 10.4 | Mn78 21%, Cl54 13%, Cl58 8% |
| down | 444 | 2.11 | 0.00 | 4.8 | Mn73 28%, Mn77 26%, Mn75 24% |

E_defect − E_perfect = −1424.8759 − (−1416.0807) = −8.795 eV.

With the second sampling of k the same atoms gave this.

```
   1 F= -.14248299E+04 E0= -.14248299E+04  d E =-.138961E-18  mag=    57.0000
```

There the difference is −1424.8299 − (−1416.0106) = −8.819 eV. The error bar is √(0.024² + 0.006²), which is rounded to 0.03 eV.

Against the pure elements, with E_F = 0, E_f = −8.795 − (−14.833) + (−10.714) = −4.68 ± 0.03 eV. It becomes −4.68 − (−6.89) + (−2.92) = −0.71 eV when Cl-rich and −4.68 − (−3.92) + (0.05) = −0.71 eV when Cl-poor.

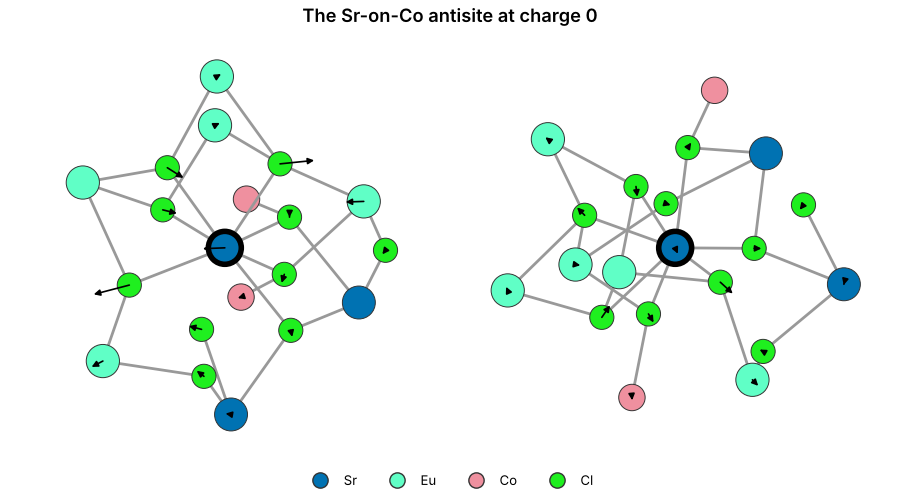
The relaxed atoms within 4.9 Å of the Sr-on-Co antisite at charge 0, in two views. The defect's own atom has a thick black ring. An arrow starts at an atom's new place and shows the move that brought it there, at true scale, where that is over 0.1 Å.

##### Charge −1

VASP printed this energy after each step of the relaxation, in eV, and then these last iterations.

```
   1 F= -.14187915E+04 E0= -.14187915E+04  d E =-.688539E-15  mag=    58.0000
   1 F= -.14199370E+04 E0= -.14199370E+04  d E =-.141994E+04  mag=    58.0016
   2 F= -.14205446E+04 E0= -.14205446E+04  d E =-.142054E+04  mag=    57.9984
   3 F= -.14208473E+04 E0= -.14208473E+04  d E =-.142085E+04  mag=    57.9991
   4 F= -.14209097E+04 E0= -.14209097E+04  d E =-.142091E+04  mag=    57.9995
   5 F= -.14209670E+04 E0= -.14209670E+04  d E =-.142097E+04  mag=    57.9994
   6 F= -.14209832E+04 E0= -.14209832E+04  d E =-.142098E+04  mag=    57.9996
   7 F= -.14210012E+04 E0= -.14210012E+04  d E =-.142100E+04  mag=    58.0001
   8 F= -.14210167E+04 E0= -.14210167E+04  d E =-.142102E+04  mag=    58.0003
   9 F= -.14210252E+04 E0= -.14210252E+04  d E =-.142103E+04  mag=    57.9998
  10 F= -.14210327E+04 E0= -.14210327E+04  d E =-.142103E+04  mag=    58.0000
  11 F= -.14210385E+04 E0= -.14210385E+04  d E =-.142104E+04  mag=    57.9998
  12 F= -.14210465E+04 E0= -.14210465E+04  d E =-.142105E+04  mag=    58.0001
  13 F= -.14210447E+04 E0= -.14210447E+04  d E =-.142104E+04  mag=    57.9999
  14 F= -.14210557E+04 E0= -.14210557E+04  d E =-.142106E+04  mag=    57.9998
  15 F= -.14210581E+04 E0= -.14210581E+04  d E =-.142106E+04  mag=    57.9998
  16 F= -.14210600E+04 E0= -.14210600E+04  d E =-.142106E+04  mag=    57.9997
  17 F= -.14210648E+04 E0= -.14210648E+04  d E =-.142106E+04  mag=    58.0000
  18 F= -.14210698E+04 E0= -.14210698E+04  d E =-.142107E+04  mag=    58.0000
  19 F= -.14210740E+04 E0= -.14210740E+04  d E =-.142107E+04  mag=    58.0002
  20 F= -.14210774E+04 E0= -.14210774E+04  d E =-.142108E+04  mag=    58.0002
  21 F= -.14210802E+04 E0= -.14210802E+04  d E =-.142108E+04  mag=    58.0002
  22 F= -.14210766E+04 E0= -.14210766E+04  d E =-.142108E+04  mag=    57.9998
  23 F= -.14210817E+04 E0= -.14210817E+04  d E =-.142108E+04  mag=    57.9999
  24 F= -.14210818E+04 E0= -.14210818E+04  d E =-.142108E+04  mag=    58.0002
  25 F= -.14210859E+04 E0= -.14210859E+04  d E =-.142109E+04  mag=    58.0001
   1 F= -.14210873E+04 E0= -.14210873E+04  d E =-.117588E-26  mag=    58.0000
   1 F= -.14210758E+04 E0= -.14210758E+04  d E =-.567411E-13  mag=    57.9990
   1 F= -.14210765E+04 E0= -.14210765E+04  d E =-.733453E-65  mag=    57.9974
   1 F= -.14210861E+04 E0= -.14210861E+04  d E =-.501732E-65  mag=    58.0000
   1 F= -.14209144E+04 E0= -.14209144E+04  d E =-.736553E-62  mag=    57.9991
   1 F= -.14210872E+04 E0= -.14210872E+04  d E =-.116377E-59  mag=    58.0000

       N       E                     dE             d eps       ncg     rms          rms(c)
...
DAV:  21    -0.142108811967E+04    0.18355E-02   -0.70014E-03  3008   0.323E-01    0.871E-01
DAV:  22    -0.142108825836E+04   -0.13869E-03   -0.80888E-03  3096   0.216E-01    0.768E-01
DAV:  23    -0.142108793569E+04    0.32267E-03   -0.41256E-04  1336   0.155E-01    0.754E-01
DAV:  24    -0.142108751282E+04    0.42287E-03   -0.71634E-04  1472   0.186E-01    0.612E-01
DAV:  25    -0.142108718134E+04    0.33148E-03   -0.14079E-03  1840   0.187E-01    0.485E-01
DAV:  26    -0.142108717505E+04    0.62852E-05   -0.15690E-03  2048   0.171E-01
   1 F= -.14210872E+04 E0= -.14210872E+04  d E =-.116377E-59  mag=    58.0000

  free  energy   TOTEN  =     -1421.08717505 eV
  energy  without entropy=    -1421.08717505  energy(sigma->0) =    -1421.08717505
```

It has 1 electron more than the nominal charges would give. It started from the perfect crystal's positions, with the bonds round one or two ions bent to hold the extra charge, slightly shaken. In 32 steps F fell by 2.30 eV, E0 ended at −1421.0872 eV, and the largest force ended at 0.050 eV/Å. The cell's moment is 58.00 μB, against 54.00 without the defect. The relaxation took 450 min of wall time on 16 CPU cores.

Its atoms are Cl 1 to 72, Mn 73 to 78, Co 79 to 80, Sr 81 to 99 and Eu 100 to 108. These are the relaxed atoms nearest to the defect, and any others that moved far, with the moments that VASP found in their spheres.

| Atom | From the defect (Å) | Offset x, y, z (Å) | Moved (Å) | Moment (μB) |
|---|---|---|---|---|
| Sr84 (the defect's) | 0.00 | 0.00 0.00 0.00 | 0.61 | 0.00 |
| Cl1 | 2.86 | 0.05 2.83 −0.42 | 1.03 | −0.02 |
| Cl7 | 2.87 | 0.18 −2.47 −1.46 | 0.80 | −0.02 |
| Cl14 | 2.93 | −2.26 −1.69 0.80 | 0.15 | −0.02 |
| Cl23 | 3.00 | 0.08 −0.33 2.98 | 0.22 | 0.00 |
| Cl38 | 3.01 | 2.50 −1.45 0.83 | 0.24 | −0.03 |
| Cl2 | 3.04 | −1.81 0.57 −2.37 | 0.53 | −0.02 |
| Cl26 | 3.18 | 2.04 0.60 −2.37 | 0.47 | −0.02 |
| Cl15 | 3.73 | −2.10 2.13 2.24 | 0.35 | −0.01 |
| Cl39 | 3.81 | 2.24 2.07 2.29 | 0.28 | −0.01 |
| Eu101 | 4.38 | 0.11 2.42 −3.64 | 0.07 | 6.65 |
| Co80 | 4.46 | −4.42 −0.47 0.37 | 0.10 | −2.01 |
| Cl52 | 4.47 | 0.10 −3.78 2.38 | 0.15 | −0.01 |
| Co79 | 4.67 | 4.65 −0.46 0.24 | 0.10 | −2.71 |
| Eu102 | 4.86 | −2.39 4.23 0.25 | 0.52 | 6.65 |
| Eu105 | 4.87 | 2.37 4.24 0.45 | 0.41 | 6.65 |
| Cl49 | 4.92 | −4.43 2.10 −0.36 | 0.33 | −0.03 |
| Cl18 | 5.17 | −2.17 3.94 −2.55 | 0.31 | −0.03 |

VASP's levels round the last filled one were these, in eV.

```
 spin component 1
 k-point     1 :       0.2300   -0.2720    0.5000
  band No.  band energies     occupation
    496       3.4936      1.00000
    497       3.5027      1.00000
    498       3.5160      1.00000
    499       3.5265      1.00000
    500       3.5540      1.00000
    501       3.6821      1.00000
    502       4.2774      0.00000
    503       4.6455      0.00000
    504       5.0140      0.00000
    505       5.7516      0.00000
    506       5.9710      0.00000
    507       6.0116      0.00000
 spin component 2
 k-point     1 :       0.2300   -0.2720    0.5000
  band No.  band energies     occupation
    438       0.9971      1.00000
    439       1.3709      1.00000
    440       2.1412      1.00000
    441       2.3451      1.00000
    442       2.4062      1.00000
    443       2.4717      1.00000
    444       5.5997      0.00000
    445       5.8763      0.00000
    446       5.9277      0.00000
    447       5.9848      0.00000
    448       5.9938      0.00000
    449       6.0622      0.00000
```

The mean potential at the atoms differs from the perfect cell's so that −0.062 eV is added to each, and the perfect cell's highest filled level, 3.498 eV, is taken away. The shares are from VASP's projections on the atoms.

| Spin | Band | Level (eV) | Filling | Atoms spanned | Largest shares |
|---|---|---|---|---|---|
| up | 501 | 0.12 | 1.00 | 1.3 | Co80 88%, Co79 8% |
| up | 502 | 0.72 | 0.00 | 1.3 | Co79 87%, Co80 7% |
| down | 443 | −1.09 | 1.00 | 1.1 | Co80 93%, Cl55 4% |
| down | 444 | 2.04 | 0.00 | 4.6 | Mn75 31%, Mn77 26%, Mn73 23% |

VASP's potentials at the atoms were these, in eV.

```
       1 -95.9159       2 -95.5976       3 -96.2386       4 -95.9336       5 -95.7285
       6 -95.6101       7 -95.5614       8 -95.6254       9 -95.5728      10 -96.2394
      11 -95.4649      12 -95.9495      13 -95.5995      14 -95.8474      15 -95.5125
      16 -95.8073      17 -95.8473      18 -95.6299      19 -95.7064      20 -96.2178
      21 -95.9311      22 -96.2935      23 -95.9274      24 -95.4050      25 -95.9128
      26 -95.6285      27 -96.2814      28 -96.2695      29 -95.7484      30 -95.6761
      31 -95.8020      32 -95.5955      33 -95.5930      34 -96.2727      35 -95.4578
      36 -95.9779      37 -95.6185      38 -96.2709      39 -95.5939      40 -95.8431
      41 -95.8862      42 -95.7057      43 -95.7093      44 -96.1841      45 -95.9739
      46 -96.3226      47 -95.9276      48 -95.5179      49 -95.6830      50 -95.2159
      51 -96.2364      52 -96.2158      53 -95.7731      54 -95.6561      55 -95.2484
      56 -95.6212      57 -95.5265      58 -96.2101      59 -95.4459      60 -95.9545
      61 -95.6031      62 -96.3067      63 -95.4708      64 -95.8931      65 -95.8843
      66 -95.6539      67 -95.7739      68 -96.1222      69 -95.9740      70 -96.3117
      71 -95.8332      72 -95.3497      73 -77.7702      74 -77.4920      75 -77.8393
      76 -77.5044      77 -77.7949      78 -77.4770      79 -91.6824      80 -87.4875
      81 -42.4332      82 -42.3933      83 -42.5185      84 -42.5999      85 -42.6409
      86 -42.3048      87 -42.3669      88 -42.4315      89 -42.3953      90 -42.5750
      91 -42.6978      92 -42.3248      93 -42.4293      94 -42.4411      95 -42.4694
      96 -42.5753      97 -42.7062      98 -42.3331      99 -42.3886     100 -43.3584
     101 -43.2790     102 -43.7338     103 -43.4298     104 -43.3659     105 -43.8345
     106 -43.1986     107 -43.4318     108 -43.7575
```

Co80, 4.5 Å away, lies 4.7 V from the far atoms' median, and its moment has gone from −2.77 to −2.01 μB, so it holds a carrier. So the alignment leaves out Cl49, Cl55, Cl62 and Cl71.

The point-charge model gives +0.110 eV for the images. Beyond 4.87 Å the 85 remaining far atoms' potentials differ from the model's by −0.023 V, with a scatter of 0.103 V. So E_corr = 0.110 − (−1)(−0.023) = +0.087 eV.

E_defect − E_perfect = −1421.0872 − (−1416.0807) = −5.006 eV.

The error bar lacks the part for the sampling of k, which wasn't measured. The error bar is √(0.000² + 0.103² + 0.006²), which is rounded to 0.11 eV.

Against the pure elements, with E_F = 0, E_f = −5.006 + (0.087) − (−14.833) + (−10.714) + (−1)(3.497) = −4.30 ± 0.11 eV. It becomes −4.30 − (−6.89) + (−2.92) = −0.33 eV when Cl-rich and −4.30 − (−3.92) + (0.05) = −0.33 eV when Cl-poor.

##### Its transition levels

Its lowest states cross where E_F = (−4.30 − (−4.68))/1 = 0.38 eV, from 0 to −1. This leaves out charge +1, for which no run reached a usable energy, and which could add a level or replace one.

#### The Eu vacancy, on site Eu3

##### Charge −2

VASP printed this energy after each step of the relaxation, in eV, and then these last iterations.

```
   1 F= -.13649653E+04 E0= -.13649653E+04  d E =-.425350E-69  mag=    47.0004
   1 F= -.13661643E+04 E0= -.13661643E+04  d E =-.172702E-45  mag=    47.0000
   1 F= -.13663191E+04 E0= -.13663191E+04  d E =-.163970E-65  mag=    47.0000
   1 F= -.13663565E+04 E0= -.13663565E+04  d E =-.409200E-13  mag=    47.0000

       N       E                     dE             d eps       ncg     rms          rms(c)
DAV:   1    -0.136635633264E+04   -0.13664E+04   -0.47957E-03  1424   0.266E-01    0.368E-01
DAV:   2    -0.136635644591E+04   -0.11327E-03   -0.11392E-03  1200   0.379E-01    0.394E-01
DAV:   3    -0.136635650784E+04   -0.61936E-04   -0.63318E-04  1192   0.126E-01
   1 F= -.13663565E+04 E0= -.13663565E+04  d E =-.409200E-13  mag=    47.0000

  free  energy   TOTEN  =     -1366.35650784 eV
  energy  without entropy=    -1366.35650784  energy(sigma->0) =    -1366.35650784
```

At this charge every ion could keep its nominal one. It started from the perfect crystal's positions, slightly shaken. In 4 steps F fell by 1.39 eV, E0 ended at −1366.3565 eV, and the largest force ended at 0.123 eV/Å. The cell's moment is 47.00 μB, against 54.00 without the defect. The relaxation took 450 min of wall time on 16 CPU cores.

Its atoms are Cl 1 to 72, Mn 73 to 78, Co 79 to 81, Sr 82 to 99 and Eu 100 to 107. These are the relaxed atoms nearest to the defect, and any others that moved far, with the moments that VASP found in their spheres.

| Atom | From the defect (Å) | Offset x, y, z (Å) | Moved (Å) | Moment (μB) |
|---|---|---|---|---|
| Cl15 | 2.55 | −0.02 −1.66 1.94 | 0.26 | 0.00 |
| Cl18 | 2.71 | 0.01 0.20 −2.70 | 0.09 | −0.03 |
| Cl1 | 3.26 | 2.40 −2.07 −0.75 | 0.19 | −0.05 |
| Cl49 | 3.28 | −2.41 −2.10 −0.73 | 0.21 | −0.05 |
| Cl52 | 3.32 | −2.43 1.06 2.00 | 0.31 | −0.01 |
| Cl4 | 3.35 | 2.46 1.07 2.01 | 0.33 | −0.01 |
| Cl38 | 3.41 | 0.03 3.40 0.20 | 0.20 | −0.06 |
| Sr91 | 4.16 | 0.02 2.75 3.13 | 0.20 | 0.00 |
| Eu104 | 4.33 | 4.33 0.01 0.02 | 0.19 | 6.65 |
| Eu107 | 4.33 | −4.33 0.02 0.03 | 0.18 | 6.65 |
| Cl7 | 4.39 | −2.28 3.05 −2.19 | 0.06 | −0.06 |
| Cl2 | 4.44 | −0.01 −3.13 −3.16 | 0.09 | −0.03 |
| Cl31 | 4.46 | 2.31 3.11 −2.20 | 0.06 | −0.06 |
| Sr84 | 4.52 | 2.19 −1.47 3.67 | 0.19 | 0.00 |

VASP's levels round the last filled one were these, in eV.

```
 spin component 1
 k-point     1 :       0.2300   -0.2720    0.5000
  band No.  band energies     occupation
    482       3.3517      1.00000
    483       3.3577      1.00000
    484       3.3658      1.00000
    485       3.3723      1.00000
    486       3.3793      1.00000
    487       3.3987      1.00000
    488       4.0639      0.00000
    489       4.1274      0.00000
    490       4.1424      0.00000
    491       4.1871      0.00000
    492       4.2819      0.00000
    493       4.4124      0.00000
 spin component 2
 k-point     1 :       0.2300   -0.2720    0.5000
  band No.  band energies     occupation
    435       0.6308      1.00000
    436       0.6535      1.00000
    437       0.7075      1.00000
    438       0.7802      1.00000
    439       0.8593      1.00000
    440       0.9595      1.00000
    441       5.4336      0.00000
    442       5.6872      0.00000
    443       5.7579      0.00000
    444       5.8110      0.00000
    445       5.8175      0.00000
    446       5.8893      0.00000
```

The mean potential at the atoms differs from the perfect cell's so that +0.103 eV is added to each, and the perfect cell's highest filled level, 3.498 eV, is taken away. The shares are from VASP's projections on the atoms.

| Spin | Band | Level (eV) | Filling | Atoms spanned | Largest shares |
|---|---|---|---|---|---|
| up | 487 | 0.00 | 1.00 | 3.2 | Eu106 44%, Eu101 27%, Eu102 22% |
| up | 488 | 0.67 | 0.00 | 2 | Co80 67%, Co81 22%, Co79 8% |
| down | 440 | −2.44 | 1.00 | 4.4 | Cl15 44%, Mn74 12%, Cl20 10% |
| down | 441 | 2.04 | 0.00 | 4.9 | Mn77 29%, Mn73 25%, Mn75 23% |

VASP's potentials at the atoms were these, in eV.

```
       1 -95.8320       2 -95.3532       3 -96.4336       4 -96.0610       5 -95.8660
       6 -95.8327       7 -95.9158       8 -95.5416       9 -95.7646      10 -96.4106
      11 -95.6342      12 -96.1315      13 -95.7017      14 -96.4557      15 -94.7084
      16 -95.9595      17 -95.9851      18 -94.9570      19 -95.8571      20 -96.3208
      21 -96.1107      22 -96.5041      23 -96.1709      24 -95.5166      25 -96.1190
      26 -95.2635      27 -96.3255      28 -96.2505      29 -95.8694      30 -95.8104
      31 -95.9542      32 -95.6170      33 -95.7458      34 -96.4027      35 -95.6346
      36 -96.1101      37 -95.6834      38 -96.2540      39 -95.6897      40 -95.9216
      41 -95.9610      42 -95.8295      43 -95.8346      44 -96.2823      45 -96.0912
      46 -96.4944      47 -96.1961      48 -95.4884      49 -95.8204      50 -95.3339
      51 -96.4442      52 -96.0529      53 -95.8846      54 -95.8163      55 -95.9823
      56 -95.6346      57 -95.7840      58 -96.3999      59 -95.6309      60 -96.1804
      61 -95.7110      62 -96.5067      63 -95.7149      64 -95.9658      65 -96.0044
      66 -95.8393      67 -95.8572      68 -96.2835      69 -96.1230      70 -96.5193
      71 -96.2051      72 -95.4854      73 -77.9749      74 -77.6558      75 -77.9321
      76 -77.6489      77 -78.0002      78 -77.6517      79 -92.0746      80 -92.2279
      81 -92.1270      82 -42.5891      83 -42.5049      84 -42.5548      85 -42.8698
      86 -42.4570      87 -42.5398      88 -42.5756      89 -42.5273      90 -42.7142
      91 -43.0011      92 -42.4568      93 -42.5494      94 -42.5812      95 -42.5058
      96 -42.5706      97 -42.8495      98 -42.4625      99 -42.5233     100 -43.4657
     101 -43.3861     102 -43.3696     103 -43.4426     104 -43.9657     105 -43.4946
     106 -43.3736     107 -43.9859
```

The point-charge model gives +0.438 eV for the images. Beyond 4.87 Å the 88 far atoms' potentials differ from the model's by +0.060 V, with a scatter of 0.080 V. So E_corr = 0.438 − (−2)(0.060) = +0.558 eV.

E_defect − E_perfect = −1366.3565 − (−1416.0807) = 49.724 eV.

The error bar lacks the part for the sampling of k, which wasn't measured. The error bar is √(0.000² + 0.161² + 1.391²), which is rounded to 1.40 eV.

Against the pure elements, with E_F = 0, E_f = 49.724 + (0.558) + (−38.648) + (−2)(3.497) = 4.64 ± 1.40 eV. It becomes 4.64 + (−6.78) = −2.14 eV when Cl-rich and 4.64 + (−3.81) = 0.83 eV when Cl-poor.

##### Charge −2, another start, from Eu1

VASP printed this energy after each step of the relaxation, in eV, and then these last iterations.

```
   1 F= -.13635751E+04 E0= -.13635710E+04  d E =-.810065E-02  mag=    47.0000
   1 F= -.13643319E+04 E0= -.13643290E+04  d E =-.136433E+04  mag=    47.0000
   2 F= -.13641989E+04 E0= -.13641972E+04  d E =-.136420E+04  mag=    47.0000
   3 F= -.13644308E+04 E0= -.13644291E+04  d E =-.136443E+04  mag=    47.0000
   4 F= -.13643207E+04 E0= -.13643207E+04  d E =-.136432E+04  mag=    47.0000
   5 F= -.13644870E+04 E0= -.13644868E+04  d E =-.136449E+04  mag=    47.0000
   6 F= -.13645201E+04 E0= -.13645201E+04  d E =-.136452E+04  mag=    47.0000
   7 F= -.13644344E+04 E0= -.13644344E+04  d E =-.136443E+04  mag=    47.0000
   8 F= -.13645573E+04 E0= -.13645573E+04  d E =-.136456E+04  mag=    47.0000
   1 F= -.13645754E+04 E0= -.13645754E+04  d E =-.215900E-13  mag=    47.0000

       N       E                     dE             d eps       ncg     rms          rms(c)
DAV:   1    -0.136457514961E+04   -0.13646E+04   -0.96246E-03  1530   0.349E-01    0.134E+00
DAV:   2    -0.136457538618E+04   -0.23657E-03   -0.15141E-03  1350   0.247E-01    0.138E+00
DAV:   3    -0.136457543773E+04   -0.51550E-04   -0.50426E-04  1155   0.164E-01
   1 F= -.13645754E+04 E0= -.13645754E+04  d E =-.215900E-13  mag=    47.0000

  free  energy   TOTEN  =     -1364.57543773 eV
  energy  without entropy=    -1364.57543773  energy(sigma->0) =    -1364.57543773
```

At this charge every ion could keep its nominal one. It started from the perfect crystal's positions, slightly shaken. In 10 steps F fell by 1.00 eV, E0 ended at −1364.5754 eV, and the largest force ended at 0.549 eV/Å. The relaxation hadn't ended, with about 0.08 eV still to gain, so the energy is an upper bound. The cell's moment is 47.00 μB, against 54.00 without the defect. The relaxation and the second sampling of k took 382 min of wall time on 60 CPU cores.

Its atoms are Cl 1 to 72, Mn 73 to 78, Co 79 to 81, Sr 82 to 99 and Eu 100 to 107. These are the relaxed atoms nearest to the defect, and any others that moved far, with the moments that VASP found in their spheres.

| Atom | From the defect (Å) | Offset x, y, z (Å) | Moved (Å) | Moment (μB) |
|---|---|---|---|---|
| Cl2 | 2.80 | −0.02 2.63 0.95 | 0.11 | −0.03 |
| Cl57 | 2.86 | −2.19 −1.66 −0.79 | 0.07 | −0.03 |
| Cl9 | 2.92 | 2.23 −1.72 −0.79 | 0.08 | −0.02 |
| Cl16 | 3.11 | 0.00 −0.47 −3.08 | 0.13 | 0.00 |
| Cl7 | 3.15 | 2.29 0.07 2.15 | 0.12 | −0.07 |
| Cl55 | 3.18 | −2.30 0.03 2.19 | 0.18 | −0.07 |
| Cl66 | 3.29 | 0.01 −2.85 1.65 | 0.25 | −0.04 |
| Cl8 | 3.50 | 2.40 1.86 −1.74 | 0.21 | −0.01 |
| Cl56 | 3.53 | −2.41 1.89 −1.75 | 0.22 | −0.01 |
| Sr83 | 4.29 | −0.02 2.25 −3.65 | 0.16 | 0.00 |
| Eu105 | 4.38 | −4.38 −0.06 −0.03 | 0.14 | 6.63 |
| Eu102 | 4.40 | 4.40 −0.05 −0.02 | 0.12 | 6.64 |
| Cl72 | 4.46 | −0.05 −3.93 −2.12 | 0.09 | −0.01 |
| Cl14 | 4.56 | 0.01 0.28 4.55 | 0.07 | −0.06 |

VASP's levels round the last filled one were these, in eV.

```
 spin component 1
 k-point     1 :       0.2300   -0.2720    0.5000
  band No.  band energies     occupation
    482       3.6826      1.00000
    483       3.6988      1.00000
    484       3.7217      1.00000
    485       3.7232      1.00000
    486       3.7390      1.00000
    487       3.7740      1.00000
    488       3.9873      0.00000
    489       4.0414      0.00000
    490       4.1176      0.00000
    491       4.1698      0.00000
    492       4.2252      0.00000
    493       4.3193      0.00000
 spin component 2
 k-point     1 :       0.2300   -0.2720    0.5000
  band No.  band energies     occupation
    435       0.9286      1.00000
    436       1.0386      1.00000
    437       1.0807      1.00000
    438       1.1527      1.00000
    439       1.1997      1.00000
    440       1.4096      1.00000
    441       5.1704      0.00000
    442       5.4571      0.00000
    443       5.5210      0.00000
    444       5.5718      0.00000
    445       5.5826      0.00000
    446       5.6622      0.00000
```

The mean potential at the atoms differs from the perfect cell's so that +0.106 eV is added to each, and the perfect cell's highest filled level, 3.498 eV, is taken away. The shares are from VASP's projections on the atoms.

| Spin | Band | Level (eV) | Filling | Atoms spanned | Largest shares |
|---|---|---|---|---|---|
| up | 482 | 0.29 | 1.00 | 1.1 | Eu106 97% |
| up | 483 | 0.31 | 1.00 | 1 | Eu106 98% |
| up | 484 | 0.33 | 1.00 | 1 | Eu106 98% |
| up | 485 | 0.33 | 1.00 | 1 | Eu106 98% |
| up | 486 | 0.35 | 1.00 | 1.1 | Eu106 97% |
| up | 487 | 0.38 | 1.00 | 1.1 | Eu106 97% |
| up | 488 | 0.59 | 0.00 | 1.3 | Co80 87%, Co79 3%, Cl31 3% |
| down | 440 | −1.98 | 1.00 | 1.7 | Cl2 77%, Cl18 9%, Cl7 3% |
| down | 441 | 1.78 | 0.00 | 5.1 | Mn73 27%, Mn75 25%, Mn77 24% |

VASP's potentials at the atoms were these, in eV.

```
       1 -96.3196       2 -94.2260       3 -96.7844       4 -96.7004       5 -95.7368
       6 -95.9439       7 -95.4238       8 -95.1558       9 -94.7101      10 -96.6226
      11 -95.6534      12 -96.4548      13 -95.4627      14 -96.5643      15 -96.0010
      16 -95.0380      17 -95.7725      18 -95.5472      19 -95.6412      20 -96.5429
      21 -96.2082      22 -96.7098      23 -96.4821      24 -95.3892      25 -96.2828
      26 -95.1224      27 -96.7623      28 -96.7153      29 -95.7419      30 -95.9155
      31 -95.8454      32 -95.3504      33 -95.4416      34 -96.6645      35 -95.6480
      36 -96.4388      37 -95.5568      38 -96.6775      39 -95.9781      40 -95.6839
      41 -95.7710      42 -95.6201      43 -95.7302      44 -96.5542      45 -96.1879
      46 -96.7187      47 -96.4587      48 -95.3333      49 -96.2475      50 -95.0858
      51 -96.7688      52 -96.7785      53 -95.7101      54 -95.8822      55 -95.4006
      56 -95.1245      57 -94.7182      58 -96.6676      59 -95.6384      60 -96.4507
      61 -95.4625      62 -96.6667      63 -96.0114      64 -95.6666      65 -95.7675
      66 -94.9185      67 -95.7429      68 -96.5711      69 -96.1641      70 -96.6862
      71 -96.4891      72 -95.2677      73 -78.1938      74 -77.8827      75 -78.1836
      76 -77.8598      77 -78.1695      78 -77.8677      79 -92.1647      80 -92.2995
      81 -92.1332      82 -42.5178      83 -42.2160      84 -42.9842      85 -43.2113
      86 -42.4072      87 -42.1360      88 -42.5096      89 -42.1967      90 -42.9793
      91 -43.1847      92 -42.4077      93 -42.3323      94 -42.5161      95 -42.1710
      96 -43.0103      97 -43.2005      98 -42.4099      99 -42.0979     100 -43.1477
     101 -44.2292     102 -43.2262     103 -43.1671     104 -44.2444     105 -43.1888
     106 -42.9905     107 -44.0428
```

The point-charge model gives +0.438 eV for the images. Beyond 4.87 Å the 87 far atoms' potentials differ from the model's by +0.098 V, with a scatter of 0.061 V. So E_corr = 0.438 − (−2)(0.098) = +0.634 eV.

E_defect − E_perfect = −1364.5754 − (−1416.0807) = 51.505 eV.

With the second sampling of k the same atoms gave this.

```
   1 F= -.13645257E+04 E0= -.13645257E+04  d E =-.251728E-12  mag=    47.0000
```

There the difference is −1364.5258 − (−1416.0106) = 51.485 eV. The error bar is √(0.020² + 0.122² + 0.078²), which is rounded to 0.15 eV.

Against the pure elements, with E_F = 0, E_f = 51.505 + (0.634) + (−38.648) + (−2)(3.497) = 6.50 ± 0.15 eV. It becomes 6.50 + (−6.78) = −0.29 eV when Cl-rich and 6.50 + (−3.81) = 2.69 eV when Cl-poor. The first start shown for this charge has a formation energy lower by 1.856 eV, and that one counts.

#### The Eu interstitial, from void 2

##### Charge +1

VASP printed this energy after each step of the relaxation, in eV, and then these last iterations.

```
   1 F= -.14599881E+04 E0= -.14599881E+04  d E =-.292017E-14  mag=    62.0000
   1 F= -.14607726E+04 E0= -.14607726E+04  d E =-.459204E-13  mag=    62.0000
   1 F= -.14610746E+04 E0= -.14610746E+04  d E =-.190284E-25  mag=    62.0000
   1 F= -.14611390E+04 E0= -.14611390E+04  d E =-.546207E-33  mag=    62.0000
   1 F= -.14612353E+04 E0= -.14612353E+04  d E =-.452026E-47  mag=    62.0000

       N       E                     dE             d eps       ncg     rms          rms(c)
DAV:   1    -0.146123516422E+04   -0.14612E+04   -0.18511E-03  1344   0.297E-01    0.181E-01
DAV:   2    -0.146123522779E+04   -0.63568E-04   -0.66746E-04  1256   0.209E-01    0.164E-01
DAV:   3    -0.146123527301E+04   -0.45224E-04   -0.46479E-04  1240   0.182E-01
   1 F= -.14612353E+04 E0= -.14612353E+04  d E =-.452026E-47  mag=    62.0000

  free  energy   TOTEN  =     -1461.23527301 eV
  energy  without entropy=    -1461.23527301  energy(sigma->0) =    -1461.23527301
```

It has 1 electron more than the nominal charges would give. It started from PET-OMat's structure, with the bonds round one or two ions bent to hold the extra charge, slightly shaken. In 5 steps F fell by 1.25 eV, E0 ended at −1461.2353 eV, and the largest force ended at 0.160 eV/Å. The cell's moment is 62.00 μB, against 54.00 without the defect. The relaxation took 450 min of wall time on 16 CPU cores.

Its atoms are Cl 1 to 72, Mn 73 to 78, Co 79 to 81, Sr 82 to 99 and Eu 100 to 109. These are the relaxed atoms nearest to the defect, and any others that moved far, with the moments that VASP found in their spheres.

| Atom | From the defect (Å) | Offset x, y, z (Å) | Moved (Å) | Moment (μB) |
|---|---|---|---|---|
| Eu109 (the defect's) | 0.00 | 0.00 0.00 0.00 |  | 6.64 |
| Cl1 | 2.74 | 0.06 2.64 −0.70 | 1.34 | −0.04 |
| Cl23 | 3.00 | −0.04 −0.90 2.86 | 0.16 | −0.01 |
| Co79 | 3.01 | −0.12 −2.97 0.45 | 2.02 | −1.96 |
| Cl7 | 3.01 | −0.07 −2.49 −1.70 | 0.35 | −0.04 |
| Cl2 | 3.02 | −1.95 0.27 −2.29 | 0.58 | −0.03 |
| Cl26 | 3.07 | 1.92 0.25 −2.38 | 0.47 | −0.03 |
| Cl38 | 3.11 | 2.19 −2.07 0.74 | 0.08 | −0.04 |
| Cl14 | 3.27 | −2.37 −2.13 0.76 | 0.16 | −0.04 |
| Cl39 | 3.30 | 2.01 1.57 2.10 | 0.42 | −0.01 |
| Cl15 | 3.34 | −2.10 1.49 2.12 | 0.39 | −0.02 |
| Eu101 | 4.26 | −0.04 2.01 −3.76 | 0.10 | 6.64 |
| Eu102 | 4.29 | −2.32 3.60 0.30 | 0.26 | 6.65 |
| Eu105 | 4.51 | 2.34 3.84 0.37 | 0.47 | 6.64 |
| Cl42 | 5.10 | 2.52 3.73 −2.40 | 0.33 | −0.03 |

These pairs are much closer than any of their kind in the perfect crystal: Co–Eu at 3.01 Å, Co–Eu at 3.10 Å and Co–Eu at 3.30 Å.

VASP's levels round the last filled one were these, in eV.

```
 spin component 1
 k-point     1 :       0.2300   -0.2720    0.5000
  band No.  band energies     occupation
    505       3.5464      1.00000
    506       3.5538      1.00000
    507       3.5562      1.00000
    508       3.5605      1.00000
    509       3.5644      1.00000
    510       3.5787      1.00000
    511       3.9948      0.00000
    512       4.0140      0.00000
    513       4.1023      0.00000
    514       4.1580      0.00000
    515       4.2066      0.00000
    516       4.5039      0.00000
 spin component 2
 k-point     1 :       0.2300   -0.2720    0.5000
  band No.  band energies     occupation
    443       0.8610      1.00000
    444       0.8770      1.00000
    445       1.0181      1.00000
    446       1.0624      1.00000
    447       1.1216      1.00000
    448       1.3518      1.00000
    449       5.5555      0.00000
    450       5.7564      0.00000
    451       5.9652      0.00000
    452       6.0090      0.00000
    453       6.0489      0.00000
    454       6.0682      0.00000
```

The mean potential at the atoms differs from the perfect cell's so that −0.101 eV is added to each, and the perfect cell's highest filled level, 3.498 eV, is taken away. The shares are from VASP's projections on the atoms.

| Spin | Band | Level (eV) | Filling | Atoms spanned | Largest shares |
|---|---|---|---|---|---|
| up | 510 | −0.02 | 1.00 | 1.3 | Eu101 87%, Eu104 7%, Eu106 3% |
| up | 511 | 0.40 | 0.00 | 1.9 | Co81 68%, Co80 27% |
| up | 512 | 0.41 | 0.00 | 1.8 | Co80 71%, Co81 23% |
| down | 448 | −2.25 | 1.00 | 2.3 | Co79 64%, Cl7 9%, Cl14 8% |
| down | 449 | 1.96 | 0.00 | 13.1 | Mn75 13%, Co79 13%, Mn73 13% |

VASP's potentials at the atoms were these, in eV.

```
       1 -96.3093       2 -95.4959       3 -96.3371       4 -96.0527       5 -95.4191
       6 -95.3746       7 -96.2205       8 -95.4850       9 -95.3534      10 -96.1457
      11 -95.1289      12 -95.9123      13 -95.3033      14 -96.5827      15 -95.9298
      16 -95.5538      17 -95.5661      18 -95.4989      19 -95.3913      20 -96.2198
      21 -95.7112      22 -96.1520      23 -96.0672      24 -95.1869      25 -96.2171
      26 -95.5007      27 -96.3220      28 -96.4289      29 -95.4525      30 -95.3732
      31 -95.9581      32 -95.4009      33 -95.4724      34 -96.0708      35 -95.1421
      36 -96.0127      37 -95.3340      38 -96.6592      39 -95.8071      40 -95.6245
      41 -95.5609      42 -95.4765      43 -95.3710      44 -96.1095      45 -95.7125
      46 -96.1417      47 -96.2736      48 -95.2601      49 -96.2849      50 -95.1387
      51 -96.2831      52 -97.0331      53 -95.4625      54 -95.3886      55 -95.9195
      56 -95.4744      57 -95.3147      58 -96.1096      59 -95.1557      60 -95.9819
      61 -95.3054      62 -96.8064      63 -95.6690      64 -95.6812      65 -95.5844
      66 -95.5638      67 -95.4151      68 -96.0397      69 -95.7273      70 -96.1446
      71 -96.3179      72 -95.1992      73 -77.7013      74 -77.3671      75 -77.7474
      76 -77.3347      77 -77.7096      78 -77.3183      79 -89.2318      80 -92.2939
      81 -92.2617      82 -42.1282      83 -42.1094      84 -42.5919      85 -42.7184
      86 -41.9663      87 -42.0744      88 -42.1084      89 -42.1428      90 -42.7019
      91 -42.7290      92 -41.9803      93 -42.1747      94 -42.1094      95 -42.1588
      96 -42.7893      97 -42.8690      98 -42.0070      99 -42.0918     100 -43.2978
     101 -43.1527     102 -43.8824     103 -43.3026     104 -43.1769     105 -43.9197
     106 -43.2420     107 -43.2939     108 -43.9795     109 -43.9914
```

Co79, 3.0 Å away, lies 3.3 V from the far atoms' median, and its moment has gone from −2.77 to −1.96 μB, so it holds a carrier. So the alignment leaves out Cl52.

The point-charge model gives +0.110 eV for the images. Beyond 4.87 Å the 89 remaining far atoms' potentials differ from the model's by −0.053 V, with a scatter of 0.086 V. So E_corr = 0.110 − (+1)(−0.053) = +0.162 eV.

E_defect − E_perfect = −1461.2353 − (−1416.0807) = −45.155 eV.

The error bar lacks the part for the sampling of k, which wasn't measured. The error bar is √(0.000² + 0.086² + 0.463²), which is rounded to 0.47 eV.

Against the pure elements, with E_F = 0, E_f = −45.155 + (0.162) − (−38.648) + (+1)(3.497) = −2.85 ± 0.47 eV. It becomes −2.85 − (−6.78) = 3.94 eV when Cl-rich and −2.85 − (−3.81) = 0.96 eV when Cl-poor.

##### Charge 0

VASP printed this energy after each step of the relaxation, in eV, and then these last iterations.

```
   1 F= -.14565091E+04 E0= -.14565091E+04  d E =-.348888E-16  mag=    63.0000
   1 F= -.14571750E+04 E0= -.14571750E+04  d E =-.145717E+04  mag=    63.0000
   2 F= -.14572197E+04 E0= -.14572197E+04  d E =-.145722E+04  mag=    63.0000
   3 F= -.14573189E+04 E0= -.14573189E+04  d E =-.145732E+04  mag=    63.0000
   4 F= -.14574021E+04 E0= -.14574021E+04  d E =-.145740E+04  mag=    63.0000
   5 F= -.14574504E+04 E0= -.14574504E+04  d E =-.145745E+04  mag=    63.0000
   6 F= -.14574669E+04 E0= -.14574669E+04  d E =-.145747E+04  mag=    63.0000
   7 F= -.14574938E+04 E0= -.14574938E+04  d E =-.145749E+04  mag=    63.0000
   8 F= -.14573780E+04 E0= -.14573780E+04  d E =-.145738E+04  mag=    63.0000
   9 F= -.14575401E+04 E0= -.14575401E+04  d E =-.145754E+04  mag=    63.0000
  10 F= -.14574595E+04 E0= -.14574595E+04  d E =-.145746E+04  mag=    63.0000
  11 F= -.14575611E+04 E0= -.14575611E+04  d E =-.145756E+04  mag=    63.0000
  12 F= -.14575566E+04 E0= -.14575566E+04  d E =-.145756E+04  mag=    63.0000
  13 F= -.14575920E+04 E0= -.14575920E+04  d E =-.145759E+04  mag=    63.0000
  14 F= -.14575914E+04 E0= -.14575914E+04  d E =-.145759E+04  mag=    63.0000
  15 F= -.14576032E+04 E0= -.14576032E+04  d E =-.145760E+04  mag=    63.0000
  16 F= -.14574100E+04 E0= -.14574100E+04  d E =-.145741E+04  mag=    63.0000
  17 F= -.14576006E+04 E0= -.14576006E+04  d E =-.145760E+04  mag=    63.0000
  18 F= -.14575696E+04 E0= -.14575696E+04  d E =-.145757E+04  mag=    63.0000
   1 F= -.14576217E+04 E0= -.14576217E+04  d E =-.383847E-19  mag=    63.0000
   1 F= -.14575556E+04 E0= -.14575556E+04  d E =-.596136E-11  mag=    62.9974
   1 F= -.14576274E+04 E0= -.14576274E+04  d E =-.145763E+04  mag=    62.9998
   2 F= -.14576543E+04 E0= -.14576543E+04  d E =-.145765E+04  mag=    62.9998
   3 F= -.14576685E+04 E0= -.14576685E+04  d E =-.145767E+04  mag=    63.0001
   4 F= -.14576857E+04 E0= -.14576857E+04  d E =-.145769E+04  mag=    62.9998
   5 F= -.14576865E+04 E0= -.14576865E+04  d E =-.145769E+04  mag=    62.9999
   6 F= -.14576863E+04 E0= -.14576863E+04  d E =-.145769E+04  mag=    62.9999
   7 F= -.14576896E+04 E0= -.14576896E+04  d E =-.145769E+04  mag=    63.0000
   8 F= -.14576935E+04 E0= -.14576935E+04  d E =-.145769E+04  mag=    63.0000
   9 F= -.14576976E+04 E0= -.14576976E+04  d E =-.145770E+04  mag=    63.0000
  10 F= -.14577000E+04 E0= -.14577000E+04  d E =-.145770E+04  mag=    62.9999
  11 F= -.14577035E+04 E0= -.14577035E+04  d E =-.145770E+04  mag=    62.9997
  12 F= -.14576122E+04 E0= -.14576122E+04  d E =-.145761E+04  mag=    62.9999
  13 F= -.14577054E+04 E0= -.14577054E+04  d E =-.145771E+04  mag=    63.0000
  14 F= -.14577093E+04 E0= -.14577093E+04  d E =-.145771E+04  mag=    63.0001
  15 F= -.14577127E+04 E0= -.14577127E+04  d E =-.145771E+04  mag=    63.0001
  16 F= -.14577147E+04 E0= -.14577147E+04  d E =-.145771E+04  mag=    63.0000
  17 F= -.14577155E+04 E0= -.14577155E+04  d E =-.145772E+04  mag=    63.0001
  18 F= -.14577090E+04 E0= -.14577090E+04  d E =-.145771E+04  mag=    62.9999
  19 F= -.14577158E+04 E0= -.14577158E+04  d E =-.145772E+04  mag=    63.0001
  20 F= -.14577138E+04 E0= -.14577138E+04  d E =-.145771E+04  mag=    62.9999
  21 F= -.14577174E+04 E0= -.14577174E+04  d E =-.145772E+04  mag=    63.0000
   1 F= -.14577203E+04 E0= -.14577203E+04  d E =-.128733E-29  mag=    63.0000
   1 F= -.14576864E+04 E0= -.14576864E+04  d E =-.430177E-44  mag=    63.0008
   1 F= -.14577172E+04 E0= -.14577172E+04  d E =-.344875E-46  mag=    63.0000

       N       E                     dE             d eps       ncg     rms          rms(c)
DAV:   1    -0.145771706389E+04   -0.14577E+04   -0.37609E-03  1545   0.240E-01    0.201E-01
DAV:   2    -0.145771715571E+04   -0.91820E-04   -0.93349E-04  1365   0.232E-01    0.221E-01
DAV:   3    -0.145771720367E+04   -0.47964E-04   -0.49436E-04  1365   0.148E-01
   1 F= -.14577172E+04 E0= -.14577172E+04  d E =-.344875E-46  mag=    63.0000

  free  energy   TOTEN  =     -1457.71720367 eV
  energy  without entropy=    -1457.71720367  energy(sigma->0) =    -1457.71720367
```

It has 2 electrons more than the nominal charges would give. It started from PET-OMat's structure, with the bonds round one or two ions bent to hold the extra charge, slightly shaken. In 45 steps F fell by 1.21 eV, E0 ended at −1457.7172 eV, and the largest force ended at 0.045 eV/Å. The cell's moment is 63.00 μB, against 54.00 without the defect. The last 25 of those steps, a run of their own, and the second sampling of k took 292 min of wall time on 60 CPU cores.

Its atoms are Cl 1 to 72, Mn 73 to 78, Co 79 to 81, Sr 82 to 99 and Eu 100 to 109. These are the relaxed atoms nearest to the defect, and any others that moved far, with the moments that VASP found in their spheres.

| Atom | From the defect (Å) | Offset x, y, z (Å) | Moved (Å) | Moment (μB) |
|---|---|---|---|---|
| Eu109 (the defect's) | 0.00 | 0.00 0.00 0.00 |  | 6.65 |
| Cl1 | 2.77 | −0.03 2.68 −0.68 | 1.46 | −0.04 |
| Co79 | 2.95 | −0.13 −2.85 0.77 | 1.86 | −1.94 |
| Cl7 | 2.97 | −0.07 −2.56 −1.51 | 0.39 | −0.04 |
| Cl2 | 3.00 | −1.94 0.26 −2.27 | 0.58 | −0.03 |
| Cl26 | 3.04 | 1.89 0.27 −2.37 | 0.43 | −0.03 |
| Cl23 | 3.05 | −0.09 −1.17 2.81 | 0.28 | −0.02 |
| Cl39 | 3.14 | 1.90 1.37 2.09 | 0.51 | −0.01 |
| Cl15 | 3.16 | −2.03 1.32 2.02 | 0.58 | −0.02 |
| Cl38 | 3.28 | 2.29 −2.21 0.78 | 0.16 | −0.04 |
| Cl14 | 3.71 | −2.47 −2.64 0.84 | 0.56 | −0.02 |
| Eu101 | 4.23 | −0.08 2.03 −3.71 | 0.19 | 6.64 |
| Eu102 | 4.32 | −2.53 3.50 0.26 | 0.35 | 6.65 |
| Eu105 | 4.39 | 2.30 3.71 0.45 | 0.42 | 6.64 |
| Cl42 | 5.03 | 2.51 3.68 −2.34 | 0.36 | −0.03 |

These pairs are much closer than any of their kind in the perfect crystal: Co–Eu at 2.95 Å, Co–Eu at 3.15 Å and Co–Eu at 3.51 Å.

VASP's levels round the last filled one were these, in eV.

```
 spin component 1
 k-point     1 :       0.2300   -0.2720    0.5000
  band No.  band energies     occupation
    506       3.6125      1.00000
    507       3.6200      1.00000
    508       3.6312      1.00000
    509       3.6427      1.00000
    510       3.6569      1.00000
    511       3.6855      1.00000
    512       4.2807      0.00000
    513       4.3920      0.00000
    514       4.5957      0.00000
    515       5.6138      0.00000
    516       5.7210      0.00000
    517       5.9555      0.00000
 spin component 2
 k-point     1 :       0.2300   -0.2720    0.5000
  band No.  band energies     occupation
    443       1.4482      1.00000
    444       1.6724      1.00000
    445       2.1484      1.00000
    446       2.4446      1.00000
    447       2.4878      1.00000
    448       2.6232      1.00000
    449       5.5779      0.00000
    450       5.8507      0.00000
    451       5.9206      0.00000
    452       5.9621      0.00000
    453       5.9954      0.00000
    454       6.0261      0.00000
```

The mean potential at the atoms differs from the perfect cell's so that −0.138 eV is added to each, and the perfect cell's highest filled level, 3.498 eV, is taken away. The shares are from VASP's projections on the atoms.

| Spin | Band | Level (eV) | Filling | Atoms spanned | Largest shares |
|---|---|---|---|---|---|
| up | 511 | 0.05 | 1.00 | 1.4 | Eu106 83%, Co81 10%, Eu100 3% |
| up | 512 | 0.65 | 0.00 | 1.2 | Co80 92% |
| down | 448 | −1.01 | 1.00 | 1.2 | Co81 93%, Cl55 4% |
| down | 449 | 1.94 | 0.00 | 5.5 | Mn75 29%, Mn73 25%, Mn77 19% |

E_defect − E_perfect = −1457.7172 − (−1416.0807) = −41.636 eV.

With the second sampling of k the same atoms gave this.

```
   1 F= -.14576632E+04 E0= -.14576632E+04  d E =-.456745E-12  mag=    63.0000
```

There the difference is −1457.6632 − (−1416.0106) = −41.653 eV. The error bar is √(0.016² + 0.004²), which is rounded to 0.02 eV.

Against the pure elements, with E_F = 0, E_f = −41.636 − (−38.648) = −2.99 ± 0.02 eV. It becomes −2.99 − (−6.78) = 3.80 eV when Cl-rich and −2.99 − (−3.81) = 0.82 eV when Cl-poor.

##### Charge 0, another start, from void 7

VASP printed this energy after each step of the relaxation, in eV, and then these last iterations.

```
   1 F= -.14459903E+04 E0= -.14459864E+04  d E =-.769425E-02  mag=    63.0000
   1 F= -.14498861E+04 E0= -.14498807E+04  d E =-.108420E-01  mag=    63.0000
   1 F= -.14498863E+04 E0= -.14498810E+04  d E =-.105413E-01  mag=    63.0000
   1 F= -.14522758E+04 E0= -.14522748E+04  d E =-.145228E+04  mag=    63.0000
   2 F= -.14537552E+04 E0= -.14537552E+04  d E =-.145376E+04  mag=    63.0000
   3 F= -.14547383E+04 E0= -.14547383E+04  d E =-.145474E+04  mag=    63.0000
   4 F= -.14549932E+04 E0= -.14549894E+04  d E =-.145499E+04  mag=    63.0000
   5 F= -.14551484E+04 E0= -.14551454E+04  d E =-.145515E+04  mag=    63.0000
   6 F= -.14552113E+04 E0= -.14552081E+04  d E =-.145521E+04  mag=    63.0000
   7 F= -.14552881E+04 E0= -.14552842E+04  d E =-.145529E+04  mag=    63.0000
   8 F= -.14549142E+04 E0= -.14549087E+04  d E =-.145491E+04  mag=    63.0000
   9 F= -.14553298E+04 E0= -.14553247E+04  d E =-.145533E+04  mag=    63.0000
  10 F= -.14553324E+04 E0= -.14553269E+04  d E =-.145533E+04  mag=    63.0000
  11 F= -.14554806E+04 E0= -.14554758E+04  d E =-.145548E+04  mag=    63.0000
  12 F= -.14556789E+04 E0= -.14556777E+04  d E =-.145568E+04  mag=    63.0000
  13 F= -.14556596E+04 E0= -.14556596E+04  d E =-.145566E+04  mag=    63.0000
  14 F= -.14559072E+04 E0= -.14559072E+04  d E =-.145591E+04  mag=    63.0000
  15 F= -.14559451E+04 E0= -.14559451E+04  d E =-.145595E+04  mag=    63.0000
  16 F= -.14560090E+04 E0= -.14560090E+04  d E =-.145601E+04  mag=    63.0000
  17 F= -.14559326E+04 E0= -.14559326E+04  d E =-.145593E+04  mag=    63.0000
  18 F= -.14558695E+04 E0= -.14558695E+04  d E =-.145587E+04  mag=    63.0000
  19 F= -.14559800E+04 E0= -.14559800E+04  d E =-.145598E+04  mag=    63.0000
  20 F= -.14560116E+04 E0= -.14560116E+04  d E =-.145601E+04  mag=    63.0000
  21 F= -.14560920E+04 E0= -.14560920E+04  d E =-.145609E+04  mag=    63.0000
  22 F= -.14560791E+04 E0= -.14560791E+04  d E =-.145608E+04  mag=    63.0000
  23 F= -.14561065E+04 E0= -.14561065E+04  d E =-.145611E+04  mag=    63.0000
  24 F= -.14561639E+04 E0= -.14561639E+04  d E =-.145616E+04  mag=    63.0000
   1 F= -.14561761E+04 E0= -.14561761E+04  d E =-.611365E-46  mag=    63.0000

       N       E                     dE             d eps       ncg     rms          rms(c)
DAV:   1    -0.145617592072E+04   -0.14562E+04   -0.61612E-03  1740   0.470E-01    0.315E-01
DAV:   2    -0.145617602063E+04   -0.99916E-04   -0.11032E-03  1365   0.211E-01    0.303E-01
DAV:   3    -0.145617608754E+04   -0.66901E-04   -0.73665E-04  1320   0.273E-01
   1 F= -.14561761E+04 E0= -.14561761E+04  d E =-.611365E-46  mag=    63.0000

  free  energy   TOTEN  =     -1456.17608754 eV
  energy  without entropy=    -1456.17608754  energy(sigma->0) =    -1456.17608754
```

It started from PET-OMAD's structure, with the bonds round one or two ions bent to hold the extra charge, slightly shaken. In 28 steps F fell by 10.19 eV, E0 ended at −1456.1761 eV, and the largest force ended at 0.457 eV/Å. The relaxation hadn't ended, with about 0.08 eV still to gain, so the energy is an upper bound. The cell's moment is 63.00 μB, against 54.00 without the defect. The last 26 of those steps, a run of their own, and the second sampling of k took 320 min of wall time on 60 CPU cores.

Its atoms are Cl 1 to 72, Mn 73 to 78, Co 79 to 81, Sr 82 to 99 and Eu 100 to 109. These are the relaxed atoms nearest to the defect, and any others that moved far, with the moments that VASP found in their spheres.

| Atom | From the defect (Å) | Offset x, y, z (Å) | Moved (Å) | Moment (μB) |
|---|---|---|---|---|
| Eu109 (the defect's) | 0.00 | 0.00 0.00 0.00 |  | 6.64 |
| Cl11 | 2.78 | 0.75 −0.06 2.68 | 0.33 | −0.01 |
| Cl36 | 2.79 | 0.54 1.36 −2.38 | 0.37 | 0.01 |
| Cl46 | 2.81 | −1.61 2.26 0.40 | 1.21 | 0.02 |
| Cl10 | 2.87 | 1.05 −2.53 −0.87 | 0.35 | −0.04 |
| Cl6 | 2.94 | −1.52 −2.05 1.45 | 0.67 | −0.02 |
| Cl70 | 2.99 | 2.88 0.78 0.12 | 0.32 | −0.01 |
| Cl20 | 3.11 | −1.48 −1.26 −2.43 | 0.67 | −0.03 |
| Mn74 | 3.44 | −1.51 −3.01 −0.73 | 1.76 | −4.59 |
| Mn75 | 3.64 | 0.39 3.51 −0.87 | 0.85 | 4.63 |
| Mn76 | 3.68 | 3.32 −1.48 −0.54 | 0.35 | −4.60 |
| Cl45 | 3.84 | 1.36 3.35 1.31 | 0.72 | 0.02 |
| Sr88 | 4.38 | −1.52 1.27 3.91 | 0.54 | 0.00 |
| Cl30 | 4.38 | 3.09 −2.68 1.58 | 0.07 | −0.02 |
| Cl59 | 4.40 | −3.63 0.08 2.48 | 0.36 | 0.00 |
| Cl12 | 4.47 | −3.48 1.23 −2.52 | 0.42 | 0.01 |
| Mn73 | 4.73 | −3.99 2.48 −0.55 | 0.71 | 4.61 |
| Cl51 | 5.10 | 2.62 3.76 −2.24 | 0.69 | 0.03 |
| Cl58 | 5.19 | −3.93 −3.22 −1.07 | 1.04 | −0.02 |
| Cl21 | 5.22 | 0.08 −5.00 1.49 | 0.82 | 0.01 |
| Cl3 | 5.36 | −0.97 −4.80 −2.19 | 0.50 | 0.00 |
| Cl34 | 6.07 | 5.46 −2.50 −0.89 | 0.32 | −0.02 |
| Cl54 | 6.50 | −5.79 −2.45 1.63 | 0.34 | −0.02 |
| Co79 | 9.22 | −3.70 3.24 −7.80 | 0.04 | −1.99 |

These pairs are much closer than any of their kind in the perfect crystal: Mn–Eu at 3.44 Å, Mn–Eu at 3.64 Å and Mn–Eu at 3.68 Å.

VASP's levels round the last filled one were these, in eV.

```
 spin component 1
 k-point     1 :       0.2300   -0.2720    0.5000
  band No.  band energies     occupation
    506       3.9585      1.00000
    507       3.9689      1.00000
    508       3.9739      1.00000
    509       3.9895      1.00000
    510       4.0241      1.00000
    511       4.0516      1.00000
    512       4.6273      0.00000
    513       4.9349      0.00000
    514       5.0423      0.00000
    515       5.3130      0.00000
    516       5.3947      0.00000
    517       5.5199      0.00000
 spin component 2
 k-point     1 :       0.2300   -0.2720    0.5000
  band No.  band energies     occupation
    443       2.7071      1.00000
    444       2.8090      1.00000
    445       2.8606      1.00000
    446       2.8869      1.00000
    447       2.9360      1.00000
    448       3.0178      1.00000
    449       5.4817      0.00000
    450       5.5942      0.00000
    451       5.6280      0.00000
    452       5.7597      0.00000
    453       5.8068      0.00000
    454       5.8395      0.00000
```

The mean potential at the atoms differs from the perfect cell's so that −0.149 eV is added to each, and the perfect cell's highest filled level, 3.498 eV, is taken away. The shares are from VASP's projections on the atoms.

| Spin | Band | Level (eV) | Filling | Atoms spanned | Largest shares |
|---|---|---|---|---|---|
| up | 506 | 0.31 | 1.00 | 2.4 | Eu103 58%, Eu100 26%, Eu106 9% |
| up | 507 | 0.32 | 1.00 | 2.2 | Eu103 60%, Eu100 31%, Co80 3% |
| up | 508 | 0.33 | 1.00 | 3.7 | Eu103 39%, Eu100 25%, Co80 22% |
| up | 509 | 0.34 | 1.00 | 2.3 | Eu100 61%, Eu103 23%, Co79 6% |
| up | 510 | 0.38 | 1.00 | 2.7 | Eu103 57%, Eu100 14%, Co80 10% |
| up | 511 | 0.41 | 1.00 | 2.5 | Co79 60%, Co80 18%, Eu100 8% |
| up | 512 | 0.98 | 0.00 | 1.3 | Co81 86%, Co79 5%, Co80 4% |
| down | 448 | −0.63 | 1.00 | 1.9 | Co80 68%, Co79 22%, Cl31 4% |
| down | 449 | 1.84 | 0.00 | 5.1 | Mn77 37%, Mn75 22%, Mn78 8% |

The orbital that holds the electron, or part of it, spans 2.5 atoms and lies near the conduction band's edge, so the electron has gone to the band. Another start for this charge left no carrier in a band, and that one counts as the defect's own state. Its cell's energy is 1.54 eV lower than this.

##### Its transition levels

Of these states, that at 0 is lowest for every Fermi level in the gap. This leaves out charges +2 and −1, for which no run reached a usable energy, and which could add a level.

#### The Eu-on-Sr antisite, on site Sr6

##### Charge 0

VASP printed this energy after each step of the relaxation, in eV, and then these last iterations.

```
   1 F= -.14397017E+04 E0= -.14397017E+04  d E =-.186710E-33  mag=    61.0000
   1 F= -.14397336E+04 E0= -.14397336E+04  d E =-.143973E+04  mag=    61.0000
   2 F= -.14396487E+04 E0= -.14396487E+04  d E =-.143965E+04  mag=    61.0000
   3 F= -.14397358E+04 E0= -.14397358E+04  d E =-.143974E+04  mag=    61.0000
   4 F= -.14397038E+04 E0= -.14397038E+04  d E =-.143970E+04  mag=    61.0000
   5 F= -.14397373E+04 E0= -.14397373E+04  d E =-.143974E+04  mag=    61.0000
   6 F= -.14397234E+04 E0= -.14397234E+04  d E =-.143972E+04  mag=    61.0000
   7 F= -.14397406E+04 E0= -.14397406E+04  d E =-.143974E+04  mag=    61.0000
   8 F= -.14396789E+04 E0= -.14396789E+04  d E =-.143968E+04  mag=    61.0000
   9 F= -.14397457E+04 E0= -.14397457E+04  d E =-.143975E+04  mag=    61.0000
  10 F= -.14396851E+04 E0= -.14396851E+04  d E =-.143969E+04  mag=    61.0000
   1 F= -.14396979E+04 E0= -.14396979E+04  d E =-.739968E-12  mag=    61.0000
   1 F= -.14397548E+04 E0= -.14397548E+04  d E =-.964532E-15  mag=    61.0000

       N       E                     dE             d eps       ncg     rms          rms(c)
DAV:   1    -0.143975469045E+04   -0.14398E+04   -0.27609E-03  1392   0.272E-01    0.252E-01
DAV:   2    -0.143975474370E+04   -0.53253E-04   -0.56859E-04  1212   0.229E-01    0.219E-01
DAV:   3    -0.143975478634E+04   -0.42634E-04   -0.42659E-04  1188   0.165E-01
   1 F= -.14397548E+04 E0= -.14397548E+04  d E =-.964532E-15  mag=    61.0000

  free  energy   TOTEN  =     -1439.75478634 eV
  energy  without entropy=    -1439.75478634  energy(sigma->0) =    -1439.75478634
```

At this charge every ion could keep its nominal one. It started from PET-OMat's structure, slightly shaken. In 13 steps F fell by 0.05 eV, E0 ended at −1439.7548 eV, and the largest force ended at 0.180 eV/Å. The cell's moment is 61.00 μB, against 54.00 without the defect. The relaxation took 450 min of wall time on 16 CPU cores.

Its atoms are Cl 1 to 72, Mn 73 to 78, Co 79 to 81, Sr 82 to 98 and Eu 99 to 108. These are the relaxed atoms nearest to the defect, and any others that moved far, with the moments that VASP found in their spheres.

| Atom | From the defect (Å) | Offset x, y, z (Å) | Moved (Å) | Moment (μB) |
|---|---|---|---|---|
| Eu102 (the defect's) | 0.00 | 0.00 0.00 0.00 | 0.06 | 6.64 |
| Cl65 | 2.83 | −0.04 −2.70 −0.86 | 0.03 | −0.01 |
| Cl40 | 2.83 | 2.22 1.58 0.78 | 0.03 | −0.02 |
| Cl16 | 2.86 | −2.27 1.57 0.77 | 0.05 | −0.02 |
| Cl9 | 2.92 | −0.03 0.37 2.90 | 0.04 | −0.04 |
| Cl13 | 3.00 | −0.04 2.44 −1.74 | 0.04 | −0.01 |
| Cl5 | 3.14 | 2.21 −0.40 −2.19 | 0.03 | −0.01 |
| Cl53 | 3.19 | −2.28 −0.40 −2.20 | 0.03 | −0.01 |
| Cl24 | 3.39 | 2.22 −1.94 1.69 | 0.03 | −0.01 |
| Cl72 | 3.45 | −2.29 −1.94 1.69 | 0.04 | −0.01 |
| Sr97 | 4.36 | −0.03 −2.12 −3.81 | 0.03 | 0.00 |
| Cl8 | 4.37 | −0.05 3.82 2.12 | 0.03 | −0.01 |
| Sr92 | 4.47 | 4.47 −0.01 −0.01 | 0.04 | 0.00 |
| Eu107 | 4.51 | −0.03 −2.38 3.83 | 0.03 | 6.64 |

VASP's levels round the last filled one were these, in eV.

```
 spin component 1
 k-point     1 :       0.2300   -0.2720    0.5000
  band No.  band energies     occupation
    500       3.4295      1.00000
    501       3.4325      1.00000
    502       3.4403      1.00000
    503       3.4456      1.00000
    504       3.4500      1.00000
    505       3.4752      1.00000
    506       3.9981      0.00000
    507       4.0040      0.00000
    508       4.0540      0.00000
    509       4.0665      0.00000
    510       4.0710      0.00000
    511       4.2448      0.00000
 spin component 2
 k-point     1 :       0.2300   -0.2720    0.5000
  band No.  band energies     occupation
    439       0.5889      1.00000
    440       0.5931      1.00000
    441       0.6215      1.00000
    442       0.7470      1.00000
    443       0.9671      1.00000
    444       1.0072      1.00000
    445       5.5236      0.00000
    446       5.7804      0.00000
    447       5.9148      0.00000
    448       5.9356      0.00000
    449       5.9666      0.00000
    450       5.9774      0.00000
```

The mean potential at the atoms differs from the perfect cell's so that +0.008 eV is added to each, and the perfect cell's highest filled level, 3.498 eV, is taken away. The shares are from VASP's projections on the atoms.

| Spin | Band | Level (eV) | Filling | Atoms spanned | Largest shares |
|---|---|---|---|---|---|
| up | 505 | −0.02 | 1.00 | 3.8 | Eu104 32%, Eu100 29%, Eu107 27% |
| up | 506 | 0.51 | 0.00 | 3.2 | Co81 34%, Co79 33%, Co80 30% |
| down | 444 | −2.48 | 1.00 | 13.5 | Mn76 14%, Mn78 11%, Cl30 10% |
| down | 445 | 2.03 | 0.00 | 6.8 | Mn73 22%, Mn77 22%, Mn75 21% |

E_defect − E_perfect = −1439.7548 − (−1416.0807) = −23.674 eV.

The error bar lacks the part for the sampling of k, which wasn't measured. The error bar is √(0.000² + 0.009²), which is rounded to 0.01 eV.

Against the pure elements, with E_F = 0, E_f = −23.674 + (−14.833) − (−38.648) = 0.14 ± 0.01 eV. It becomes 0.14 + (−6.89) − (−6.78) = 0.03 eV when Cl-rich and 0.14 + (−3.92) − (−3.81) = 0.03 eV when Cl-poor.

##### Charge 0, another start, from Sr4

VASP printed this energy after each step of the relaxation, in eV, and then these last iterations.

```
   1 F= -.14386453E+04 E0= -.14386453E+04  d E =-.112980E-22  mag=    61.0000
   1 F= -.14393253E+04 E0= -.14393253E+04  d E =-.143933E+04  mag=    61.0000
   2 F= -.14395421E+04 E0= -.14395421E+04  d E =-.143954E+04  mag=    61.0000
   3 F= -.14395906E+04 E0= -.14395906E+04  d E =-.143959E+04  mag=    61.0000
   4 F= -.14396529E+04 E0= -.14396529E+04  d E =-.143965E+04  mag=    61.0000
   5 F= -.14396525E+04 E0= -.14396525E+04  d E =-.143965E+04  mag=    61.0000
   6 F= -.14396767E+04 E0= -.14396767E+04  d E =-.143968E+04  mag=    61.0000
   7 F= -.14396430E+04 E0= -.14396430E+04  d E =-.143964E+04  mag=    61.0000
   8 F= -.14397028E+04 E0= -.14397028E+04  d E =-.143970E+04  mag=    61.0000
   9 F= -.14397153E+04 E0= -.14397153E+04  d E =-.143972E+04  mag=    61.0000
   1 F= -.14397340E+04 E0= -.14397340E+04  d E =-.237172E-20  mag=    61.0000

       N       E                     dE             d eps       ncg     rms          rms(c)
DAV:   1    -0.143973359586E+04   -0.14397E+04   -0.12945E-02  1536   0.368E-01    0.169E+00
DAV:   2    -0.143973395721E+04   -0.36135E-03   -0.24851E-03  1392   0.211E-01    0.186E+00
DAV:   3    -0.143973403890E+04   -0.81695E-04   -0.70017E-04  1232   0.163E-01
   1 F= -.14397340E+04 E0= -.14397340E+04  d E =-.237172E-20  mag=    61.0000

  free  energy   TOTEN  =     -1439.73403890 eV
  energy  without entropy=    -1439.73403890  energy(sigma->0) =    -1439.73403890
```

At this charge every ion could keep its nominal one. It started from PET-OMAD's structure, slightly shaken. In 11 steps F fell by 1.09 eV, E0 ended at −1439.7340 eV, and the largest force ended at 0.149 eV/Å. The cell's moment is 61.00 μB, against 54.00 without the defect. The relaxation took 450 min of wall time on 16 CPU cores.

Its atoms are Cl 1 to 72, Mn 73 to 78, Co 79 to 81, Sr 82 to 98 and Eu 99 to 108. These are the relaxed atoms nearest to the defect, and any others that moved far, with the moments that VASP found in their spheres.

| Atom | From the defect (Å) | Offset x, y, z (Å) | Moved (Å) | Moment (μB) |
|---|---|---|---|---|
| Eu100 (the defect's) | 0.00 | 0.00 0.00 0.00 | 0.08 | 6.64 |
| Cl71 | 2.91 | −2.24 1.58 −0.98 | 0.07 | −0.03 |
| Cl23 | 2.94 | 2.28 1.56 −0.99 | 0.04 | −0.03 |
| Cl68 | 2.97 | 0.01 −2.65 1.35 | 0.07 | −0.02 |
| Cl12 | 3.00 | 2.28 −0.24 1.93 | 0.02 | 0.01 |
| Cl60 | 3.00 | −2.26 −0.18 1.97 | 0.10 | 0.01 |
| Cl14 | 3.01 | 0.02 0.39 −2.99 | 0.09 | −0.06 |
| Cl3 | 3.08 | 0.14 2.33 2.01 | 0.04 | 0.00 |
| Cl28 | 3.27 | −2.21 −1.92 −1.47 | 0.07 | −0.02 |
| Cl52 | 3.35 | 2.28 −1.95 −1.50 | 0.04 | −0.02 |
| Cl15 | 4.08 | 0.02 3.88 −1.26 | 0.05 | −0.01 |
| Mn73 | 4.16 | 1.38 1.04 3.78 | 0.02 | 4.62 |
| Eu108 | 4.33 | 0.02 −2.81 −3.29 | 0.09 | 6.64 |
| Co81 | 4.38 | −2.22 1.41 −3.49 | 0.04 | −2.77 |

These pairs are much closer than any of their kind in the perfect crystal: Mn–Eu at 4.16 Å.

VASP's levels round the last filled one were these, in eV.

```
 spin component 1
 k-point     1 :       0.2300   -0.2720    0.5000
  band No.  band energies     occupation
    500       3.4311      1.00000
    501       3.4342      1.00000
    502       3.4396      1.00000
    503       3.4467      1.00000
    504       3.4513      1.00000
    505       3.4761      1.00000
    506       3.9864      0.00000
    507       3.9954      0.00000
    508       4.0464      0.00000
    509       4.0612      0.00000
    510       4.0710      0.00000
    511       4.2417      0.00000
 spin component 2
 k-point     1 :       0.2300   -0.2720    0.5000
  band No.  band energies     occupation
    439       0.5929      1.00000
    440       0.6019      1.00000
    441       0.6211      1.00000
    442       0.7345      1.00000
    443       0.9681      1.00000
    444       1.0060      1.00000
    445       5.5131      0.00000
    446       5.7741      0.00000
    447       5.8961      0.00000
    448       5.9302      0.00000
    449       5.9583      0.00000
    450       5.9664      0.00000
```

The mean potential at the atoms differs from the perfect cell's so that +0.007 eV is added to each, and the perfect cell's highest filled level, 3.498 eV, is taken away. The shares are from VASP's projections on the atoms.

| Spin | Band | Level (eV) | Filling | Atoms spanned | Largest shares |
|---|---|---|---|---|---|
| up | 505 | −0.01 | 1.00 | 3.7 | Eu107 36%, Eu101 29%, Eu104 23% |
| up | 506 | 0.50 | 0.00 | 3.1 | Co81 40%, Co79 31%, Co80 25% |
| down | 444 | −2.48 | 1.00 | 13.8 | Mn76 13%, Mn74 11%, Cl30 10% |
| down | 445 | 2.02 | 0.00 | 6.4 | Mn75 24%, Mn77 23%, Mn73 20% |

E_defect − E_perfect = −1439.7340 − (−1416.0807) = −23.653 eV.

The error bar lacks the part for the sampling of k, which wasn't measured. The error bar is √(0.000² + 0.057²), which is rounded to 0.06 eV.

Against the pure elements, with E_F = 0, E_f = −23.653 + (−14.833) − (−38.648) = 0.16 ± 0.06 eV. It becomes 0.16 + (−6.89) − (−6.78) = 0.06 eV when Cl-rich and 0.16 + (−3.92) − (−3.81) = 0.06 eV when Cl-poor. The first start shown for this charge has a formation energy lower by 0.021 eV, and that one counts.

##### Charge −1

VASP printed this energy after each step of the relaxation, in eV, and then these last iterations.

```
   1 F= -.14353947E+04 E0= -.14353947E+04  d E =-.270842E-16  mag=    62.0000
   1 F= -.14359025E+04 E0= -.14359025E+04  d E =-.143590E+04  mag=    62.0000
   2 F= -.14357368E+04 E0= -.14357368E+04  d E =-.143574E+04  mag=    62.0000
   3 F= -.14359465E+04 E0= -.14359465E+04  d E =-.143595E+04  mag=    62.0000
   4 F= -.14359615E+04 E0= -.14359615E+04  d E =-.143596E+04  mag=    62.0000
   5 F= -.14355571E+04 E0= -.14355571E+04  d E =-.143556E+04  mag=    62.0000
   6 F= -.14359391E+04 E0= -.14359391E+04  d E =-.143594E+04  mag=    62.0000
   1 F= -.14359704E+04 E0= -.14359704E+04  d E =-.562774E-13  mag=    62.0000

       N       E                     dE             d eps       ncg     rms          rms(c)
DAV:   1    -0.143596985837E+04   -0.14360E+04   -0.20883E-02  1592   0.453E-01    0.177E+00
DAV:   2    -0.143597030168E+04   -0.44331E-03   -0.25499E-03  1336   0.272E-01    0.182E+00
DAV:   3    -0.143597036797E+04   -0.66289E-04   -0.66938E-04  1176   0.220E-01
   1 F= -.14359704E+04 E0= -.14359704E+04  d E =-.562774E-13  mag=    62.0000

  free  energy   TOTEN  =     -1435.97036797 eV
  energy  without entropy=    -1435.97036797  energy(sigma->0) =    -1435.97036797
```

It has 1 electron more than the nominal charges would give. It started from the perfect crystal's positions, with the bonds round one or two ions bent to hold the extra charge, slightly shaken. In 8 steps F fell by 0.58 eV, E0 ended at −1435.9704 eV, and the largest force ended at 0.140 eV/Å. The cell's moment is 62.00 μB, against 54.00 without the defect. The relaxation took 450 min of wall time on 16 CPU cores.

Its atoms are Cl 1 to 72, Mn 73 to 78, Co 79 to 81, Sr 82 to 98 and Eu 99 to 108. These are the relaxed atoms nearest to the defect, and any others that moved far, with the moments that VASP found in their spheres.

| Atom | From the defect (Å) | Offset x, y, z (Å) | Moved (Å) | Moment (μB) |
|---|---|---|---|---|
| Eu102 (the defect's) | 0.00 | 0.00 0.00 0.00 | 0.07 | 6.64 |
| Cl65 | 2.81 | −0.04 −2.69 −0.82 | 0.02 | −0.01 |
| Cl40 | 2.84 | 2.21 1.57 0.83 | 0.04 | −0.02 |
| Cl16 | 2.86 | −2.26 1.56 0.82 | 0.07 | −0.01 |
| Cl9 | 2.94 | −0.03 0.33 2.92 | 0.10 | −0.03 |
| Cl13 | 2.96 | −0.03 2.43 −1.69 | 0.04 | −0.01 |
| Cl5 | 3.10 | 2.21 −0.41 −2.12 | 0.02 | −0.01 |
| Cl53 | 3.14 | −2.27 −0.41 −2.13 | 0.03 | −0.01 |
| Cl24 | 3.37 | 2.21 −1.90 1.69 | 0.07 | −0.01 |
| Cl72 | 3.44 | −2.29 −1.91 1.72 | 0.05 | −0.01 |
| Sr97 | 4.31 | −0.03 −2.13 −3.75 | 0.01 | 0.00 |
| Cl8 | 4.39 | −0.04 3.82 2.15 | 0.05 | −0.01 |
| Sr92 | 4.47 | 4.47 −0.03 0.08 | 0.05 | 0.00 |
| Sr98 | 4.53 | −4.53 −0.02 0.07 | 0.04 | 0.00 |

VASP's levels round the last filled one were these, in eV.

```
 spin component 1
 k-point     1 :       0.2300   -0.2720    0.5000
  band No.  band energies     occupation
    501       3.4757      1.00000
    502       3.4836      1.00000
    503       3.4940      1.00000
    504       3.4987      1.00000
    505       3.5167      1.00000
    506       3.6612      1.00000
    507       3.9400      0.00000
    508       4.2824      0.00000
    509       4.3412      0.00000
    510       4.5548      0.00000
    511       5.6377      0.00000
    512       5.8177      0.00000
 spin component 2
 k-point     1 :       0.2300   -0.2720    0.5000
  band No.  band energies     occupation
    439       0.7006      1.00000
    440       0.7535      1.00000
    441       0.8702      1.00000
    442       0.9106      1.00000
    443       0.9593      1.00000
    444       1.1618      1.00000
    445       5.4948      0.00000
    446       5.7693      0.00000
    447       5.8382      0.00000
    448       5.8895      0.00000
    449       5.8968      0.00000
    450       5.9721      0.00000
```

The mean potential at the atoms differs from the perfect cell's so that −0.030 eV is added to each, and the perfect cell's highest filled level, 3.498 eV, is taken away. The shares are from VASP's projections on the atoms.

| Spin | Band | Level (eV) | Filling | Atoms spanned | Largest shares |
|---|---|---|---|---|---|
| up | 506 | 0.13 | 1.00 | 2.3 | Co81 48%, Co79 46% |
| up | 507 | 0.41 | 0.00 | 2.7 | Co79 44%, Co81 42%, Co80 8% |
| down | 444 | −2.37 | 1.00 | 6.5 | Co81 28%, Co79 18%, Cl55 13% |
| down | 445 | 1.97 | 0.00 | 5.1 | Mn75 27%, Mn77 25%, Mn73 24% |

VASP's potentials at the atoms were these, in eV.

```
       1 -95.8672       2 -95.1817       3 -96.3767       4 -96.3286       5 -95.7716
       6 -95.6886       7 -95.5054       8 -95.5614       9 -95.5528      10 -96.3134
      11 -95.5141      12 -96.0404      13 -95.6195      14 -96.1954      15 -95.6148
      16 -95.7785      17 -95.8302      18 -95.6527      19 -95.7246      20 -96.1806
      21 -95.9756      22 -96.4017      23 -95.9955      24 -95.4380      25 -96.0909
      26 -95.1808      27 -96.3871      28 -96.3451      29 -95.7243      30 -95.6944
      31 -95.8700      32 -95.5305      33 -95.5809      34 -96.3319      35 -95.5089
      36 -96.0760      37 -95.5628      38 -96.2705      39 -95.6300      40 -95.8241
      41 -95.8281      42 -95.6680      43 -95.7185      44 -96.1979      45 -95.9768
      46 -96.4465      47 -96.1695      48 -95.3868      49 -95.8088      50 -95.2070
      51 -96.3948      52 -96.3442      53 -95.7578      54 -95.6943      55 -95.4515
      56 -95.5690      57 -95.5885      58 -96.2989      59 -95.5134      60 -96.0588
      61 -95.5898      62 -96.2988      63 -95.6234      64 -95.7601      65 -95.8378
      66 -95.6860      67 -95.7127      68 -96.1871      69 -95.9624      70 -96.4184
      71 -95.9979      72 -95.4108      73 -77.8807      74 -77.5806      75 -77.9033
      76 -77.5745      77 -77.8925      78 -77.5683      79 -89.6997      80 -92.0948
      81 -89.6060      82 -42.4777      83 -42.3856      84 -42.6304      85 -42.8370
      86 -42.3273      87 -42.4718      88 -42.3537      89 -42.6625      90 -42.8552
      91 -42.3245      92 -42.3538      93 -42.4424      94 -42.3605      95 -42.6299
      96 -42.8606      97 -42.3229      98 -42.3354      99 -43.2287     100 -43.2918
     101 -43.8848     102 -43.3563     103 -43.2918     104 -43.2882     105 -43.9553
     106 -43.2952     107 -43.2787     108 -43.9567
```

Co81, 9.4 Å away, lies 2.7 V from the far atoms' median, and its moment has gone from −2.77 to −2.38 μB, so it holds a carrier. So the alignment leaves out Cl14, Co81, Cl49, Cl55, Cl62 and Cl71. Co79, 8.5 Å away, lies 2.6 V from the far atoms' median, and its moment has gone from −2.77 to −2.40 μB, so it holds a carrier. So the alignment leaves out Co79, Cl1, Cl7, Cl23 and Cl38.

The point-charge model gives +0.110 eV for the images. Beyond 4.87 Å the 77 remaining far atoms' potentials differ from the model's by −0.002 V, with a scatter of 0.161 V. So E_corr = 0.110 − (−1)(−0.002) = +0.108 eV.

E_defect − E_perfect = −1435.9704 − (−1416.0807) = −19.890 eV.

The error bar lacks the part for the sampling of k, which wasn't measured. The error bar is √(0.000² + 0.161² + 0.014²), which is rounded to 0.16 eV.

Against the pure elements, with E_F = 0, E_f = −19.890 + (0.108) + (−14.833) − (−38.648) + (−1)(3.497) = 0.54 ± 0.16 eV. It becomes 0.54 + (−6.89) − (−6.78) = 0.43 eV when Cl-rich and 0.54 + (−3.92) − (−3.81) = 0.43 eV when Cl-poor.

##### Its transition levels

Its lowest states cross where E_F = (0.54 − (0.14))/1 = 0.39 eV, from 0 to −1. This leaves out charge +1, for which no run reached a usable energy, and which could add a level or replace one.

#### The Eu-on-Mn antisite, on site Mn1

##### Charge 0

VASP printed this energy after each step of the relaxation, in eV, and then these last iterations.

```
   1 F= -.14445622E+04 E0= -.14445622E+04  d E =-.956033E-16  mag=    56.0000
   1 F= -.14446445E+04 E0= -.14446445E+04  d E =-.144464E+04  mag=    56.0000
   2 F= -.14446462E+04 E0= -.14446462E+04  d E =-.144465E+04  mag=    56.0000
   3 F= -.14446404E+04 E0= -.14446404E+04  d E =-.144464E+04  mag=    56.0000
   4 F= -.14446109E+04 E0= -.14446109E+04  d E =-.144461E+04  mag=    56.0000
   5 F= -.14446629E+04 E0= -.14446629E+04  d E =-.144466E+04  mag=    56.0000
   6 F= -.14446676E+04 E0= -.14446676E+04  d E =-.144467E+04  mag=    56.0000
   7 F= -.14446941E+04 E0= -.14446941E+04  d E =-.144469E+04  mag=    56.0000
   8 F= -.14443021E+04 E0= -.14443021E+04  d E =-.144430E+04  mag=    56.0000
   9 F= -.14446638E+04 E0= -.14446638E+04  d E =-.144466E+04  mag=    56.0000
  10 F= -.14446997E+04 E0= -.14446997E+04  d E =-.144470E+04  mag=    56.0000
  11 F= -.14446829E+04 E0= -.14446829E+04  d E =-.144468E+04  mag=    56.0000
  12 F= -.14446635E+04 E0= -.14446635E+04  d E =-.144466E+04  mag=    56.0000
  13 F= -.14443008E+04 E0= -.14443008E+04  d E =-.144430E+04  mag=    56.0000
  14 F= -.14446599E+04 E0= -.14446599E+04  d E =-.144466E+04  mag=    56.0000
   1 F= -.14446843E+04 E0= -.14446843E+04  d E =-.104210E-52  mag=    56.0000
   1 F= -.14447090E+04 E0= -.14447090E+04  d E =-.327130E-46  mag=    56.0000

       N       E                     dE             d eps       ncg     rms          rms(c)
DAV:   1    -0.144470887423E+04   -0.14447E+04   -0.38540E-03  1488   0.284E-01    0.409E-01
DAV:   2    -0.144470895094E+04   -0.76705E-04   -0.84093E-04  1168   0.273E-01    0.423E-01
DAV:   3    -0.144470899932E+04   -0.48384E-04   -0.50658E-04  1096   0.165E-01
   1 F= -.14447090E+04 E0= -.14447090E+04  d E =-.327130E-46  mag=    56.0000

  free  energy   TOTEN  =     -1444.70899932 eV
  energy  without entropy=    -1444.70899932  energy(sigma->0) =    -1444.70899932
```

At this charge every ion could keep its nominal one. It started from PET-OMat's structure, slightly shaken. In 17 steps F fell by 0.15 eV, E0 ended at −1444.7090 eV, and the largest force ended at 0.143 eV/Å. The relaxation hadn't ended, with about 0.07 eV still to gain, so the energy is an upper bound. The cell's moment is 56.00 μB, against 54.00 without the defect. The relaxation and the second sampling of k took 350 min of wall time on 16 CPU cores.

Its atoms are Cl 1 to 72, Mn 73 to 77, Co 78 to 80, Sr 81 to 98 and Eu 99 to 108. These are the relaxed atoms nearest to the defect, and any others that moved far, with the moments that VASP found in their spheres.

| Atom | From the defect (Å) | Offset x, y, z (Å) | Moved (Å) | Moment (μB) |
|---|---|---|---|---|
| Eu99 (the defect's) | 0.00 | 0.00 0.00 0.00 | 0.79 | 6.64 |
| Cl21 | 2.76 | 0.42 −0.51 2.68 | 0.68 | −0.01 |
| Cl12 | 2.84 | 0.36 −1.88 −2.10 | 0.14 | −0.01 |
| Cl3 | 2.92 | −1.85 0.82 −2.10 | 0.28 | −0.01 |
| Cl22 | 3.00 | −1.79 −2.33 0.63 | 0.21 | −0.02 |
| Cl10 | 3.08 | 0.35 3.01 −0.53 | 0.14 | −0.03 |
| Cl27 | 3.18 | 2.63 0.66 −1.65 | 0.25 | 0.01 |
| Cl6 | 3.29 | −1.76 2.12 1.79 | 0.39 | −0.02 |
| Cl46 | 3.38 | 2.40 −2.31 0.59 | 0.15 | 0.01 |
| Cl30 | 3.89 | 2.50 2.29 1.90 | 0.19 | −0.02 |
| Mn74 | 4.16 | 4.10 −0.68 −0.07 | 0.17 | 4.62 |
| Mn73 | 4.36 | −1.94 3.91 0.09 | 0.13 | −4.63 |
| Sr83 | 4.37 | 0.31 2.61 −3.49 | 0.16 | 0.00 |
| Sr85 | 4.56 | 0.33 2.17 4.00 | 0.11 | 0.00 |

These pairs are much closer than any of their kind in the perfect crystal: Eu–Mn at 4.16 Å and Eu–Mn at 4.36 Å.

VASP's levels round the last filled one were these, in eV.

```
 spin component 1
 k-point     1 :       0.2300   -0.2720    0.5000
  band No.  band energies     occupation
    496       3.4755      1.00000
    497       3.4810      1.00000
    498       3.4862      1.00000
    499       3.4935      1.00000
    500       3.4999      1.00000
    501       3.5248      1.00000
    502       4.0437      0.00000
    503       4.0652      0.00000
    504       4.1067      0.00000
    505       4.1189      0.00000
    506       4.1241      0.00000
    507       4.2976      0.00000
 spin component 2
 k-point     1 :       0.2300   -0.2720    0.5000
  band No.  band energies     occupation
    440       0.6139      1.00000
    441       0.6216      1.00000
    442       0.6518      1.00000
    443       0.7091      1.00000
    444       0.8008      1.00000
    445       0.9478      1.00000
    446       5.5231      0.00000
    447       5.7506      0.00000
    448       5.8391      0.00000
    449       5.9206      0.00000
    450       5.9483      0.00000
    451       6.0085      0.00000
```

The mean potential at the atoms differs from the perfect cell's so that −0.014 eV is added to each, and the perfect cell's highest filled level, 3.498 eV, is taken away. The shares are from VASP's projections on the atoms.

| Spin | Band | Level (eV) | Filling | Atoms spanned | Largest shares |
|---|---|---|---|---|---|
| up | 501 | 0.01 | 1.00 | 2.3 | Eu107 61%, Eu104 21%, Eu101 9% |
| up | 502 | 0.53 | 0.00 | 2.8 | Co79 51%, Co78 26%, Co80 20% |
| down | 445 | −2.56 | 1.00 | 7.7 | Mn77 25%, Cl54 20%, Cl68 9% |
| down | 446 | 2.01 | 0.00 | 3.9 | Mn74 46%, Mn76 20%, Mn73 5% |

E_defect − E_perfect = −1444.7090 − (−1416.0807) = −28.628 eV.

With the second sampling of k the same atoms gave this.

```
   1 F= -.14446642E+04 E0= -.14446642E+04  d E =-.494763E-17  mag=    56.0000
```

There the difference is −1444.6642 − (−1416.0106) = −28.654 eV. The error bar is √(0.025² + 0.067²), which is rounded to 0.07 eV.

Against the pure elements, with E_F = 0, E_f = −28.628 − (−38.648) + (−11.303) = −1.28 ± 0.07 eV. It becomes −1.28 − (−6.78) + (−5.69) = −0.19 eV when Cl-rich and −1.28 − (−3.81) + (−2.71) = −0.19 eV when Cl-poor.

##### Charge −1

VASP printed this energy after each step of the relaxation, in eV, and then these last iterations.

```
   1 F= -.14382183E+04 E0= -.14382183E+04  d E =-.302266E-16  mag=    57.0000
   1 F= -.14400945E+04 E0= -.14400945E+04  d E =-.144009E+04  mag=    57.0000
   2 F= -.14406133E+04 E0= -.14406133E+04  d E =-.144061E+04  mag=    57.0000
   3 F= -.14406981E+04 E0= -.14406981E+04  d E =-.144070E+04  mag=    57.0000
   4 F= -.14406864E+04 E0= -.14406864E+04  d E =-.144069E+04  mag=    57.0000
   5 F= -.14407655E+04 E0= -.14407655E+04  d E =-.144077E+04  mag=    57.0000
   6 F= -.14408188E+04 E0= -.14408188E+04  d E =-.144082E+04  mag=    57.0000
   7 F= -.14407987E+04 E0= -.14407987E+04  d E =-.144080E+04  mag=    57.0000
   8 F= -.14408520E+04 E0= -.14408520E+04  d E =-.144085E+04  mag=    57.0000
   9 F= -.14408655E+04 E0= -.14408655E+04  d E =-.144087E+04  mag=    57.0000
  10 F= -.14409089E+04 E0= -.14409089E+04  d E =-.144091E+04  mag=    57.0000
   1 F= -.14409203E+04 E0= -.14409203E+04  d E =-.727651E-18  mag=    57.0000

       N       E                     dE             d eps       ncg     rms          rms(c)
DAV:   1    -0.144092010067E+04   -0.14409E+04   -0.61568E-03  1464   0.370E-01    0.549E-01
DAV:   2    -0.144092021060E+04   -0.10992E-03   -0.11703E-03  1312   0.225E-01    0.587E-01
DAV:   3    -0.144092025742E+04   -0.46822E-04   -0.45890E-04  1200   0.179E-01
   1 F= -.14409203E+04 E0= -.14409203E+04  d E =-.727651E-18  mag=    57.0000

  free  energy   TOTEN  =     -1440.92025742 eV
  energy  without entropy=    -1440.92025742  energy(sigma->0) =    -1440.92025742
```

It has 1 electron more than the nominal charges would give. It started from the perfect crystal's positions, with the bonds round one or two ions bent to hold the extra charge, slightly shaken. In 12 steps F fell by 2.70 eV, E0 ended at −1440.9203 eV, and the largest force ended at 0.348 eV/Å. The cell's moment is 57.00 μB, against 54.00 without the defect. The relaxation and the second sampling of k took 439 min of wall time on 16 CPU cores.

Its atoms are Cl 1 to 72, Mn 73 to 77, Co 78 to 80, Sr 81 to 98 and Eu 99 to 108. These are the relaxed atoms nearest to the defect, and any others that moved far, with the moments that VASP found in their spheres.

| Atom | From the defect (Å) | Offset x, y, z (Å) | Moved (Å) | Moment (μB) |
|---|---|---|---|---|
| Eu99 (the defect's) | 0.00 | 0.00 0.00 0.00 | 0.67 | 6.65 |
| Cl21 | 2.80 | 0.65 −0.46 2.68 | 0.66 | −0.01 |
| Cl12 | 2.82 | 0.54 −1.85 −2.07 | 0.13 | −0.01 |
| Cl22 | 2.88 | −1.64 −2.25 0.71 | 0.22 | −0.02 |
| Cl3 | 2.88 | −1.73 0.86 −2.14 | 0.36 | −0.01 |
| Cl10 | 3.05 | 0.54 2.95 −0.55 | 0.13 | −0.03 |
| Cl6 | 3.21 | −1.58 2.15 1.79 | 0.38 | −0.02 |
| Cl27 | 3.40 | 2.87 0.70 −1.68 | 0.19 | 0.01 |
| Cl46 | 3.56 | 2.64 −2.31 0.60 | 0.11 | 0.01 |
| Cl30 | 4.10 | 2.73 2.38 1.94 | 0.11 | −0.02 |
| Mn73 | 4.30 | −1.70 3.94 0.03 | 0.09 | −4.63 |
| Mn74 | 4.35 | 4.30 −0.62 −0.12 | 0.14 | 4.61 |
| Sr83 | 4.41 | 0.49 2.58 −3.54 | 0.20 | 0.00 |
| Sr84 | 4.57 | −1.68 −1.61 −3.93 | 0.10 | 0.00 |

These pairs are much closer than any of their kind in the perfect crystal: Eu–Mn at 4.30 Å and Eu–Mn at 4.35 Å.

VASP's levels round the last filled one were these, in eV.

```
 spin component 1
 k-point     1 :       0.2300   -0.2720    0.5000
  band No.  band energies     occupation
    497       3.5350      1.00000
    498       3.5456      1.00000
    499       3.5475      1.00000
    500       3.5639      1.00000
    501       3.6051      1.00000
    502       3.6469      1.00000
    503       4.1962      0.00000
    504       4.3568      0.00000
    505       4.4356      0.00000
    506       4.4685      0.00000
    507       4.6412      0.00000
    508       4.8334      0.00000
 spin component 2
 k-point     1 :       0.2300   -0.2720    0.5000
  band No.  band energies     occupation
    440       0.8398      1.00000
    441       1.4370      1.00000
    442       2.1294      1.00000
    443       2.3435      1.00000
    444       2.4562      1.00000
    445       2.6001      1.00000
    446       5.4356      0.00000
    447       5.7260      0.00000
    448       5.7971      0.00000
    449       5.8577      0.00000
    450       5.9540      0.00000
    451       5.9843      0.00000
```

The mean potential at the atoms differs from the perfect cell's so that −0.049 eV is added to each, and the perfect cell's highest filled level, 3.498 eV, is taken away. The shares are from VASP's projections on the atoms.

| Spin | Band | Level (eV) | Filling | Atoms spanned | Largest shares |
|---|---|---|---|---|---|
| up | 502 | 0.10 | 1.00 | 1.3 | Co78 88%, Co79 4% |
| up | 503 | 0.65 | 0.00 | 2 | Co79 61%, Co80 34% |
| down | 445 | −0.95 | 1.00 | 1.2 | Co78 91%, Cl7 5% |
| down | 446 | 1.89 | 0.00 | 3 | Mn74 52%, Mn76 25%, Mn73 4% |

VASP's potentials at the atoms were these, in eV.

```
       1 -95.7031       2 -95.1673       3 -96.0671       4 -96.4090       5 -95.6754
       6 -95.9704       7 -95.2215       8 -95.4887       9 -95.4987      10 -96.7267
      11 -95.5141      12 -95.5962      13 -95.5272      14 -96.1201      15 -95.5917
      16 -95.7399      17 -95.8329      18 -95.6323      19 -95.6576      20 -96.1828
      21 -95.7016      22 -96.0835      23 -95.8888      24 -95.3711      25 -96.0773
      26 -95.1799      27 -96.6243      28 -96.3470      29 -95.7278      30 -95.8626
      31 -95.8155      32 -95.5243      33 -95.5153      34 -96.3764      35 -95.4596
      36 -96.1823      37 -95.5483      38 -96.1852      39 -95.6548      40 -95.7357
      41 -95.7150      42 -95.6480      43 -95.5581      44 -96.2935      45 -96.0960
      46 -96.5406      47 -96.1458      48 -95.3970      49 -96.0149      50 -95.2098
      51 -96.4667      52 -96.2742      53 -95.7040      54 -95.5987      55 -95.7984
      56 -95.5216      57 -95.5057      58 -96.3657      59 -95.4742      60 -96.0781
      61 -95.4589      62 -96.4338      63 -95.6437      64 -95.7670      65 -95.7594
      66 -95.6627      67 -95.6760      68 -96.1693      69 -95.9198      70 -96.5131
      71 -96.1278      72 -95.3198      73 -77.8688      74 -77.9911      75 -77.6883
      76 -77.8554      77 -77.5725      78 -87.4360      79 -91.9209      80 -91.9416
      81 -42.4295      82 -42.3110      83 -42.6150      84 -42.6726      85 -42.3316
      86 -42.2824      87 -42.2860      88 -42.2904      89 -42.6901      90 -42.8263
      91 -42.3369      92 -42.3218      93 -42.4735      94 -42.2808      95 -42.5705
      96 -42.8844      97 -42.3392      98 -42.2951      99 -43.9562     100 -43.1867
     101 -43.2383     102 -43.8403     103 -43.1919     104 -43.2458     105 -43.8725
     106 -43.2695     107 -43.2439     108 -43.9295
```

Co78, 7.4 Å away, lies 4.8 V from the far atoms' median, and its moment has gone from −2.77 to −2.00 μB, so it holds a carrier. So the alignment leaves out Co78, Cl1, Cl7, Cl14, Cl23 and Cl38.

The point-charge model gives +0.110 eV for the images. Beyond 4.87 Å the 81 remaining far atoms' potentials differ from the model's by −0.047 V, with a scatter of 0.172 V. So E_corr = 0.110 − (−1)(−0.047) = +0.062 eV.

E_defect − E_perfect = −1440.9203 − (−1416.0807) = −24.840 eV.

With the second sampling of k the same atoms gave this.

```
   1 F= -.14408794E+04 E0= -.14408794E+04  d E =-.201056E-14  mag=    57.0000
```

There the difference is −1440.8794 − (−1416.0106) = −24.869 eV. The error bar is √(0.029² + 0.172² + 0.068²), which is rounded to 0.19 eV.

Against the pure elements, with E_F = 0, E_f = −24.840 + (0.062) − (−38.648) + (−11.303) + (−1)(3.497) = −0.93 ± 0.19 eV. It becomes −0.93 − (−6.78) + (−5.69) = 0.17 eV when Cl-rich and −0.93 − (−3.81) + (−2.71) = 0.17 eV when Cl-poor.

##### Its transition levels

Its lowest states cross where E_F = (−0.93 − (−1.28))/1 = 0.35 eV, from 0 to −1. This leaves out charge +1, for which no run reached a usable energy, and which could add a level or replace one.

#### The Eu-on-Co antisite, on site Co1

##### Charge 0

VASP printed this energy after each step of the relaxation, in eV, and then these last iterations.

```
   1 F= -.14479601E+04 E0= -.14479601E+04  d E =-.804774E-22  mag=    50.0000
   1 F= -.14483162E+04 E0= -.14483162E+04  d E =-.144832E+04  mag=    50.0000
   2 F= -.14483672E+04 E0= -.14483672E+04  d E =-.144837E+04  mag=    50.0000
   3 F= -.14483588E+04 E0= -.14483588E+04  d E =-.144836E+04  mag=    50.0000
   4 F= -.14483087E+04 E0= -.14483087E+04  d E =-.144831E+04  mag=    50.0000
   5 F= -.14481691E+04 E0= -.14481691E+04  d E =-.144817E+04  mag=    50.0000
   6 F= -.14478556E+04 E0= -.14478556E+04  d E =-.144786E+04  mag=    50.0000
   7 F= -.14482642E+04 E0= -.14482642E+04  d E =-.144826E+04  mag=    50.0000
   8 F= -.14481609E+04 E0= -.14481609E+04  d E =-.144816E+04  mag=    50.0000
   9 F= -.14483211E+04 E0= -.14483211E+04  d E =-.144832E+04  mag=    50.0000
  10 F= -.14483397E+04 E0= -.14483397E+04  d E =-.144834E+04  mag=    50.0000
  11 F= -.14483918E+04 E0= -.14483918E+04  d E =-.144839E+04  mag=    50.0000
  12 F= -.14483664E+04 E0= -.14483664E+04  d E =-.144837E+04  mag=    50.0000
  13 F= -.14481886E+04 E0= -.14481886E+04  d E =-.144819E+04  mag=    50.0000
  14 F= -.14483651E+04 E0= -.14483651E+04  d E =-.144837E+04  mag=    50.0000
  15 F= -.14483274E+04 E0= -.14483274E+04  d E =-.144833E+04  mag=    50.0000
  16 F= -.14479837E+04 E0= -.14479837E+04  d E =-.144798E+04  mag=    50.0000
  17 F= -.14483260E+04 E0= -.14483260E+04  d E =-.144833E+04  mag=    50.0000
  18 F= -.14483777E+04 E0= -.14483777E+04  d E =-.144838E+04  mag=    50.0000
   1 F= -.14483874E+04 E0= -.14483874E+04  d E =-.762145E-14  mag=    50.0000

       N       E                     dE             d eps       ncg     rms          rms(c)
DAV:   1    -0.144838708095E+04   -0.14484E+04   -0.71100E-03  1512   0.447E-01    0.548E-01
DAV:   2    -0.144838730337E+04   -0.22242E-03   -0.23724E-03  1392   0.239E-01    0.640E-01
DAV:   3    -0.144838735665E+04   -0.53279E-04   -0.47035E-04  1168   0.228E-01
   1 F= -.14483874E+04 E0= -.14483874E+04  d E =-.762145E-14  mag=    50.0000

  free  energy   TOTEN  =     -1448.38735665 eV
  energy  without entropy=    -1448.38735665  energy(sigma->0) =    -1448.38735665
```

At this charge every ion could keep its nominal one. It started from PET-OMat's structure, slightly shaken. In 20 steps F fell by 0.43 eV, E0 ended at −1448.3874 eV, and the largest force ended at 0.400 eV/Å. The cell's moment is 50.00 μB, against 54.00 without the defect. The relaxation and the second sampling of k took 431 min of wall time on 16 CPU cores.

Its atoms are Cl 1 to 72, Mn 73 to 78, Co 79 to 80, Sr 81 to 98 and Eu 99 to 108. These are the relaxed atoms nearest to the defect, and any others that moved far, with the moments that VASP found in their spheres.

| Atom | From the defect (Å) | Offset x, y, z (Å) | Moved (Å) | Moment (μB) |
|---|---|---|---|---|
| Eu100 (the defect's) | 0.00 | 0.00 0.00 0.00 | 0.67 | −6.65 |
| Cl1 | 2.83 | −0.01 2.80 −0.41 | 1.06 | −0.01 |
| Cl7 | 2.85 | 0.12 −2.48 −1.40 | 0.77 | −0.01 |
| Cl38 | 2.96 | 2.43 −1.45 0.86 | 0.27 | −0.03 |
| Cl14 | 3.00 | −2.38 −1.65 0.77 | 0.18 | −0.03 |
| Cl23 | 3.00 | −0.02 −0.39 2.97 | 0.20 | 0.01 |
| Cl2 | 3.01 | −1.88 0.51 −2.29 | 0.54 | −0.01 |
| Cl26 | 3.10 | 2.02 0.55 −2.29 | 0.49 | −0.02 |
| Cl39 | 3.70 | 2.13 1.98 2.30 | 0.32 | −0.01 |
| Cl15 | 3.80 | −2.16 2.13 2.29 | 0.37 | −0.01 |
| Eu101 | 4.26 | 0.07 2.37 −3.54 | 0.11 | 6.64 |
| Cl52 | 4.48 | −0.03 −3.82 2.35 | 0.16 | −0.02 |
| Co80 | 4.50 | −4.46 −0.51 0.28 | 0.08 | −2.76 |
| Co79 | 4.62 | 4.58 −0.50 0.28 | 0.10 | −2.77 |
| Eu105 | 4.75 | 2.33 4.12 0.46 | 0.36 | 6.64 |
| Eu102 | 4.85 | 2.14 −4.34 0.33 | 0.58 | 6.64 |
| Mn75 | 8.50 | 3.77 −0.53 7.60 | 0.42 | 4.63 |
| Cl34 | 8.81 | 4.60 2.21 7.18 | 0.41 | −0.02 |
| Mn74 | 8.97 | −2.23 3.88 7.77 | 0.36 | −4.64 |
| Cl46 | 8.97 | 2.20 −2.40 8.36 | 0.35 | 0.01 |
| Cl30 | 9.99 | 2.28 1.78 9.56 | 0.35 | −0.01 |
| Cl45 | 10.88 | 4.78 −0.64 9.75 | 0.32 | 0.01 |

VASP's levels round the last filled one were these, in eV.

```
 spin component 1
 k-point     1 :       0.2300   -0.2720    0.5000
  band No.  band energies     occupation
    495       3.3934      1.00000
    496       3.3959      1.00000
    497       3.4073      1.00000
    498       3.4129      1.00000
    499       3.4181      1.00000
    500       3.4303      1.00000
    501       4.0140      0.00000
    502       4.0622      0.00000
    503       4.1654      0.00000
    504       4.2363      0.00000
    505       4.3882      0.00000
    506       4.5362      0.00000
 spin component 2
 k-point     1 :       0.2300   -0.2720    0.5000
  band No.  band energies     occupation
    445       2.9458      1.00000
    446       2.9497      1.00000
    447       2.9525      1.00000
    448       2.9586      1.00000
    449       2.9813      1.00000
    450       2.9903      1.00000
    451       5.6613      0.00000
    452       5.9307      0.00000
    453       5.9841      0.00000
    454       6.0313      0.00000
    455       6.0681      0.00000
    456       6.0883      0.00000
```

The mean potential at the atoms differs from the perfect cell's so that −0.021 eV is added to each, and the perfect cell's highest filled level, 3.498 eV, is taken away. The shares are from VASP's projections on the atoms.

| Spin | Band | Level (eV) | Filling | Atoms spanned | Largest shares |
|---|---|---|---|---|---|
| up | 500 | −0.09 | 1.00 | 2.1 | Eu101 57%, Eu106 37%, Eu104 3% |
| up | 501 | 0.50 | 0.00 | 2 | Co80 61%, Co79 35% |
| down | 450 | −0.53 | 1.00 | 1 | Eu100 99% |
| down | 451 | 2.14 | 0.00 | 6 | Mn77 26%, Mn75 23%, Mn73 20% |

E_defect − E_perfect = −1448.3874 − (−1416.0807) = −32.307 eV.

With the second sampling of k the same atoms gave this.

```
   1 F= -.14483300E+04 E0= -.14483300E+04  d E =-.343840E-40  mag=    50.0000
```

There the difference is −1448.3300 − (−1416.0106) = −32.319 eV. The error bar is √(0.013² + 0.010²), which is rounded to 0.02 eV.

Against the pure elements, with E_F = 0, E_f = −32.307 − (−38.648) + (−10.714) = −4.37 ± 0.02 eV. It becomes −4.37 − (−6.78) + (−2.92) = −0.51 eV when Cl-rich and −4.37 − (−3.81) + (0.05) = −0.51 eV when Cl-poor.

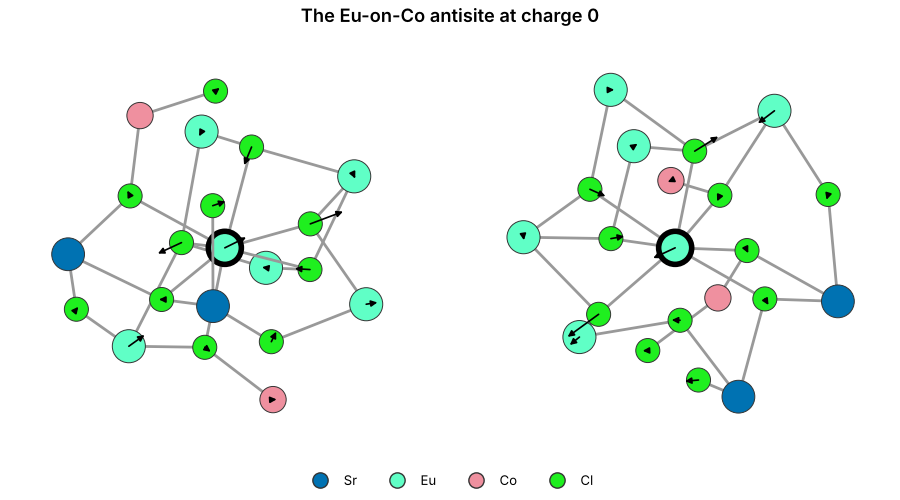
The relaxed atoms within 4.9 Å of the Eu-on-Co antisite at charge 0, in two views. The defect's own atom has a thick black ring. An arrow starts at an atom's new place and shows the move that brought it there, at true scale, where that is over 0.1 Å.

##### Charge −1

VASP printed this energy after each step of the relaxation, in eV, and then these last iterations.

```
   1 F= -.14426169E+04 E0= -.14426169E+04  d E =-.107471E-19  mag=    51.0000
   1 F= -.14436968E+04 E0= -.14436968E+04  d E =-.400626E-16  mag=    51.0000
   1 F= -.14437018E+04 E0= -.14437018E+04  d E =-.262432E-15  mag=    51.0000
   1 F= -.14442127E+04 E0= -.14442127E+04  d E =-.144421E+04  mag=    51.0000
   2 F= -.14440760E+04 E0= -.14440760E+04  d E =-.144408E+04  mag=    51.0000
   3 F= -.14442650E+04 E0= -.14442650E+04  d E =-.144427E+04  mag=    51.0000
   4 F= -.14442817E+04 E0= -.14442817E+04  d E =-.144428E+04  mag=    51.0000
   5 F= -.14443578E+04 E0= -.14443578E+04  d E =-.144436E+04  mag=    51.0000
   6 F= -.14443849E+04 E0= -.14443849E+04  d E =-.144438E+04  mag=    51.0000
   7 F= -.14444213E+04 E0= -.14444213E+04  d E =-.144442E+04  mag=    51.0000
   8 F= -.14442079E+04 E0= -.14442079E+04  d E =-.144421E+04  mag=    51.0000
   9 F= -.14444303E+04 E0= -.14444303E+04  d E =-.144443E+04  mag=    51.0000
  10 F= -.14443218E+04 E0= -.14443218E+04  d E =-.144432E+04  mag=    51.0000
  11 F= -.14440718E+04 E0= -.14440718E+04  d E =-.144407E+04  mag=    51.0000
  12 F= -.14443004E+04 E0= -.14443004E+04  d E =-.144430E+04  mag=    51.0000
  13 F= -.14443780E+04 E0= -.14443780E+04  d E =-.144438E+04  mag=    51.0000
  14 F= -.14444456E+04 E0= -.14444456E+04  d E =-.144445E+04  mag=    51.0000
  15 F= -.14444787E+04 E0= -.14444787E+04  d E =-.144448E+04  mag=    51.0000
  16 F= -.14445040E+04 E0= -.14445040E+04  d E =-.144450E+04  mag=    51.0000
  17 F= -.14444614E+04 E0= -.14444614E+04  d E =-.144446E+04  mag=    51.0000
  18 F= -.14445444E+04 E0= -.14445444E+04  d E =-.144454E+04  mag=    51.0000
  19 F= -.14445442E+04 E0= -.14445442E+04  d E =-.144454E+04  mag=    51.0000
  20 F= -.14445854E+04 E0= -.14445854E+04  d E =-.144459E+04  mag=    51.0000
  21 F= -.14445483E+04 E0= -.14445483E+04  d E =-.144455E+04  mag=    51.0000
  22 F= -.14446134E+04 E0= -.14446134E+04  d E =-.144461E+04  mag=    51.0000
  23 F= -.14446139E+04 E0= -.14446139E+04  d E =-.144461E+04  mag=    51.0000
  24 F= -.14446295E+04 E0= -.14446295E+04  d E =-.144463E+04  mag=    51.0000
  25 F= -.14444702E+04 E0= -.14444702E+04  d E =-.144447E+04  mag=    51.0000
  26 F= -.14446160E+04 E0= -.14446160E+04  d E =-.144462E+04  mag=    51.0000
  27 F= -.14444908E+04 E0= -.14444908E+04  d E =-.144449E+04  mag=    51.0000
  28 F= -.14446018E+04 E0= -.14446018E+04  d E =-.144460E+04  mag=    51.0000
  29 F= -.14446344E+04 E0= -.14446344E+04  d E =-.144463E+04  mag=    51.0000
  30 F= -.14446461E+04 E0= -.14446461E+04  d E =-.144465E+04  mag=    51.0000
  31 F= -.14442155E+04 E0= -.14442155E+04  d E =-.144422E+04  mag=    51.0000
  32 F= -.14446097E+04 E0= -.14446097E+04  d E =-.144461E+04  mag=    51.0000
  33 F= -.14446533E+04 E0= -.14446533E+04  d E =-.144465E+04  mag=    51.0000
  34 F= -.14446552E+04 E0= -.14446552E+04  d E =-.144466E+04  mag=    51.0000
  35 F= -.14444767E+04 E0= -.14444767E+04  d E =-.144448E+04  mag=    51.0000
  36 F= -.14446350E+04 E0= -.14446350E+04  d E =-.144464E+04  mag=    51.0000
  37 F= -.14445700E+04 E0= -.14445700E+04  d E =-.144457E+04  mag=    51.0000
  38 F= -.14446366E+04 E0= -.14446366E+04  d E =-.144464E+04  mag=    51.0000
  39 F= -.14446422E+04 E0= -.14446422E+04  d E =-.144464E+04  mag=    51.0000
  40 F= -.14441835E+04 E0= -.14441835E+04  d E =-.144418E+04  mag=    51.0000
   1 F= -.14446599E+04 E0= -.14446599E+04  d E =-.880464E-33  mag=    51.0000

       N       E                     dE             d eps       ncg     rms          rms(c)
DAV:   1    -0.144465970784E+04   -0.14447E+04   -0.11421E-02  1830   0.558E-01    0.134E+00
DAV:   2    -0.144465986325E+04   -0.15541E-03   -0.13462E-03  1350   0.248E-01    0.138E+00
DAV:   3    -0.144465988317E+04   -0.19924E-04   -0.55334E-04  1245   0.245E-01
   1 F= -.14446599E+04 E0= -.14446599E+04  d E =-.880464E-33  mag=    51.0000

  free  energy   TOTEN  =     -1444.65988317 eV
  energy  without entropy=    -1444.65988317  energy(sigma->0) =    -1444.65988317
```

It has 1 electron more than the nominal charges would give. It started from the perfect crystal's positions, with the bonds round one or two ions bent to hold the extra charge, slightly shaken. In 44 steps F fell by 2.04 eV, E0 ended at −1444.6599 eV, and the largest force ended at 0.270 eV/Å. The cell's moment is 51.00 μB, against 54.00 without the defect. The last 42 of those steps, a run of their own, and the second sampling of k took 300 min of wall time on 60 CPU cores.

Its atoms are Cl 1 to 72, Mn 73 to 78, Co 79 to 80, Sr 81 to 98 and Eu 99 to 108. These are the relaxed atoms nearest to the defect, and any others that moved far, with the moments that VASP found in their spheres.

| Atom | From the defect (Å) | Offset x, y, z (Å) | Moved (Å) | Moment (μB) |
|---|---|---|---|---|
| Eu100 (the defect's) | 0.00 | 0.00 0.00 0.00 | 0.56 | −6.65 |
| Cl1 | 2.86 | 0.04 2.82 −0.43 | 0.97 | −0.01 |
| Cl7 | 2.87 | 0.20 −2.48 −1.43 | 0.87 | −0.01 |
| Cl14 | 2.91 | −2.30 −1.63 0.71 | 0.17 | −0.01 |
| Cl23 | 2.97 | 0.04 −0.27 2.96 | 0.25 | 0.01 |
| Cl38 | 2.98 | 2.49 −1.40 0.85 | 0.26 | −0.02 |
| Cl2 | 3.03 | −1.79 0.55 −2.39 | 0.58 | −0.01 |
| Cl26 | 3.21 | 2.05 0.62 −2.40 | 0.48 | −0.02 |
| Cl15 | 3.77 | −2.11 2.19 2.23 | 0.34 | −0.01 |
| Cl39 | 3.80 | 2.23 2.08 2.27 | 0.26 | −0.01 |
| Eu101 | 4.40 | 0.11 2.43 −3.67 | 0.04 | 6.65 |
| Cl52 | 4.41 | 0.06 −3.74 2.34 | 0.15 | −0.01 |
| Co80 | 4.47 | −4.44 −0.43 0.26 | 0.08 | −2.18 |
| Co79 | 4.70 | 4.67 −0.43 0.24 | 0.09 | −2.57 |
| Eu102 | 4.84 | 2.13 −4.34 0.24 | 0.52 | 6.65 |
| Eu105 | 4.87 | 2.38 4.23 0.42 | 0.37 | 6.65 |
| Cl18 | 5.18 | −2.18 3.94 −2.57 | 0.32 | −0.03 |
| Cl4 | 5.55 | 0.18 4.99 2.43 | 0.31 | −0.01 |
| Cl36 | 7.71 | 4.61 −1.90 5.88 | 0.31 | 0.02 |
| Mn75 | 8.43 | 3.56 −0.52 7.62 | 0.34 | 4.63 |
| Cl70 | 10.33 | 2.34 5.74 8.25 | 0.30 | 0.01 |

VASP's levels round the last filled one were these, in eV.

```
 spin component 1
 k-point     1 :       0.2300   -0.2720    0.5000
  band No.  band energies     occupation
    496       3.4998      1.00000
    497       3.5067      1.00000
    498       3.5220      1.00000
    499       3.5261      1.00000
    500       3.5510      1.00000
    501       3.6986      1.00000
    502       4.0986      0.00000
    503       5.3556      0.00000
    504       5.7354      0.00000
    505       5.7802      0.00000
    506       5.8901      0.00000
    507       5.9805      0.00000
 spin component 2
 k-point     1 :       0.2300   -0.2720    0.5000
  band No.  band energies     occupation
    445       3.0755      1.00000
    446       3.0787      1.00000
    447       3.0827      1.00000
    448       3.0904      1.00000
    449       3.1112      1.00000
    450       3.1225      1.00000
    451       5.5820      0.00000
    452       5.8198      0.00000
    453       5.9108      0.00000
    454       5.9730      0.00000
    455       6.0172      0.00000
    456       6.0316      0.00000
```

The mean potential at the atoms differs from the perfect cell's so that −0.054 eV is added to each, and the perfect cell's highest filled level, 3.498 eV, is taken away. The shares are from VASP's projections on the atoms.

| Spin | Band | Level (eV) | Filling | Atoms spanned | Largest shares |
|---|---|---|---|---|---|
| up | 501 | 0.15 | 1.00 | 1.8 | Co80 70%, Co79 26% |
| up | 502 | 0.55 | 0.00 | 1.9 | Co79 68%, Co80 25%, Cl62 3% |
| down | 450 | −0.43 | 1.00 | 1 | Eu100 99% |
| down | 451 | 2.03 | 0.00 | 4.1 | Mn73 38%, Mn77 28%, Mn75 16% |

VASP's potentials at the atoms were these, in eV.

```
       1 -95.8642       2 -95.5751       3 -96.3206       4 -95.8990       5 -95.7667
       6 -95.5572       7 -95.5150       8 -95.6044       9 -95.5437      10 -96.2818
      11 -95.4844      12 -95.9103      13 -95.5887      14 -95.9102      15 -95.5195
      16 -95.8291      17 -95.8487      18 -95.5763      19 -95.7154      20 -96.2678
      21 -95.9508      22 -96.4627      23 -95.9923      24 -95.3987      25 -95.8493
      26 -95.6157      27 -96.3497      28 -96.3511      29 -95.7391      30 -95.8952
      31 -95.6926      32 -95.6065      33 -95.6123      34 -96.5225      35 -95.4598
      36 -95.8637      37 -95.6405      38 -96.1647      39 -95.6284      40 -95.8436
      41 -95.9084      42 -95.6911      43 -95.7900      44 -96.2781      45 -95.9685
      46 -96.3231      47 -95.9761      48 -95.4870      49 -95.6936      50 -95.1728
      51 -96.1146      52 -96.1658      53 -95.7503      54 -95.6556      55 -95.3477
      56 -95.6719      57 -95.5278      58 -96.1321      59 -95.4343      60 -96.0561
      61 -95.6302      62 -96.3581      63 -95.4573      64 -95.9163      65 -95.8399
      66 -95.6151      67 -95.7690      68 -96.1586      69 -95.9997      70 -96.2332
      71 -95.7683      72 -95.3744      73 -77.7902      74 -77.5430      75 -77.8962
      76 -77.5611      77 -77.7332      78 -77.5146      79 -90.8792      80 -88.3142
      81 -42.4511      82 -42.3743      83 -42.5313      84 -42.6008      85 -42.3936
      86 -42.3488      87 -42.4711      88 -42.4114      89 -42.6015      90 -42.7618
      91 -42.3774      92 -42.4247      93 -42.4556      94 -42.4706      95 -42.5117
      96 -42.7266      97 -42.3539      98 -42.3900      99 -43.3452     100 -43.6085
     101 -43.2508     102 -43.7169     103 -43.4183     104 -43.3648     105 -43.8261
     106 -43.1919     107 -43.4007     108 -43.7665
```

Co80, 4.5 Å away, lies 3.8 V from the far atoms' median, and its moment has gone from −2.77 to −2.18 μB, so it holds a carrier. So the alignment leaves out Cl49, Cl55, Cl62 and Cl71.

The point-charge model gives +0.110 eV for the images. Beyond 4.87 Å the 85 remaining far atoms' potentials differ from the model's by −0.011 V, with a scatter of 0.117 V. So E_corr = 0.110 − (−1)(−0.011) = +0.098 eV.

E_defect − E_perfect = −1444.6599 − (−1416.0807) = −28.579 eV.

With the second sampling of k the same atoms gave this.

```
   1 F= -.14445801E+04 E0= -.14445801E+04  d E =-.432717E-11  mag=    51.0000
```

There the difference is −1444.5801 − (−1416.0106) = −28.570 eV. The error bar is √(0.010² + 0.117² + 0.006²), which is rounded to 0.12 eV.

Against the pure elements, with E_F = 0, E_f = −28.579 + (0.098) − (−38.648) + (−10.714) + (−1)(3.497) = −4.04 ± 0.12 eV. It becomes −4.04 − (−6.78) + (−2.92) = −0.18 eV when Cl-rich and −4.04 − (−3.81) + (0.05) = −0.18 eV when Cl-poor.

##### Its transition levels

Its lowest states cross where E_F = (−4.04 − (−4.37))/1 = 0.33 eV, from 0 to −1. This leaves out charge +1, for which no run reached a usable energy, and which could add a level or replace one.

#### The Mn vacancy, on site Mn1

##### Charge −1

VASP printed this energy after each step of the relaxation, in eV, and then these last iterations.

```
   1 F= -.13947372E+04 E0= -.13947315E+04  d E =-.115476E-01  mag=    49.1256
   1 F= -.13947310E+04 E0= -.13947254E+04  d E =-.112989E-01  mag=    49.0243
   1 F= -.13949003E+04 E0= -.13948927E+04  d E =-.139490E+04  mag=    48.5177
   2 F= -.13960112E+04 E0= -.13960070E+04  d E =-.139601E+04  mag=    48.2492
   3 F= -.13959857E+04 E0= -.13959822E+04  d E =-.139599E+04  mag=    48.0000
   4 F= -.13953704E+04 E0= -.13953678E+04  d E =-.139537E+04  mag=    48.0000
   5 F= -.13965664E+04 E0= -.13965638E+04  d E =-.139657E+04  mag=    48.0000
   6 F= -.13964768E+04 E0= -.13964739E+04  d E =-.139648E+04  mag=    48.0000
   7 F= -.13967925E+04 E0= -.13967896E+04  d E =-.139679E+04  mag=    48.0000
   8 F= -.13970022E+04 E0= -.13969992E+04  d E =-.139700E+04  mag=    48.0000
   9 F= -.13971671E+04 E0= -.13971643E+04  d E =-.139717E+04  mag=    48.0000
  10 F= -.13972125E+04 E0= -.13972095E+04  d E =-.139721E+04  mag=    48.0000
  11 F= -.13972607E+04 E0= -.13972577E+04  d E =-.139726E+04  mag=    48.0000
  12 F= -.13973673E+04 E0= -.13973644E+04  d E =-.139737E+04  mag=    48.0000
  13 F= -.13973718E+04 E0= -.13973689E+04  d E =-.139737E+04  mag=    48.0000
  14 F= -.13971786E+04 E0= -.13971753E+04  d E =-.139718E+04  mag=    48.0000
  15 F= -.13974099E+04 E0= -.13974065E+04  d E =-.139741E+04  mag=    48.0000
  16 F= -.13972399E+04 E0= -.13972362E+04  d E =-.139724E+04  mag=    48.0000
  17 F= -.13974439E+04 E0= -.13974406E+04  d E =-.139744E+04  mag=    48.0000
  18 F= -.13972653E+04 E0= -.13972619E+04  d E =-.139727E+04  mag=    48.0000
   1 F= -.13974872E+04 E0= -.13974839E+04  d E =-.663134E-02  mag=    48.0000

       N       E                     dE             d eps       ncg     rms          rms(c)
DAV:   1    -0.139748718400E+04   -0.13975E+04   -0.37888E-02  2130   0.950E-01    0.186E+00
DAV:   2    -0.139748701351E+04    0.17049E-03   -0.12473E-02  1470   0.441E-01    0.167E+00
DAV:   3    -0.139748723676E+04   -0.22324E-03   -0.21407E-03  1320   0.294E-01
   1 F= -.13974872E+04 E0= -.13974839E+04  d E =-.663134E-02  mag=    48.0000

  free  energy   TOTEN  =     -1397.48723676 eV
  energy  without entropy=    -1397.48060541  energy(sigma->0) =    -1397.48392108
```

It started from the perfect crystal's positions, with the bonds round one or two ions bent to hold the extra charge, slightly shaken. In 21 steps F fell by 2.75 eV, E0 ended at −1397.4839 eV, and the largest force ended at 0.300 eV/Å. The relaxation hadn't ended, with about 0.14 eV still to gain, so the energy is an upper bound. The cell's moment is 48.00 μB, against 54.00 without the defect. The last 20 of those steps, a run of their own, took 390 min of wall time on 60 CPU cores.

Its atoms are Cl 1 to 72, Mn 73 to 77, Co 78 to 80, Sr 81 to 98 and Eu 99 to 107. These are the relaxed atoms nearest to the defect, and any others that moved far, with the moments that VASP found in their spheres.

| Atom | From the defect (Å) | Offset x, y, z (Å) | Moved (Å) | Moment (μB) |
|---|---|---|---|---|
| Cl22 | 2.34 | −1.48 −1.69 0.65 | 0.15 | −0.01 |
| Cl12 | 2.47 | 0.97 −1.10 −1.98 | 0.26 | 0.00 |
| Cl21 | 2.77 | 0.91 0.22 2.60 | 0.43 | 0.00 |
| Cl3 | 2.90 | −1.51 1.42 −2.03 | 0.41 | 0.00 |
| Cl46 | 3.58 | 2.99 −1.84 0.73 | 0.04 | 0.01 |
| Cl10 | 3.65 | 0.87 3.53 −0.29 | 0.04 | −0.03 |
| Sr84 | 3.96 | −1.28 −1.00 −3.61 | 0.18 | 0.00 |
| Cl6 | 3.96 | −1.42 3.00 2.16 | 0.05 | −0.02 |
| Sr81 | 4.03 | −1.33 −1.40 3.54 | 0.48 | 0.00 |
| Cl27 | 4.04 | 3.34 1.40 −1.79 | 0.16 | 0.01 |
| Mn77 | 4.22 | −1.33 −4.00 0.23 | 0.16 | −4.63 |
| Mn76 | 4.34 | −4.34 −0.07 −0.06 | 0.18 | 4.63 |
| Mn74 | 4.37 | 4.37 0.00 −0.03 | 0.11 | 4.62 |
| Cl60 | 4.38 | −3.66 −1.42 −1.94 | 0.16 | 0.01 |

VASP's levels round the last filled one were these, in eV.

```
 spin component 1
 k-point     1 :       0.2300   -0.2720    0.5000
  band No.  band energies     occupation
    484       2.6032      1.00000
    485       2.6173      0.99999
    486       2.6356      0.99862
    487       2.6372      0.99805
    488       2.6524      0.96454
    489       2.6593      0.90697
    490       2.6938      0.13184
    491       3.7434      0.00000
    492       3.7758      0.00000
    493       3.8474      0.00000
    494       3.8701      0.00000
    495       3.8783      0.00000
 spin component 2
 k-point     1 :       0.2300   -0.2720    0.5000
  band No.  band energies     occupation
    436       0.8616      1.00000
    437       0.8910      1.00000
    438       0.9939      1.00000
    439       1.0535      1.00000
    440       1.0995      1.00000
    441       1.1714      1.00000
    442       5.6713      0.00000
    443       5.9260      0.00000
    444       6.0658      0.00000
    445       6.1123      0.00000
    446       6.1230      0.00000
    447       6.1629      0.00000
```

The mean potential at the atoms differs from the perfect cell's so that +0.139 eV is added to each, and the perfect cell's highest filled level, 3.498 eV, is taken away. The shares are from VASP's projections on the atoms.

| Spin | Band | Level (eV) | Filling | Atoms spanned | Largest shares |
|---|---|---|---|---|---|
| up | 489 | −0.70 | 0.91 | 6.2 | Eu105 19%, Eu102 18%, Eu99 18% |
| up | 490 | −0.67 | 0.13 | 6.1 | Eu106 20%, Eu100 19%, Eu103 17% |
| up | 491 | 0.38 | 0.00 | 2.2 | Co79 62%, Co78 21%, Co80 14% |
| up | 492 | 0.42 | 0.00 | 2.4 | Co78 48%, Co80 43%, Co79 6% |
| down | 441 | −2.19 | 1.00 | 11.9 | Mn77 14%, Mn73 14%, Cl22 10% |
| down | 442 | 2.31 | 0.00 | 14.6 | Co79 14%, Co78 12%, Co80 12% |

The orbital that holds the hole, or part of it, spans 6.1 atoms and lies near the valence band's edge, so the hole has gone to the band. From this start the defect doesn't localise that carrier, so this isn't counted as a charge state of its own. The carrier is taken as free, which leaves out any weaker binding.

##### Charge −2

VASP printed this energy after each step of the relaxation, in eV, and then these last iterations.

```
   1 F= -.13928058E+04 E0= -.13928058E+04  d E =-.245956E-14  mag=    49.0000
   1 F= -.13940460E+04 E0= -.13940460E+04  d E =-.139405E+04  mag=    49.0000
   2 F= -.13944358E+04 E0= -.13944358E+04  d E =-.139444E+04  mag=    49.0000
   3 F= -.13943761E+04 E0= -.13943761E+04  d E =-.139438E+04  mag=    49.0000
   4 F= -.13945059E+04 E0= -.13945059E+04  d E =-.139451E+04  mag=    49.0000
   5 F= -.13944495E+04 E0= -.13944495E+04  d E =-.139445E+04  mag=    49.0000
   6 F= -.13945580E+04 E0= -.13945580E+04  d E =-.139456E+04  mag=    49.0000
   7 F= -.13945220E+04 E0= -.13945220E+04  d E =-.139452E+04  mag=    49.0000
   8 F= -.13945950E+04 E0= -.13945950E+04  d E =-.139460E+04  mag=    49.0000
   9 F= -.13945613E+04 E0= -.13945613E+04  d E =-.139456E+04  mag=    49.0000
   1 F= -.13946087E+04 E0= -.13946087E+04  d E =-.621246E-51  mag=    49.0000
   1 F= -.13945769E+04 E0= -.13945769E+04  d E =-.135819E-25  mag=    48.9970
   1 F= -.13946187E+04 E0= -.13946187E+04  d E =-.139462E+04  mag=    49.0000
   2 F= -.13946324E+04 E0= -.13946324E+04  d E =-.139463E+04  mag=    49.0000
   3 F= -.13946454E+04 E0= -.13946454E+04  d E =-.139465E+04  mag=    49.0000
   4 F= -.13946754E+04 E0= -.13946754E+04  d E =-.139468E+04  mag=    49.0000
   5 F= -.13946673E+04 E0= -.13946673E+04  d E =-.139467E+04  mag=    49.0000
   6 F= -.13947325E+04 E0= -.13947325E+04  d E =-.139473E+04  mag=    49.0000
   7 F= -.13947461E+04 E0= -.13947461E+04  d E =-.139475E+04  mag=    49.0000
   8 F= -.13947476E+04 E0= -.13947476E+04  d E =-.139475E+04  mag=    49.0000
   9 F= -.13947643E+04 E0= -.13947643E+04  d E =-.139476E+04  mag=    49.0000
  10 F= -.13947555E+04 E0= -.13947555E+04  d E =-.139476E+04  mag=    49.0000
  11 F= -.13947810E+04 E0= -.13947810E+04  d E =-.139478E+04  mag=    49.0000
  12 F= -.13947758E+04 E0= -.13947758E+04  d E =-.139478E+04  mag=    49.0000
  13 F= -.13947835E+04 E0= -.13947835E+04  d E =-.139478E+04  mag=    49.0000
  14 F= -.13947851E+04 E0= -.13947851E+04  d E =-.139479E+04  mag=    49.0000
  15 F= -.13947866E+04 E0= -.13947866E+04  d E =-.139479E+04  mag=    49.0000
  16 F= -.13947860E+04 E0= -.13947860E+04  d E =-.139479E+04  mag=    49.0000
  17 F= -.13947882E+04 E0= -.13947882E+04  d E =-.139479E+04  mag=    49.0000
  18 F= -.13947902E+04 E0= -.13947902E+04  d E =-.139479E+04  mag=    49.0000
   1 F= -.13947903E+04 E0= -.13947903E+04  d E =-.452278E-13  mag=    49.0000

       N       E                     dE             d eps       ncg     rms          rms(c)
...
DAV:   7    -0.139479195910E+04    0.49573E-03   -0.42584E-03  2910   0.256E-01    0.804E-01
DAV:   8    -0.139479157205E+04    0.38706E-03   -0.15713E-03  2385   0.173E-01    0.510E-01
DAV:   9    -0.139479126563E+04    0.30642E-03   -0.64749E-04  1575   0.149E-01    0.410E-01
DAV:  10    -0.139479083254E+04    0.43309E-03   -0.35765E-04  1395   0.147E-01    0.263E-01
DAV:  11    -0.139479028015E+04    0.55239E-03   -0.16609E-03  1950   0.174E-01    0.139E-01
DAV:  12    -0.139479027004E+04    0.10110E-04   -0.11248E-03  1755   0.151E-01
   1 F= -.13947903E+04 E0= -.13947903E+04  d E =-.452278E-13  mag=    49.0000

  free  energy   TOTEN  =     -1394.79027004 eV
  energy  without entropy=    -1394.79027004  energy(sigma->0) =    -1394.79027004
```

At this charge every ion could keep its nominal one. It started from the perfect crystal's positions, slightly shaken. In 31 steps F fell by 1.98 eV, E0 ended at −1394.7903 eV, and the largest force ended at 0.055 eV/Å. The cell's moment is 49.00 μB, against 54.00 without the defect. The last 20 of those steps, a run of their own, and the second sampling of k took 87 min of wall time on 60 CPU cores.

Its atoms are Cl 1 to 72, Mn 73 to 77, Co 78 to 80, Sr 81 to 98 and Eu 99 to 107. These are the relaxed atoms nearest to the defect, and any others that moved far, with the moments that VASP found in their spheres.

| Atom | From the defect (Å) | Offset x, y, z (Å) | Moved (Å) | Moment (μB) |
|---|---|---|---|---|
| Cl22 | 2.41 | −1.62 −1.68 0.61 | 0.21 | 0.00 |
| Cl12 | 2.52 | 0.95 −1.25 −1.96 | 0.14 | 0.00 |
| Cl21 | 2.73 | 0.89 0.24 2.57 | 0.39 | 0.00 |
| Cl3 | 2.73 | −1.61 1.18 −1.86 | 0.38 | 0.00 |
| Cl10 | 3.52 | 0.87 3.40 −0.18 | 0.17 | −0.03 |
| Cl46 | 3.57 | 2.97 −1.83 0.75 | 0.04 | 0.01 |
| Mn76 | 3.83 | −3.82 −0.37 −0.05 | 0.78 | 4.64 |
| Cl27 | 3.97 | 3.30 1.31 −1.77 | 0.07 | 0.01 |
| Sr84 | 4.04 | −1.28 −1.18 −3.65 | 0.15 | 0.00 |
| Cl6 | 4.05 | −1.44 3.08 2.20 | 0.11 | −0.02 |
| Sr81 | 4.13 | −1.34 −1.35 3.66 | 0.39 | 0.00 |
| Sr83 | 4.14 | 0.79 2.72 −3.03 | 0.47 | 0.00 |
| Mn77 | 4.26 | −1.35 −4.03 0.18 | 0.10 | −4.63 |
| Cl59 | 4.38 | 0.78 −3.11 2.99 | 0.04 | 0.00 |
| Cl60 | 4.54 | −3.64 −1.75 −2.07 | 0.52 | 0.01 |
| Cl51 | 5.74 | −5.40 1.06 −1.61 | 0.46 | 0.01 |

VASP's levels round the last filled one were these, in eV.

```
 spin component 1
 k-point     1 :       0.2300   -0.2720    0.5000
  band No.  band energies     occupation
    485       3.1313      1.00000
    486       3.1339      1.00000
    487       3.1398      1.00000
    488       3.1481      1.00000
    489       3.1517      1.00000
    490       3.1789      1.00000
    491       3.7828      0.00000
    492       3.8025      0.00000
    493       3.8649      0.00000
    494       3.8805      0.00000
    495       3.9000      0.00000
    496       4.0681      0.00000
 spin component 2
 k-point     1 :       0.2300   -0.2720    0.5000
  band No.  band energies     occupation
    436       0.7131      1.00000
    437       0.7478      1.00000
    438       0.7894      1.00000
    439       0.8459      1.00000
    440       0.9668      1.00000
    441       1.0896      1.00000
    442       5.6534      0.00000
    443       5.9133      0.00000
    444       6.0201      0.00000
    445       6.0522      0.00000
    446       6.1052      0.00000
    447       6.1750      0.00000
```

The mean potential at the atoms differs from the perfect cell's so that +0.085 eV is added to each, and the perfect cell's highest filled level, 3.498 eV, is taken away. The shares are from VASP's projections on the atoms.

| Spin | Band | Level (eV) | Filling | Atoms spanned | Largest shares |
|---|---|---|---|---|---|
| up | 490 | −0.23 | 1.00 | 3.5 | Eu106 36%, Eu103 33%, Eu100 21% |
| up | 491 | 0.37 | 0.00 | 2.7 | Co79 53%, Co78 22%, Co80 21% |
| up | 492 | 0.39 | 0.00 | 2.4 | Co78 47%, Co80 43%, Co79 6% |
| down | 441 | −2.32 | 1.00 | 8.5 | Mn73 24%, Cl6 17%, Cl58 11% |
| down | 442 | 2.24 | 0.00 | 12.9 | Mn74 18%, Co79 13%, Co78 11% |

VASP's potentials at the atoms were these, in eV.

```
       1 -96.5058       2 -95.5498       3 -95.6006       4 -96.3592       5 -95.6441
       6 -95.4523       7 -96.2828       8 -95.7973       9 -95.8646      10 -96.1348
      11 -95.3251      12 -94.8500      13 -95.5622      14 -96.6446      15 -95.6774
      16 -96.0608      17 -95.9081      18 -95.9763      19 -95.6491      20 -96.1191
      21 -94.7807      22 -95.8941      23 -96.4015      24 -95.6052      25 -96.4804
      26 -95.5494      27 -96.3549      28 -96.5664      29 -95.7178      30 -95.6190
      31 -96.2265      32 -95.8135      33 -95.8488      34 -96.2496      35 -95.3382
      36 -96.0876      37 -95.5668      38 -96.6947      39 -95.7376      40 -96.0363
      41 -95.8854      42 -96.0059      43 -95.6294      44 -96.1640      45 -95.9279
      46 -96.1776      47 -96.4251      48 -95.5960      49 -96.4615      50 -95.5481
      51 -95.8774      52 -96.4553      53 -95.6347      54 -95.5070      55 -96.2395
      56 -95.8205      57 -95.8866      58 -96.0262      59 -95.3195      60 -96.0019
      61 -95.5350      62 -96.7371      63 -95.7924      64 -96.0151      65 -95.8778
      66 -95.9904      67 -95.7648      68 -96.0641      69 -95.7981      70 -96.1298
      71 -96.3552      72 -95.5356      73 -77.3506      74 -77.8136      75 -77.4613
      76 -77.6448      77 -77.3953      78 -92.4830      79 -92.4864      80 -92.4745
      81 -42.2256      82 -42.4835      83 -42.7276      84 -42.5876      85 -42.1383
      86 -42.4457      87 -42.2804      88 -42.4793      89 -42.8547      90 -42.7784
      91 -42.2290      92 -42.5077      93 -42.4425      94 -42.4483      95 -42.4235
      96 -42.9881      97 -42.2104      98 -42.4734      99 -43.6690     100 -43.5997
     101 -44.1592     102 -43.6532     103 -43.5911     104 -44.1962     105 -43.6654
     106 -43.5890     107 -44.2226
```

The point-charge model gives +0.438 eV for the images. Beyond 4.87 Å the 88 far atoms' potentials differ from the model's by +0.056 V, with a scatter of 0.082 V. So E_corr = 0.438 − (−2)(0.056) = +0.549 eV.

E_defect − E_perfect = −1394.7903 − (−1416.0807) = 21.290 eV.

With the second sampling of k the same atoms gave this.

```
   1 F= -.13947543E+04 E0= -.13947543E+04  d E =-.116836E-18  mag=    49.0000
```

There the difference is −1394.7543 − (−1416.0106) = 21.256 eV. The error bar is √(0.034² + 0.164² + 0.002²), which is rounded to 0.17 eV.

Against the pure elements, with E_F = 0, E_f = 21.290 + (0.549) + (−11.303) + (−2)(3.497) = 3.54 ± 0.17 eV. It becomes 3.54 + (−5.69) = −2.15 eV when Cl-rich and 3.54 + (−2.71) = 0.83 eV when Cl-poor.

#### The Mn interstitial, from void 2

##### Charge +1

VASP printed this energy after each step of the relaxation, in eV, and then these last iterations.

```
   1 F= -.14318725E+04 E0= -.14318725E+04  d E =-.228074E-27  mag=    60.0000
   1 F= -.14324816E+04 E0= -.14324816E+04  d E =-.143248E+04  mag=    60.0000
   2 F= -.14326640E+04 E0= -.14326640E+04  d E =-.143266E+04  mag=    60.0000
   3 F= -.14328328E+04 E0= -.14328328E+04  d E =-.143283E+04  mag=    60.0000
   4 F= -.14329288E+04 E0= -.14329288E+04  d E =-.143293E+04  mag=    60.0000
   5 F= -.14329032E+04 E0= -.14329032E+04  d E =-.143290E+04  mag=    60.0000
   6 F= -.14329802E+04 E0= -.14329802E+04  d E =-.143298E+04  mag=    60.0000
   7 F= -.14330085E+04 E0= -.14330085E+04  d E =-.143301E+04  mag=    60.0000
   8 F= -.14329038E+04 E0= -.14329038E+04  d E =-.143290E+04  mag=    60.0000
   9 F= -.14330386E+04 E0= -.14330386E+04  d E =-.143304E+04  mag=    60.0000
  10 F= -.14330475E+04 E0= -.14330475E+04  d E =-.143305E+04  mag=    60.0000
  11 F= -.14330150E+04 E0= -.14330150E+04  d E =-.143301E+04  mag=    60.0000
  12 F= -.14330098E+04 E0= -.14330098E+04  d E =-.143301E+04  mag=    60.0000
  13 F= -.14329800E+04 E0= -.14329800E+04  d E =-.143298E+04  mag=    60.0000
  14 F= -.14330416E+04 E0= -.14330416E+04  d E =-.143304E+04  mag=    60.0000
  15 F= -.14330295E+04 E0= -.14330295E+04  d E =-.143303E+04  mag=    60.0000
  16 F= -.14330545E+04 E0= -.14330545E+04  d E =-.143305E+04  mag=    60.0000
  17 F= -.14328159E+04 E0= -.14328159E+04  d E =-.143282E+04  mag=    60.0000
  18 F= -.14330390E+04 E0= -.14330390E+04  d E =-.143304E+04  mag=    60.0000
  19 F= -.14328367E+04 E0= -.14328367E+04  d E =-.143284E+04  mag=    60.0000
  20 F= -.14329878E+04 E0= -.14329878E+04  d E =-.143299E+04  mag=    60.0000
  21 F= -.14329823E+04 E0= -.14329823E+04  d E =-.143298E+04  mag=    60.0000
  22 F= -.14329919E+04 E0= -.14329919E+04  d E =-.143299E+04  mag=    60.0000
  23 F= -.14323900E+04 E0= -.14323900E+04  d E =-.143239E+04  mag=    60.0000
   1 F= -.14330018E+04 E0= -.14330018E+04  d E =-.376102E-22  mag=    60.0000
   1 F= -.14330182E+04 E0= -.14330182E+04  d E =-.133813E-48  mag=    60.0000
   1 F= -.14330444E+04 E0= -.14330444E+04  d E =-.143304E+04  mag=    60.0000
   2 F= -.14330288E+04 E0= -.14330288E+04  d E =-.143303E+04  mag=    60.0000
   3 F= -.14328997E+04 E0= -.14328997E+04  d E =-.143290E+04  mag=    60.0000
   4 F= -.14330160E+04 E0= -.14330160E+04  d E =-.143302E+04  mag=    60.0000
   5 F= -.14330468E+04 E0= -.14330468E+04  d E =-.143305E+04  mag=    60.0000
   6 F= -.14330129E+04 E0= -.14330129E+04  d E =-.143301E+04  mag=    60.0000
   7 F= -.14330471E+04 E0= -.14330471E+04  d E =-.143305E+04  mag=    60.0000
   8 F= -.14330507E+04 E0= -.14330507E+04  d E =-.143305E+04  mag=    60.0000
   9 F= -.14328901E+04 E0= -.14328901E+04  d E =-.143289E+04  mag=    60.0000
  10 F= -.14330227E+04 E0= -.14330227E+04  d E =-.143302E+04  mag=    60.0000
  11 F= -.14330493E+04 E0= -.14330493E+04  d E =-.143305E+04  mag=    60.0000
   1 F= -.14330572E+04 E0= -.14330572E+04  d E =-.382792E-23  mag=    60.0000

       N       E                     dE             d eps       ncg     rms          rms(c)
DAV:   1    -0.143305708301E+04   -0.14331E+04   -0.51925E-03  1544   0.474E-01    0.293E-01
DAV:   2    -0.143305716251E+04   -0.79496E-04   -0.94968E-04  1264   0.173E-01    0.260E-01
DAV:   3    -0.143305721987E+04   -0.57364E-04   -0.59390E-04  1208   0.260E-01
   1 F= -.14330572E+04 E0= -.14330572E+04  d E =-.382792E-23  mag=    60.0000

  free  energy   TOTEN  =     -1433.05721987 eV
  energy  without entropy=    -1433.05721987  energy(sigma->0) =    -1433.05721987
```

It has 1 electron more than the nominal charges would give. It started from PET-OMat's structure, with the bonds round one or two ions bent to hold the extra charge, slightly shaken. In 38 steps F fell by 1.18 eV, E0 ended at −1433.0572 eV, and the largest force ended at 0.176 eV/Å. The cell's moment is 60.00 μB, against 54.00 without the defect. The last 13 of those steps, a run of their own, took 450 min of wall time on 16 CPU cores.

Its atoms are Cl 1 to 72, Mn 73 to 79, Co 80 to 82, Sr 83 to 100 and Eu 101 to 109. These are the relaxed atoms nearest to the defect, and any others that moved far, with the moments that VASP found in their spheres.

| Atom | From the defect (Å) | Offset x, y, z (Å) | Moved (Å) | Moment (μB) |
|---|---|---|---|---|
| Mn79 (the defect's) | 0.00 | 0.00 0.00 0.00 |  | 4.59 |
| Cl1 | 2.39 | −0.06 2.20 0.91 | 0.48 | 0.00 |
| Cl7 | 2.42 | −0.02 −2.39 −0.34 | 0.63 | 0.00 |
| Cl26 | 2.44 | 1.90 0.51 −1.43 | 0.33 | 0.01 |
| Cl2 | 2.44 | −1.96 0.46 −1.38 | 0.49 | 0.01 |
| Co80 | 2.64 | −0.11 −1.73 2.00 | 1.24 | −1.93 |
| Cl38 | 3.52 | 2.33 −1.79 1.94 | 0.20 | −0.03 |
| Eu102 | 3.63 | −0.07 2.35 −2.76 | 0.24 | 6.64 |
| Cl14 | 3.68 | −2.52 −1.92 1.86 | 0.29 | −0.04 |
| Cl23 | 4.00 | −0.14 −0.52 3.96 | 0.11 | −0.01 |
| Eu104 | 4.11 | 2.22 −2.08 −2.76 | 0.17 | 6.64 |
| Eu101 | 4.19 | −2.37 −2.09 −2.74 | 0.16 | 6.64 |
| Cl8 | 4.26 | −0.06 −0.23 −4.26 | 0.07 | −0.01 |
| Cl39 | 4.54 | 2.14 1.79 3.58 | 0.06 | −0.01 |

These pairs are much closer than any of their kind in the perfect crystal: Co–Mn at 2.64 Å, Eu–Mn at 3.63 Å, Co–Eu at 3.83 Å and Co–Eu at 3.99 Å.

VASP's levels round the last filled one were these, in eV.

```
 spin component 1
 k-point     1 :       0.2300   -0.2720    0.5000
  band No.  band energies     occupation
    502       3.3426      1.00000
    503       3.3525      1.00000
    504       3.3676      1.00000
    505       3.3838      1.00000
    506       3.3872      1.00000
    507       3.4066      1.00000
    508       4.0327      0.00000
    509       4.0618      0.00000
    510       4.1523      0.00000
    511       4.2526      0.00000
    512       4.3178      0.00000
    513       4.5198      0.00000
 spin component 2
 k-point     1 :       0.2300   -0.2720    0.5000
  band No.  band energies     occupation
    442       1.0236      1.00000
    443       1.0678      1.00000
    444       1.1684      1.00000
    445       1.2222      1.00000
    446       1.2450      1.00000
    447       1.5488      1.00000
    448       5.1403      0.00000
    449       5.7184      0.00000
    450       5.8047      0.00000
    451       5.9333      0.00000
    452       5.9657      0.00000
    453       6.0044      0.00000
```

The mean potential at the atoms differs from the perfect cell's so that −0.095 eV is added to each, and the perfect cell's highest filled level, 3.498 eV, is taken away. The shares are from VASP's projections on the atoms.

| Spin | Band | Level (eV) | Filling | Atoms spanned | Largest shares |
|---|---|---|---|---|---|
| up | 507 | −0.19 | 1.00 | 1.3 | Eu107 87%, Eu105 6%, Eu102 3% |
| up | 508 | 0.44 | 0.00 | 2.2 | Co82 52%, Co81 44% |
| down | 447 | −2.04 | 1.00 | 2.3 | Co80 64%, Cl23 8%, Cl14 8% |
| down | 448 | 1.55 | 0.00 | 2.6 | Mn79 56%, Co80 25%, Cl23 3% |

VASP's potentials at the atoms were these, in eV.

```
       1 -96.4585       2 -96.2772       3 -96.1479       4 -96.1156       5 -95.4337
       6 -95.3545       7 -96.6225       8 -95.5619       9 -95.6736      10 -96.0018
      11 -95.1312      12 -95.8084      13 -95.3228      14 -96.4596      15 -95.4690
      16 -95.7555      17 -95.5941      18 -95.7368      19 -95.3848      20 -95.9321
      21 -95.6521      22 -96.0605      23 -96.2504      24 -95.3785      25 -96.2621
      26 -96.4070      27 -96.2082      28 -96.2642      29 -95.5276      30 -95.3712
      31 -95.9692      32 -95.5410      33 -95.7474      34 -95.9848      35 -95.1157
      36 -95.8747      37 -95.3849      38 -96.5620      39 -95.4071      40 -95.7664
      41 -95.6128      42 -95.6897      43 -95.4121      44 -95.9590      45 -95.7431
      46 -96.1127      47 -96.1090      48 -95.4087      49 -96.2115      50 -95.2450
      51 -96.1438      52 -96.6399      53 -95.4598      54 -95.3140      55 -95.9589
      56 -95.5654      57 -95.5776      58 -96.0101      59 -95.1219      60 -95.8796
      61 -95.3181      62 -96.6316      63 -95.5222      64 -95.7499      65 -95.6272
      66 -95.7773      67 -95.4211      68 -95.9697      69 -95.6878      70 -96.0626
      71 -96.1162      72 -95.3159      73 -77.6251      74 -77.2659      75 -77.6623
      76 -77.2241      77 -77.6327      78 -77.2465      79 -77.7950      80 -88.9328
      81 -92.2726      82 -92.2370      83 -42.1087      84 -42.1667      85 -42.4435
      86 -42.6653      87 -41.9512      88 -42.1594      89 -42.1173      90 -42.1608
      91 -42.4374      92 -42.7385      93 -41.9689      94 -42.1924      95 -42.1083
      96 -42.2007      97 -42.4907      98 -42.6731      99 -41.9534     100 -42.1541
     101 -43.4557     102 -43.3980     103 -43.9354     104 -43.5147     105 -43.3899
     106 -43.8799     107 -43.3450     108 -43.4620     109 -43.9489
```

Co80, 2.6 Å away, lies 3.6 V from the far atoms' median, and its moment has gone from −2.77 to −1.93 μB, so it holds a carrier. So the alignment leaves out Cl52.

The point-charge model gives +0.110 eV for the images. Beyond 4.87 Å the 85 remaining far atoms' potentials differ from the model's by −0.058 V, with a scatter of 0.092 V. So E_corr = 0.110 − (+1)(−0.058) = +0.168 eV.

E_defect − E_perfect = −1433.0572 − (−1416.0807) = −16.976 eV.

The error bar lacks the part for the sampling of k, which wasn't measured. The error bar is √(0.000² + 0.092² + 0.021²), which is rounded to 0.10 eV.

Against the pure elements, with E_F = 0, E_f = −16.976 + (0.168) − (−11.303) + (+1)(3.497) = −2.01 ± 0.10 eV. It becomes −2.01 − (−5.69) = 3.68 eV when Cl-rich and −2.01 − (−2.71) = 0.70 eV when Cl-poor.

##### Charge 0

VASP printed this energy after each step of the relaxation, in eV, and then these last iterations.

```
   1 F= -.14280602E+04 E0= -.14280602E+04  d E =-.319135E-13  mag=    61.0000
   1 F= -.14288095E+04 E0= -.14288095E+04  d E =-.142881E+04  mag=    61.0000
   2 F= -.14290469E+04 E0= -.14290469E+04  d E =-.142905E+04  mag=    61.0000
   3 F= -.14291451E+04 E0= -.14291451E+04  d E =-.142915E+04  mag=    61.0000
   4 F= -.14291982E+04 E0= -.14291982E+04  d E =-.142920E+04  mag=    61.0000
   5 F= -.14292258E+04 E0= -.14292258E+04  d E =-.142923E+04  mag=    61.0000
   6 F= -.14291534E+04 E0= -.14291534E+04  d E =-.142915E+04  mag=    61.0000
   7 F= -.14292295E+04 E0= -.14292295E+04  d E =-.142923E+04  mag=    61.0000
   8 F= -.14292147E+04 E0= -.14292147E+04  d E =-.142921E+04  mag=    61.0000
   9 F= -.14292367E+04 E0= -.14292367E+04  d E =-.142924E+04  mag=    61.0000
  10 F= -.14283003E+04 E0= -.14283003E+04  d E =-.142830E+04  mag=    61.0000
  11 F= -.14292048E+04 E0= -.14292048E+04  d E =-.142920E+04  mag=    61.0000
   1 F= -.14292292E+04 E0= -.14292292E+04  d E =-.953960E-19  mag=    61.0000

       N       E                     dE             d eps       ncg     rms          rms(c)
DAV:   1    -0.142922898341E+04   -0.14292E+04   -0.55450E-03  1440   0.449E-01    0.594E-01
DAV:   2    -0.142922913075E+04   -0.14733E-03   -0.13357E-03  1256   0.201E-01    0.633E-01
DAV:   3    -0.142922918679E+04   -0.56044E-04   -0.56455E-04  1208   0.183E-01
   1 F= -.14292292E+04 E0= -.14292292E+04  d E =-.953960E-19  mag=    61.0000

  free  energy   TOTEN  =     -1429.22918679 eV
  energy  without entropy=    -1429.22918679  energy(sigma->0) =    -1429.22918679
```

It has 2 electrons more than the nominal charges would give. It started from PET-OMat's structure, with the bonds round one or two ions bent to hold the extra charge, slightly shaken. In 13 steps F fell by 1.17 eV, E0 ended at −1429.2292 eV, and the largest force ended at 0.249 eV/Å. The cell's moment is 61.00 μB, against 54.00 without the defect. The relaxation and the second sampling of k took 440 min of wall time on 16 CPU cores.

Its atoms are Cl 1 to 72, Mn 73 to 79, Co 80 to 82, Sr 83 to 100 and Eu 101 to 109. These are the relaxed atoms nearest to the defect, and any others that moved far, with the moments that VASP found in their spheres.

| Atom | From the defect (Å) | Offset x, y, z (Å) | Moved (Å) | Moment (μB) |
|---|---|---|---|---|
| Mn79 (the defect's) | 0.00 | 0.00 0.00 0.00 |  | 4.61 |
| Cl1 | 2.38 | 0.01 2.23 0.83 | 0.60 | 0.00 |
| Cl2 | 2.44 | −1.91 0.44 −1.46 | 0.42 | 0.01 |
| Cl7 | 2.46 | 0.05 −2.42 −0.43 | 0.56 | −0.01 |
| Cl26 | 2.47 | 1.94 0.44 −1.47 | 0.38 | 0.01 |
| Co80 | 2.65 | 0.00 −1.84 1.91 | 1.25 | −1.96 |
| Cl38 | 3.57 | 2.45 −1.83 1.85 | 0.21 | −0.03 |
| Eu102 | 3.63 | 0.02 2.30 −2.80 | 0.25 | 6.64 |
| Cl14 | 3.68 | −2.38 −2.09 1.86 | 0.34 | −0.02 |
| Cl23 | 3.95 | −0.03 −0.58 3.91 | 0.09 | −0.01 |
| Eu104 | 4.21 | 2.31 −2.15 −2.79 | 0.14 | 6.64 |
| Eu101 | 4.21 | −2.35 −2.17 −2.74 | 0.16 | 6.64 |
| Cl8 | 4.34 | 0.02 −0.28 −4.33 | 0.04 | −0.01 |
| Cl39 | 4.48 | 2.22 1.74 3.49 | 0.09 | −0.01 |
| Cl49 | 4.95 | −4.47 2.05 0.61 | 0.50 | −0.03 |

These pairs are much closer than any of their kind in the perfect crystal: Co–Mn at 2.65 Å, Eu–Mn at 3.63 Å, Co–Eu at 3.72 Å and Co–Eu at 3.93 Å.

VASP's levels round the last filled one were these, in eV.

```
 spin component 1
 k-point     1 :       0.2300   -0.2720    0.5000
  band No.  band energies     occupation
    503       3.4826      1.00000
    504       3.4845      1.00000
    505       3.5001      1.00000
    506       3.5340      1.00000
    507       3.5520      1.00000
    508       3.6062      1.00000
    509       4.1935      0.00000
    510       4.3511      0.00000
    511       4.6058      0.00000
    512       5.3145      0.00000
    513       5.8318      0.00000
    514       6.0257      0.00000
 spin component 2
 k-point     1 :       0.2300   -0.2720    0.5000
  band No.  band energies     occupation
    442       1.2867      1.00000
    443       1.6642      1.00000
    444       2.2942      1.00000
    445       2.5195      1.00000
    446       2.5420      1.00000
    447       2.5903      1.00000
    448       5.1987      0.00000
    449       5.7023      0.00000
    450       5.8204      0.00000
    451       5.9292      0.00000
    452       5.9588      0.00000
    453       5.9840      0.00000
```

The mean potential at the atoms differs from the perfect cell's so that −0.125 eV is added to each, and the perfect cell's highest filled level, 3.498 eV, is taken away. The shares are from VASP's projections on the atoms.

| Spin | Band | Level (eV) | Filling | Atoms spanned | Largest shares |
|---|---|---|---|---|---|
| up | 508 | −0.02 | 1.00 | 1.6 | Co82 79%, Eu107 13%, Eu101 3% |
| up | 509 | 0.57 | 0.00 | 1.2 | Co81 93% |
| down | 447 | −1.03 | 1.00 | 1.1 | Co82 94%, Cl55 4% |
| down | 448 | 1.58 | 0.00 | 2.4 | Mn79 59%, Co80 23%, Cl7 3% |

E_defect − E_perfect = −1429.2292 − (−1416.0807) = −13.148 eV.

With the second sampling of k the same atoms gave this.

```
   1 F= -.14291724E+04 E0= -.14291724E+04  d E =-.176682E-30  mag=    61.0000
```

There the difference is −1429.1724 − (−1416.0106) = −13.162 eV. The error bar is √(0.013² + 0.034²), which is rounded to 0.04 eV.

Against the pure elements, with E_F = 0, E_f = −13.148 − (−11.303) = −1.85 ± 0.04 eV. It becomes −1.85 − (−5.69) = 3.84 eV when Cl-rich and −1.85 − (−2.71) = 0.87 eV when Cl-poor.

##### Charge 0, another start, from void 5

VASP printed this energy after each step of the relaxation, in eV, and then these last iterations.

```
   1 F= -.14189403E+04 E0= -.14189402E+04  d E =-.921465E-04  mag=    57.0000
   1 F= -.14237694E+04 E0= -.14237670E+04  d E =-.142377E+04  mag=    57.1889
   2 F= -.14253998E+04 E0= -.14253961E+04  d E =-.142540E+04  mag=    57.3592
   3 F= -.14259911E+04 E0= -.14259859E+04  d E =-.142599E+04  mag=    57.6731
   4 F= -.14262433E+04 E0= -.14262377E+04  d E =-.142624E+04  mag=    57.9507
   5 F= -.14265617E+04 E0= -.14265570E+04  d E =-.142656E+04  mag=    58.4411
   6 F= -.14267118E+04 E0= -.14267118E+04  d E =-.142671E+04  mag=    59.0000
   7 F= -.14270498E+04 E0= -.14270498E+04  d E =-.142705E+04  mag=    59.0000
   1 F= -.14270772E+04 E0= -.14270772E+04  d E =-.635982E-13  mag=    59.0000
   1 F= -.14270774E+04 E0= -.14270774E+04  d E =-.104180E-13  mag=    59.0000
   1 F= -.14273338E+04 E0= -.14273338E+04  d E =-.142733E+04  mag=    59.0000
   2 F= -.14275169E+04 E0= -.14275169E+04  d E =-.142752E+04  mag=    59.0000
   3 F= -.14276078E+04 E0= -.14276078E+04  d E =-.142761E+04  mag=    59.0000
   4 F= -.14277425E+04 E0= -.14277425E+04  d E =-.142774E+04  mag=    59.0000
   5 F= -.14277927E+04 E0= -.14277927E+04  d E =-.142779E+04  mag=    59.0000
   6 F= -.14279058E+04 E0= -.14279058E+04  d E =-.142791E+04  mag=    59.0000
   7 F= -.14279769E+04 E0= -.14279769E+04  d E =-.142798E+04  mag=    59.0000
   8 F= -.14279721E+04 E0= -.14279721E+04  d E =-.142797E+04  mag=    59.0000
   9 F= -.14280356E+04 E0= -.14280356E+04  d E =-.142804E+04  mag=    59.0000
  10 F= -.14280645E+04 E0= -.14280645E+04  d E =-.142806E+04  mag=    59.0000
  11 F= -.14280701E+04 E0= -.14280701E+04  d E =-.142807E+04  mag=    59.0000
  12 F= -.14281089E+04 E0= -.14281089E+04  d E =-.142811E+04  mag=    59.0000
  13 F= -.14280734E+04 E0= -.14280734E+04  d E =-.142807E+04  mag=    59.0000
  14 F= -.14281349E+04 E0= -.14281349E+04  d E =-.142813E+04  mag=    59.0000
  15 F= -.14281220E+04 E0= -.14281220E+04  d E =-.142812E+04  mag=    59.0000
  16 F= -.14281650E+04 E0= -.14281650E+04  d E =-.142816E+04  mag=    59.0000
  17 F= -.14281503E+04 E0= -.14281503E+04  d E =-.142815E+04  mag=    59.0000
  18 F= -.14281697E+04 E0= -.14281697E+04  d E =-.142817E+04  mag=    59.0000
  19 F= -.14278516E+04 E0= -.14278516E+04  d E =-.142785E+04  mag=    59.0000
  20 F= -.14281181E+04 E0= -.14281181E+04  d E =-.142812E+04  mag=    59.0000
  21 F= -.14281724E+04 E0= -.14281724E+04  d E =-.142817E+04  mag=    59.0000
  22 F= -.14281143E+04 E0= -.14281143E+04  d E =-.142811E+04  mag=    59.0000
  23 F= -.14281635E+04 E0= -.14281635E+04  d E =-.142816E+04  mag=    59.0000
  24 F= -.14281744E+04 E0= -.14281744E+04  d E =-.142817E+04  mag=    59.0000
  25 F= -.14279459E+04 E0= -.14279459E+04  d E =-.142795E+04  mag=    59.0000
   1 F= -.14281863E+04 E0= -.14281863E+04  d E =-.364257E-23  mag=    59.0000

       N       E                     dE             d eps       ncg     rms          rms(c)
DAV:   1    -0.142818613419E+04   -0.14282E+04   -0.91022E-03  1544   0.539E-01    0.822E-01
DAV:   2    -0.142818623886E+04   -0.10467E-03   -0.12054E-03  1264   0.209E-01    0.840E-01
DAV:   3    -0.142818626285E+04   -0.23991E-04   -0.58645E-04  1200   0.231E-01
   1 F= -.14281863E+04 E0= -.14281863E+04  d E =-.364257E-23  mag=    59.0000

  free  energy   TOTEN  =     -1428.18626285 eV
  energy  without entropy=    -1428.18626285  energy(sigma->0) =    -1428.18626285
```

It has 2 electrons more than the nominal charges would give. It started from PET-OMAD's structure, with the bonds round one or two ions bent to hold the extra charge, slightly shaken. In 36 steps F fell by 9.25 eV, E0 ended at −1428.1863 eV, and the largest force ended at 0.327 eV/Å. The cell's moment is 59.00 μB, against 54.00 without the defect. The last 27 of those steps, a run of their own, took 450 min of wall time on 16 CPU cores.

Its atoms are Cl 1 to 72, Mn 73 to 79, Co 80 to 82, Sr 83 to 100 and Eu 101 to 109. These are the relaxed atoms nearest to the defect, and any others that moved far, with the moments that VASP found in their spheres.

| Atom | From the defect (Å) | Offset x, y, z (Å) | Moved (Å) | Moment (μB) |
|---|---|---|---|---|
| Mn79 (the defect's) | 0.00 | 0.00 0.00 0.00 |  | 4.61 |
| Cl46 | 2.44 | 2.44 −0.06 0.05 | 0.59 | 0.00 |
| Cl22 | 2.45 | −2.44 0.11 0.13 | 0.35 | 0.00 |
| Cl59 | 2.53 | −0.04 −1.04 2.31 | 0.16 | 0.02 |
| Cl12 | 2.54 | −0.01 1.22 −2.23 | 0.43 | 0.03 |
| Cl58 | 2.57 | −0.07 −2.38 −0.96 | 0.50 | −0.01 |
| Cl21 | 2.57 | 0.08 2.22 1.29 | 0.42 | 0.02 |
| Mn73 | 3.38 | 0.83 3.18 −0.81 | 1.97 | 4.33 |
| Mn78 | 3.43 | −2.56 −2.19 −0.63 | 0.44 | −4.62 |
| Mn74 | 3.47 | 2.38 −2.41 −0.79 | 0.55 | −4.62 |
| Sr89 | 4.03 | 2.32 0.47 3.26 | 0.21 | 0.00 |
| Cl20 | 4.11 | 2.30 −1.34 −3.13 | 0.18 | −0.02 |
| Sr83 | 4.11 | −2.45 0.39 3.28 | 0.26 | 0.00 |
| Cl68 | 4.13 | −2.37 −1.40 −3.07 | 0.15 | −0.02 |
| Mn75 | 4.54 | 3.61 2.67 −0.69 | 0.43 | 4.38 |
| Cl27 | 5.17 | 2.18 3.71 −2.86 | 0.46 | −0.01 |
| Cl3 | 5.24 | −2.37 3.95 −2.48 | 0.47 | −0.01 |
| Cl36 | 5.26 | 4.46 1.27 −2.48 | 0.34 | 0.00 |
| Cl51 | 5.73 | −1.98 −4.89 −2.25 | 0.34 | 0.00 |
| Cl34 | 5.82 | −4.71 −3.23 −1.13 | 0.45 | −0.02 |
| Sr91 | 6.93 | −4.60 −3.03 −4.21 | 0.35 | 0.00 |

These pairs are much closer than any of their kind in the perfect crystal: Mn–Mn at 2.83 Å, Mn–Mn at 3.38 Å, Mn–Mn at 3.43 Å and Mn–Mn at 3.47 Å.

VASP's levels round the last filled one were these, in eV.

```
 spin component 1
 k-point     1 :       0.2300   -0.2720    0.5000
  band No.  band energies     occupation
    502       3.6770      1.00000
    503       3.6884      1.00000
    504       3.6986      1.00000
    505       3.7039      1.00000
    506       3.7209      1.00000
    507       3.8361      1.00000
    508       4.1965      0.00000
    509       4.5258      0.00000
    510       4.5935      0.00000
    511       4.8283      0.00000
    512       5.1377      0.00000
    513       5.5319      0.00000
 spin component 2
 k-point     1 :       0.2300   -0.2720    0.5000
  band No.  band energies     occupation
    443       0.8838      1.00000
    444       1.0654      1.00000
    445       1.3833      1.00000
    446       1.4301      1.00000
    447       1.7147      1.00000
    448       3.4262      1.00000
    449       5.6550      0.00000
    450       5.7532      0.00000
    451       5.8166      0.00000
    452       5.9304      0.00000
    453       5.9597      0.00000
    454       6.0005      0.00000
```

The mean potential at the atoms differs from the perfect cell's so that −0.113 eV is added to each, and the perfect cell's highest filled level, 3.498 eV, is taken away. The shares are from VASP's projections on the atoms.

| Spin | Band | Level (eV) | Filling | Atoms spanned | Largest shares |
|---|---|---|---|---|---|
| up | 506 | 0.11 | 1.00 | 3 | Eu108 47%, Eu101 33%, Eu102 6% |
| up | 507 | 0.23 | 1.00 | 2 | Co80 64%, Co82 29% |
| up | 508 | 0.59 | 0.00 | 2.3 | Co82 60%, Co80 27%, Co81 7% |
| down | 448 | −0.18 | 1.00 | 2.7 | Mn73 45%, Mn75 40%, Cl27 5% |
| down | 449 | 2.04 | 0.00 | 3.2 | Mn77 54%, Mn76 11%, Mn75 6% |

E_defect − E_perfect = −1428.1863 − (−1416.0807) = −12.106 eV.

The error bar lacks the part for the sampling of k, which wasn't measured. The error bar is √(0.000² + 0.019²), which is rounded to 0.02 eV.

Against the pure elements, with E_F = 0, E_f = −12.106 − (−11.303) = −0.80 ± 0.02 eV. It becomes −0.80 − (−5.69) = 4.88 eV when Cl-rich and −0.80 − (−2.71) = 1.91 eV when Cl-poor. The first start shown for this charge has a formation energy lower by 1.043 eV, and that one counts.

##### Charge −1

VASP printed this energy after each step of the relaxation, in eV, and then these last iterations.

```
   1 F= -.14230895E+04 E0= -.14230895E+04  d E =-.831101E-30  mag=    63.9999
   1 F= -.14248640E+04 E0= -.14248640E+04  d E =-.187772E-46  mag=    62.0000
   1 F= -.14251944E+04 E0= -.14251944E+04  d E =-.276592E-27  mag=    62.0000
   1 F= -.14252842E+04 E0= -.14252842E+04  d E =-.107934E-17  mag=    61.9998
   1 F= -.14253072E+04 E0= -.14253072E+04  d E =-.544494E-21  mag=    62.0000
   1 F= -.14253542E+04 E0= -.14253542E+04  d E =-.118758E-35  mag=    62.0000
   1 F= -.14251800E+04 E0= -.14251800E+04  d E =-.826145E-23  mag=    62.0000
   1 F= -.14247359E+04 E0= -.14247359E+04  d E =-.852238E-13  mag=    61.9929
   1 F= -.14251964E+04 E0= -.14251964E+04  d E =-.142520E+04  mag=    62.0000
   2 F= -.14252881E+04 E0= -.14252881E+04  d E =-.142529E+04  mag=    62.0000
   3 F= -.14253155E+04 E0= -.14253155E+04  d E =-.142532E+04  mag=    62.0000
   4 F= -.14253402E+04 E0= -.14253402E+04  d E =-.142534E+04  mag=    62.0000
   5 F= -.14253532E+04 E0= -.14253532E+04  d E =-.142535E+04  mag=    62.0000
   6 F= -.14253581E+04 E0= -.14253581E+04  d E =-.142536E+04  mag=    62.0000
   7 F= -.14253623E+04 E0= -.14253623E+04  d E =-.142536E+04  mag=    62.0000
   8 F= -.14253626E+04 E0= -.14253626E+04  d E =-.142536E+04  mag=    62.0000
   9 F= -.14253646E+04 E0= -.14253646E+04  d E =-.142536E+04  mag=    62.0000
  10 F= -.14253696E+04 E0= -.14253696E+04  d E =-.142537E+04  mag=    62.0000
  11 F= -.14253745E+04 E0= -.14253745E+04  d E =-.142537E+04  mag=    62.0000
  12 F= -.14253764E+04 E0= -.14253764E+04  d E =-.142538E+04  mag=    62.0000
  13 F= -.14253772E+04 E0= -.14253772E+04  d E =-.142538E+04  mag=    62.0000
  14 F= -.14253788E+04 E0= -.14253788E+04  d E =-.142538E+04  mag=    62.0000
  15 F= -.14253768E+04 E0= -.14253768E+04  d E =-.142538E+04  mag=    62.0000
  16 F= -.14253774E+04 E0= -.14253774E+04  d E =-.142538E+04  mag=    62.0000
  17 F= -.14253790E+04 E0= -.14253790E+04  d E =-.142538E+04  mag=    62.0000
  18 F= -.14253801E+04 E0= -.14253801E+04  d E =-.142538E+04  mag=    62.0000
   1 F= -.14253827E+04 E0= -.14253827E+04  d E =-.589166E-41  mag=    62.0000
   1 F= -.14253663E+04 E0= -.14253663E+04  d E =-.410112E-13  mag=    62.0015
   1 F= -.14253912E+04 E0= -.14253912E+04  d E =-.145480E-11  mag=    62.0000

       N       E                     dE             d eps       ncg     rms          rms(c)
DAV:   1    -0.142539098391E+04   -0.14254E+04   -0.63645E-03  1560   0.341E-01    0.292E-01
DAV:   2    -0.142539113181E+04   -0.14790E-03   -0.15413E-03  1455   0.230E-01    0.260E-01
DAV:   3    -0.142539119398E+04   -0.62169E-04   -0.62525E-04  1395   0.170E-01
   1 F= -.14253912E+04 E0= -.14253912E+04  d E =-.145480E-11  mag=    62.0000

  free  energy   TOTEN  =     -1425.39119398 eV
  energy  without entropy=    -1425.39119398  energy(sigma->0) =    -1425.39119398
```

It has 3 electrons more than the nominal charges would give. It started from PET-OMat's structure, with the bonds round one or two ions bent to hold the extra charge, slightly shaken. In 29 steps F fell by 2.30 eV, E0 ended at −1425.3912 eV, and the largest force ended at 0.054 eV/Å. The cell's moment is 62.00 μB, against 54.00 without the defect. The last 22 of those steps, a run of their own, and the second sampling of k took 110 min of wall time on 60 CPU cores.

Its atoms are Cl 1 to 72, Mn 73 to 79, Co 80 to 82, Sr 83 to 100 and Eu 101 to 109. These are the relaxed atoms nearest to the defect, and any others that moved far, with the moments that VASP found in their spheres.

| Atom | From the defect (Å) | Offset x, y, z (Å) | Moved (Å) | Moment (μB) |
|---|---|---|---|---|
| Mn79 (the defect's) | 0.00 | 0.00 0.00 0.00 |  | 4.58 |
| Cl1 | 2.38 | −0.04 2.17 0.97 | 0.48 | −0.01 |
| Cl7 | 2.39 | 0.02 −2.35 −0.45 | 0.52 | −0.01 |
| Cl2 | 2.46 | −1.91 0.53 −1.46 | 0.42 | 0.01 |
| Cl26 | 2.46 | 1.88 0.57 −1.49 | 0.35 | 0.01 |
| Co80 | 2.68 | −0.06 −1.73 2.05 | 1.26 | −1.90 |
| Cl38 | 3.46 | 2.29 −1.74 1.93 | 0.12 | −0.01 |
| Cl14 | 3.66 | −2.39 −2.03 1.88 | 0.32 | −0.01 |
| Eu102 | 3.71 | −0.03 2.41 −2.82 | 0.32 | 6.64 |
| Eu104 | 4.11 | 2.31 −2.05 −2.72 | 0.12 | 6.65 |
| Cl23 | 4.12 | −0.11 −0.54 4.08 | 0.23 | −0.01 |
| Eu101 | 4.17 | −2.40 −2.06 −2.71 | 0.14 | 6.65 |
| Cl8 | 4.37 | −0.03 −0.15 −4.37 | 0.10 | −0.01 |
| Cl39 | 4.54 | 2.20 1.73 3.57 | 0.08 | −0.01 |
| Co82 | 4.98 | −4.61 −1.06 1.55 | 0.43 | −1.94 |
| Cl49 | 5.04 | −4.48 2.23 0.61 | 0.62 | −0.03 |

These pairs are much closer than any of their kind in the perfect crystal: Co–Mn at 2.68 Å, Co–Sr at 3.69 Å, Eu–Mn at 3.71 Å and Co–Sr at 3.72 Å.

VASP's levels round the last filled one were these, in eV.

```
 spin component 1
 k-point     1 :       0.2300   -0.2720    0.5000
  band No.  band energies     occupation
    504       3.6315      1.00000
    505       3.6418      1.00000
    506       3.7017      1.00000
    507       3.7590      1.00000
    508       3.8319      1.00000
    509       3.8501      1.00000
    510       5.2488      0.00000
    511       5.7892      0.00000
    512       5.9990      0.00000
    513       6.0496      0.00000
    514       6.1875      0.00000
    515       6.2213      0.00000
 spin component 2
 k-point     1 :       0.2300   -0.2720    0.5000
  band No.  band energies     occupation
    442       2.6632      1.00000
    443       2.7041      1.00000
    444       2.7822      1.00000
    445       2.8229      1.00000
    446       2.8815      1.00000
    447       2.9193      1.00000
    448       5.2380      0.00000
    449       5.6412      0.00000
    450       5.8807      0.00000
    451       5.9004      0.00000
    452       5.9520      0.00000
    453       5.9979      0.00000
```

The mean potential at the atoms differs from the perfect cell's so that −0.158 eV is added to each, and the perfect cell's highest filled level, 3.498 eV, is taken away. The shares are from VASP's projections on the atoms.

| Spin | Band | Level (eV) | Filling | Atoms spanned | Largest shares |
|---|---|---|---|---|---|
| up | 507 | 0.10 | 1.00 | 1.7 | Co81 75%, Co82 16%, Eu107 5% |
| up | 508 | 0.18 | 1.00 | 1.2 | Co81 92% |
| up | 509 | 0.19 | 1.00 | 1.2 | Co81 90%, Co82 3% |
| up | 510 | 1.59 | 0.00 | 4.4 | Co80 37%, Mn79 27%, Cl7 8% |
| down | 447 | −0.74 | 1.00 | 1.2 | Co81 91%, Cl62 3% |
| down | 448 | 1.58 | 0.00 | 2.5 | Mn79 57%, Co80 25%, Cl38 3% |

VASP's potentials at the atoms were these, in eV.

```
       1 -96.3175       2 -96.2398       3 -96.2729       4 -95.9633       5 -95.6872
       6 -95.6181       7 -96.4120       8 -95.6497       9 -95.6653      10 -96.2331
      11 -95.4112      12 -95.9098      13 -95.5738      14 -96.1232      15 -95.3343
      16 -95.8808      17 -95.8353      18 -95.6939      19 -95.6843      20 -96.1453
      21 -95.9348      22 -96.2965      23 -96.1606      24 -95.5375      25 -95.6694
      26 -96.3382      27 -96.2512      28 -96.0744      29 -95.7790      30 -95.6321
      31 -95.1047      32 -95.5952      33 -95.7138      34 -96.1998      35 -95.4095
      36 -95.9535      37 -95.6157      38 -96.0574      39 -95.3823      40 -95.8453
      41 -95.8697      42 -95.6585      43 -95.7235      44 -96.0861      45 -95.9989
      46 -96.3367      47 -95.7314      48 -95.5499      49 -95.4472      50 -95.1463
      51 -96.2469      52 -96.3822      53 -95.6984      54 -95.5957      55 -95.1990
      56 -95.5727      57 -95.5658      58 -96.1539      59 -95.4109      60 -95.9630
      61 -95.5292      62 -95.8061      63 -95.3909      64 -95.7862      65 -95.8666
      66 -95.6238      67 -95.7118      68 -96.1390      69 -95.9614      70 -96.3279
      71 -95.8020      72 -95.3682      73 -77.7835      74 -77.4596      75 -77.7871
      76 -77.4600      77 -77.7793      78 -77.4534      79 -77.7371      80 -88.5816
      81 -87.0288      82 -87.2197      83 -42.3685      84 -42.3626      85 -42.4780
      86 -42.6070      87 -42.2473      88 -42.3776      89 -42.4005      90 -42.3475
      91 -42.4154      92 -42.6916      93 -42.2882      94 -42.3819      95 -42.4022
      96 -42.4216      97 -42.4752      98 -42.5309      99 -42.2685     100 -42.3517
     101 -43.3630     102 -43.4062     103 -43.6410     104 -43.4034     105 -43.4331
     106 -43.5493     107 -43.1020     108 -43.4282     109 -43.5159
```

Co81, 4.8 Å away, lies 5.1 V from the far atoms' median, and its moment has gone from −2.77 to −1.94 μB, so it holds a carrier. So the alignment leaves out Cl47 and Cl62. Co82, 5.0 Å away, lies 4.9 V from the far atoms' median, and its moment has gone from −2.77 to −1.94 μB, so it holds a carrier. So the alignment leaves out Co82 and Cl71. Co80, 2.7 Å away, lies 3.3 V from the far atoms' median, and its moment has gone from −2.77 to −1.90 μB, so it holds a carrier. So the alignment leaves out Cl52. Cl26, 2.5 Å away, lies 1.5 V from the far atoms' median. So the alignment leaves out Eu105.

The point-charge model gives +0.110 eV for the images. Beyond 4.87 Å the 80 remaining far atoms' potentials differ from the model's by −0.064 V, with a scatter of 0.159 V. So E_corr = 0.110 − (−1)(−0.064) = +0.045 eV.

E_defect − E_perfect = −1425.3912 − (−1416.0807) = −9.310 eV.

With the second sampling of k the same atoms gave this.

```
   1 F= -.14253121E+04 E0= -.14253121E+04  d E =-.204719E-18  mag=    61.9999
```

There the difference is −1425.3121 − (−1416.0106) = −9.302 eV. The error bar is √(0.009² + 0.159² + 0.029²), which is rounded to 0.16 eV.

Against the pure elements, with E_F = 0, E_f = −9.310 + (0.045) − (−11.303) + (−1)(3.497) = −1.46 ± 0.16 eV. It becomes −1.46 − (−5.69) = 4.23 eV when Cl-rich and −1.46 − (−2.71) = 1.25 eV when Cl-poor.

##### Its transition levels

Its lowest states cross where E_F = (−1.85 − (−2.01))/1 = 0.16 eV, from +1 to 0 and E_F = (−1.46 − (−1.85))/1 = 0.39 eV, from 0 to −1. This leaves out charge +2, for which no run reached a usable energy, and which could add a level or replace one.

#### The Mn-on-Sr antisite, on site Sr1

##### Charge 0

VASP printed this energy after each step of the relaxation, in eV, and then these last iterations.

```
   1 F= -.14108312E+04 E0= -.14108312E+04  d E =-.304148E-22  mag=    59.0070
   1 F= -.14109701E+04 E0= -.14109701E+04  d E =-.636330E-30  mag=    59.0000
   1 F= -.14109660E+04 E0= -.14109660E+04  d E =-.280220E-20  mag=    58.9988
   1 F= -.14110582E+04 E0= -.14110582E+04  d E =-.485278E-22  mag=    59.0000
   1 F= -.14111102E+04 E0= -.14111102E+04  d E =-.648623E-68  mag=    59.0000
   1 F= -.14111301E+04 E0= -.14111301E+04  d E =-.144036E-43  mag=    59.0000
   1 F= -.14111378E+04 E0= -.14111378E+04  d E =-.113652E-31  mag=    59.0000
   1 F= -.14111394E+04 E0= -.14111394E+04  d E =-.157216E-35  mag=    59.0000
   1 F= -.14111494E+04 E0= -.14111494E+04  d E =-.133092E-42  mag=    59.0000
   1 F= -.14109518E+04 E0= -.14109518E+04  d E =-.662622E-20  mag=    59.0000
   1 F= -.14111547E+04 E0= -.14111547E+04  d E =-.352152E-56  mag=    59.0000
   1 F= -.14111619E+04 E0= -.14111619E+04  d E =-.903884E-40  mag=    59.0000
   1 F= -.14110558E+04 E0= -.14110558E+04  d E =-.150752E-24  mag=    59.0000
   1 F= -.14111618E+04 E0= -.14111618E+04  d E =-.393655E-47  mag=    59.0000

       N       E                     dE             d eps       ncg     rms          rms(c)
DAV:   1    -0.141116165052E+04   -0.14112E+04   -0.35957E-03  1530   0.306E-01    0.243E-01
DAV:   2    -0.141116173260E+04   -0.82077E-04   -0.86467E-04  1350   0.211E-01    0.192E-01
DAV:   3    -0.141116179066E+04   -0.58069E-04   -0.57512E-04  1365   0.187E-01
   1 F= -.14111618E+04 E0= -.14111618E+04  d E =-.393655E-47  mag=    59.0000

  free  energy   TOTEN  =     -1411.16179066 eV
  energy  without entropy=    -1411.16179066  energy(sigma->0) =    -1411.16179066
```

At this charge every ion could keep its nominal one. It started from PET-OMat's structure, slightly shaken. In 14 steps F fell by 0.33 eV, E0 ended at −1411.1618 eV, and the largest force ended at 0.084 eV/Å. The cell's moment is 59.00 μB, against 54.00 without the defect. The last 12 of those steps, a run of their own, took 390 min of wall time on 60 CPU cores.

Its atoms are Cl 1 to 72, Mn 73 to 79, Co 80 to 82, Sr 83 to 99 and Eu 100 to 108. These are the relaxed atoms nearest to the defect, and any others that moved far, with the moments that VASP found in their spheres.

| Atom | From the defect (Å) | Offset x, y, z (Å) | Moved (Å) | Moment (μB) |
|---|---|---|---|---|
| Mn73 (the defect's) | 0.00 | 0.00 0.00 0.00 | 0.76 | 4.65 |
| Cl35 | 2.50 | −1.88 −0.97 −1.33 | 0.63 | 0.01 |
| Cl59 | 2.52 | 1.85 −0.99 −1.41 | 0.51 | 0.01 |
| Cl19 | 2.52 | −0.01 2.52 −0.10 | 0.50 | 0.01 |
| Cl53 | 2.57 | −0.03 −2.27 1.22 | 0.22 | 0.01 |
| Cl13 | 2.74 | 2.12 0.58 1.64 | 0.20 | 0.01 |
| Cl61 | 2.83 | −2.20 0.61 1.66 | 0.25 | 0.01 |
| Sr83 | 3.95 | −0.05 2.38 3.15 | 0.12 | 0.00 |
| Cl22 | 3.98 | −0.17 0.17 −3.98 | 0.12 | 0.01 |
| Cl16 | 4.13 | −0.03 −0.31 4.12 | 0.15 | −0.01 |
| Cl69 | 4.28 | −2.42 2.37 −2.61 | 0.24 | 0.01 |
| Cl54 | 4.39 | −0.07 −3.60 −2.52 | 0.14 | −0.02 |
| Sr88 | 4.44 | 4.37 0.22 −0.70 | 0.07 | 0.00 |
| Sr87 | 4.46 | 2.22 −1.96 3.34 | 0.20 | 0.00 |
| Cl21 | 4.67 | 2.63 2.55 −2.90 | 0.71 | 0.01 |
| Cl30 | 5.96 | −4.40 −3.24 −2.37 | 0.53 | −0.02 |

VASP's levels round the last filled one were these, in eV.

```
 spin component 1
 k-point     1 :       0.2300   -0.2720    0.5000
  band No.  band energies     occupation
    497       3.4175      1.00000
    498       3.4205      1.00000
    499       3.4265      1.00000
    500       3.4331      1.00000
    501       3.4391      1.00000
    502       3.4622      1.00000
    503       3.9801      0.00000
    504       3.9882      0.00000
    505       4.0372      0.00000
    506       4.0467      0.00000
    507       4.0577      0.00000
    508       4.2279      0.00000
 spin component 2
 k-point     1 :       0.2300   -0.2720    0.5000
  band No.  band energies     occupation
    438       0.6122      1.00000
    439       0.6346      1.00000
    440       0.6782      1.00000
    441       0.8298      1.00000
    442       0.9409      1.00000
    443       0.9848      1.00000
    444       5.6174      0.00000
    445       5.8937      0.00000
    446       6.0065      0.00000
    447       6.0339      0.00000
    448       6.0790      0.00000
    449       6.1105      0.00000
```

The mean potential at the atoms differs from the perfect cell's so that +0.026 eV is added to each, and the perfect cell's highest filled level, 3.498 eV, is taken away. The shares are from VASP's projections on the atoms.

| Spin | Band | Level (eV) | Filling | Atoms spanned | Largest shares |
|---|---|---|---|---|---|
| up | 502 | −0.01 | 1.00 | 2.6 | Eu101 55%, Eu107 26%, Eu103 6% |
| up | 503 | 0.51 | 0.00 | 2.8 | Co81 47%, Co82 35%, Co80 15% |
| down | 443 | −2.49 | 1.00 | 12.9 | Cl54 16%, Mn79 13%, Mn77 11% |
| down | 444 | 2.15 | 0.00 | 11.7 | Mn78 16%, Mn76 16%, Mn74 15% |

E_defect − E_perfect = −1411.1618 − (−1416.0807) = 4.919 eV.

The error bar lacks the part for the sampling of k, which wasn't measured. The error bar is √(0.000² + 0.007²), which is rounded to 0.01 eV.

Against the pure elements, with E_F = 0, E_f = 4.919 + (−14.833) − (−11.303) = 1.39 ± 0.01 eV. It becomes 1.39 + (−6.89) − (−5.69) = 0.19 eV when Cl-rich and 1.39 + (−3.92) − (−2.71) = 0.19 eV when Cl-poor.

##### Charge −1

VASP printed this energy after each step of the relaxation, in eV, and then these last iterations.

```
   1 F= -.14052174E+04 E0= -.14052144E+04  d E =-.607774E-02  mag=    60.0296
   1 F= -.14061638E+04 E0= -.14061638E+04  d E =-.314270E-11  mag=    60.0000
   1 F= -.14067826E+04 E0= -.14067826E+04  d E =-.894276E-28  mag=    60.0000
   1 F= -.14069845E+04 E0= -.14069845E+04  d E =-.389968E-25  mag=    60.0208
   1 F= -.14071523E+04 E0= -.14071523E+04  d E =-.923607E-56  mag=    55.9981
   1 F= -.14072618E+04 E0= -.14072618E+04  d E =-.118601E-19  mag=    55.9860
   1 F= -.14073343E+04 E0= -.14073343E+04  d E =-.599443E-14  mag=    56.0032
   1 F= -.14073677E+04 E0= -.14073677E+04  d E =-.783733E-12  mag=    55.9997
   1 F= -.14071272E+04 E0= -.14071272E+04  d E =-.183400E-18  mag=    59.9988
   1 F= -.14073946E+04 E0= -.14073946E+04  d E =-.125288E-39  mag=    60.0000
   1 F= -.14074165E+04 E0= -.14074165E+04  d E =-.307603E-24  mag=    60.0000
   1 F= -.14074167E+04 E0= -.14074167E+04  d E =-.617321E-12  mag=    60.0000
   1 F= -.14074175E+04 E0= -.14074175E+04  d E =-.140742E+04  mag=    60.0000
   2 F= -.14074168E+04 E0= -.14074168E+04  d E =-.140742E+04  mag=    60.0000
   3 F= -.14073933E+04 E0= -.14073933E+04  d E =-.140739E+04  mag=    60.0000
   4 F= -.14074155E+04 E0= -.14074155E+04  d E =-.140742E+04  mag=    60.0000
   5 F= -.14074219E+04 E0= -.14074219E+04  d E =-.140742E+04  mag=    60.0000
   6 F= -.14072769E+04 E0= -.14072769E+04  d E =-.140728E+04  mag=    60.0000
   7 F= -.14074104E+04 E0= -.14074104E+04  d E =-.140741E+04  mag=    60.0000
   8 F= -.14074190E+04 E0= -.14074190E+04  d E =-.140742E+04  mag=    60.0000
   9 F= -.14072707E+04 E0= -.14072707E+04  d E =-.140727E+04  mag=    60.0000
  10 F= -.14074073E+04 E0= -.14074073E+04  d E =-.140741E+04  mag=    60.0000
  11 F= -.14074049E+04 E0= -.14074049E+04  d E =-.140740E+04  mag=    60.0000
  12 F= -.14073577E+04 E0= -.14073577E+04  d E =-.140736E+04  mag=    60.0000
   1 F= -.14074207E+04 E0= -.14074207E+04  d E =-.973007E-50  mag=    60.0000

       N       E                     dE             d eps       ncg     rms          rms(c)
DAV:   1    -0.140742061454E+04   -0.14074E+04   -0.42010E-03  1515   0.265E-01    0.377E-01
DAV:   2    -0.140742066786E+04   -0.53312E-04   -0.53185E-04  1245   0.212E-01    0.365E-01
DAV:   3    -0.140742070853E+04   -0.40678E-04   -0.40413E-04  1140   0.156E-01
   1 F= -.14074207E+04 E0= -.14074207E+04  d E =-.973007E-50  mag=    60.0000

  free  energy   TOTEN  =     -1407.42070853 eV
  energy  without entropy=    -1407.42070853  energy(sigma->0) =    -1407.42070853
```

It has 1 electron more than the nominal charges would give. It started from the perfect crystal's positions, with the bonds round one or two ions bent to hold the extra charge, slightly shaken. In 25 steps F fell by 2.20 eV, E0 ended at −1407.4207 eV, and the largest force ended at 0.256 eV/Å. The cell's moment is 60.00 μB, against 54.00 without the defect. The last 14 of those steps, a run of their own, and the second sampling of k took 287 min of wall time on 60 CPU cores.

Its atoms are Cl 1 to 72, Mn 73 to 79, Co 80 to 82, Sr 83 to 99 and Eu 100 to 108. These are the relaxed atoms nearest to the defect, and any others that moved far, with the moments that VASP found in their spheres.

| Atom | From the defect (Å) | Offset x, y, z (Å) | Moved (Å) | Moment (μB) |
|---|---|---|---|---|
| Mn73 (the defect's) | 0.00 | 0.00 0.00 0.00 | 0.74 | 4.64 |
| Cl35 | 2.49 | −1.90 −0.96 −1.30 | 0.62 | 0.01 |
| Cl19 | 2.51 | −0.02 2.51 −0.07 | 0.51 | 0.01 |
| Cl59 | 2.52 | 1.86 −0.99 −1.37 | 0.50 | 0.01 |
| Cl53 | 2.57 | −0.04 −2.25 1.23 | 0.21 | 0.01 |
| Cl13 | 2.77 | 2.14 0.57 1.66 | 0.20 | 0.01 |
| Cl61 | 2.86 | −2.23 0.61 1.69 | 0.24 | 0.01 |
| Cl22 | 3.91 | −0.17 0.22 −3.90 | 0.15 | 0.01 |
| Sr83 | 3.99 | −0.06 2.39 3.20 | 0.11 | 0.00 |
| Cl16 | 4.14 | −0.02 −0.29 4.13 | 0.14 | −0.01 |
| Cl69 | 4.29 | −2.46 2.40 −2.58 | 0.27 | 0.01 |
| Cl54 | 4.33 | −0.08 −3.57 −2.46 | 0.18 | −0.02 |
| Sr88 | 4.42 | 4.37 0.20 −0.64 | 0.10 | 0.00 |
| Sr87 | 4.48 | 2.23 −1.96 3.36 | 0.20 | 0.00 |
| Cl21 | 4.57 | 2.59 2.52 −2.79 | 0.62 | 0.01 |
| Cl30 | 5.95 | −4.40 −3.26 −2.33 | 0.51 | −0.02 |

VASP's levels round the last filled one were these, in eV.

```
 spin component 1
 k-point     1 :       0.2300   -0.2720    0.5000
  band No.  band energies     occupation
    498       3.4740      1.00000
    499       3.4793      1.00000
    500       3.4870      1.00000
    501       3.5082      1.00000
    502       3.5490      1.00000
    503       3.6021      1.00000
    504       4.1652      0.00000
    505       4.3216      0.00000
    506       4.3981      0.00000
    507       4.4278      0.00000
    508       4.5928      0.00000
    509       4.7960      0.00000
 spin component 2
 k-point     1 :       0.2300   -0.2720    0.5000
  band No.  band energies     occupation
    438       0.8984      1.00000
    439       1.3923      1.00000
    440       2.1111      1.00000
    441       2.3099      1.00000
    442       2.4195      1.00000
    443       2.5456      1.00000
    444       5.6380      0.00000
    445       5.9114      0.00000
    446       6.0039      0.00000
    447       6.0233      0.00000
    448       6.0625      0.00000
    449       6.0747      0.00000
```

The mean potential at the atoms differs from the perfect cell's so that −0.012 eV is added to each, and the perfect cell's highest filled level, 3.498 eV, is taken away. The shares are from VASP's projections on the atoms.

| Spin | Band | Level (eV) | Filling | Atoms spanned | Largest shares |
|---|---|---|---|---|---|
| up | 503 | 0.09 | 1.00 | 1.2 | Co80 90%, Co81 4%, Co82 3% |
| up | 504 | 0.65 | 0.00 | 2.1 | Co81 60%, Co82 36% |
| down | 443 | −0.96 | 1.00 | 1.2 | Co80 92%, Cl7 4% |
| down | 444 | 2.13 | 0.00 | 6.7 | Mn78 24%, Mn76 22%, Mn74 19% |

VASP's potentials at the atoms were these, in eV.

```
       1 -95.6979       2 -95.2657       3 -96.4530       4 -96.3198       5 -95.7761
       6 -95.8275       7 -95.2560       8 -95.6319       9 -95.6424      10 -96.3578
      11 -95.3643      12 -96.0108      13 -95.7669      14 -96.2049      15 -95.5547
      16 -95.7173      17 -95.9205      18 -95.6967      19 -95.7803      20 -96.3480
      21 -95.7764      22 -96.0885      23 -95.9529      24 -95.5150      25 -96.1095
      26 -95.2668      27 -96.3656      28 -96.3463      29 -95.7319      30 -95.7659
      31 -95.8607      32 -95.5844      33 -95.6076      34 -96.3038      35 -95.6395
      36 -96.0260      37 -95.4255      38 -96.2366      39 -95.6219      40 -95.8038
      41 -95.8435      42 -95.7170      43 -95.7539      44 -96.2898      45 -95.7459
      46 -96.3743      47 -96.2071      48 -95.5676      49 -96.0650      50 -95.2702
      51 -96.3647      52 -96.3209      53 -96.1052      54 -95.6202      55 -95.8500
      56 -95.5627      57 -95.6357      58 -96.3232      59 -95.7047      60 -96.0837
      61 -95.6795      62 -96.4455      63 -95.6405      64 -95.8625      65 -95.8830
      66 -95.7216      67 -95.7699      68 -96.1291      69 -95.5721      70 -96.4203
      71 -96.2000      72 -95.5549      73 -77.4449      74 -77.6406      75 -77.5509
      76 -77.7516      77 -77.5448      78 -77.6946      79 -77.5416      80 -87.4711
      81 -91.9608      82 -91.9793      83 -42.4117      84 -42.6515      85 -42.8541
      86 -42.5222      87 -42.3385      88 -42.5139      89 -42.4560      90 -42.6434
      91 -42.8505      92 -42.4349      93 -42.4499      94 -42.5657      95 -42.4099
      96 -42.6825      97 -42.8455      98 -42.5464      99 -42.3278     100 -43.2359
     101 -43.3232     102 -43.8677     103 -43.2712     104 -43.3606     105 -43.8671
     106 -43.3412     107 -43.3271     108 -43.9514
```

Co80, 11.4 Å away, lies 4.9 V from the far atoms' median, and its moment has gone from −2.77 to −2.00 μB, so it holds a carrier. So the alignment leaves out Co80, Cl1, Cl7, Cl14, Cl23 and Cl38.

The point-charge model gives +0.110 eV for the images. Beyond 4.87 Å the 83 remaining far atoms' potentials differ from the model's by −0.013 V, with a scatter of 0.198 V. So E_corr = 0.110 − (−1)(−0.013) = +0.096 eV.

E_defect − E_perfect = −1407.4207 − (−1416.0807) = 8.660 eV.

With the second sampling of k the same atoms gave this.

```
   1 F= -.14073810E+04 E0= -.14073810E+04  d E =-.615005E-12  mag=    60.0000
```

There the difference is −1407.3810 − (−1416.0106) = 8.630 eV. The error bar is √(0.030² + 0.198² + 0.007²), which is rounded to 0.20 eV.

Against the pure elements, with E_F = 0, E_f = 8.660 + (0.096) + (−14.833) − (−11.303) + (−1)(3.497) = 1.73 ± 0.20 eV. It becomes 1.73 + (−6.89) − (−5.69) = 0.53 eV when Cl-rich and 1.73 + (−3.92) − (−2.71) = 0.53 eV when Cl-poor.

##### Its transition levels

Its lowest states cross where E_F = (1.73 − (1.39))/1 = 0.34 eV, from 0 to −1. This leaves out charge +1, for which no run reached a usable energy, and which could add a level or replace one.

#### The Mn-on-Eu antisite, on site Eu3

##### Charge 0

VASP printed this energy after each step of the relaxation, in eV, and then these last iterations.

```
   1 F= -.13874091E+04 E0= -.13874091E+04  d E =-.201595E-15  mag=    52.0000
   1 F= -.13876807E+04 E0= -.13876807E+04  d E =-.138768E+04  mag=    52.0000
   2 F= -.13878169E+04 E0= -.13878169E+04  d E =-.138782E+04  mag=    52.0000
   3 F= -.13878524E+04 E0= -.13878524E+04  d E =-.138785E+04  mag=    52.0000
   4 F= -.13878802E+04 E0= -.13878802E+04  d E =-.138788E+04  mag=    52.0000
   5 F= -.13878899E+04 E0= -.13878899E+04  d E =-.138789E+04  mag=    52.0000
   6 F= -.13878926E+04 E0= -.13878926E+04  d E =-.138789E+04  mag=    52.0000
   7 F= -.13878956E+04 E0= -.13878956E+04  d E =-.138790E+04  mag=    52.0000
   8 F= -.13878977E+04 E0= -.13878977E+04  d E =-.138790E+04  mag=    52.0000
   9 F= -.13878970E+04 E0= -.13878970E+04  d E =-.138790E+04  mag=    52.0000
  10 F= -.13878995E+04 E0= -.13878995E+04  d E =-.138790E+04  mag=    52.0000
  11 F= -.13878997E+04 E0= -.13878997E+04  d E =-.138790E+04  mag=    52.0000
  12 F= -.13879011E+04 E0= -.13879011E+04  d E =-.138790E+04  mag=    52.0000
  13 F= -.13879025E+04 E0= -.13879025E+04  d E =-.138790E+04  mag=    52.0000
  14 F= -.13879024E+04 E0= -.13879024E+04  d E =-.138790E+04  mag=    52.0000
  15 F= -.13879034E+04 E0= -.13879034E+04  d E =-.138790E+04  mag=    52.0000
   1 F= -.13879033E+04 E0= -.13879033E+04  d E =-.187427E-24  mag=    52.0000

       N       E                     dE             d eps       ncg     rms          rms(c)
...
DAV:  13    -0.138790544744E+04    0.21737E-03   -0.19261E-04  1208   0.141E-01    0.349E-01
DAV:  14    -0.138790470069E+04    0.74675E-03   -0.26479E-04  1256   0.160E-01    0.204E-01
DAV:  15    -0.138790401959E+04    0.68110E-03   -0.84888E-04  1608   0.181E-01    0.120E-01
DAV:  16    -0.138790334520E+04    0.67439E-03   -0.91755E-04  1656   0.220E-01    0.134E-01
DAV:  17    -0.138790326443E+04    0.80775E-04   -0.27439E-03  2024   0.194E-01    0.150E-01
DAV:  18    -0.138790332015E+04   -0.55722E-04   -0.95878E-04  1688   0.153E-01
   1 F= -.13879033E+04 E0= -.13879033E+04  d E =-.187427E-24  mag=    52.0000

  free  energy   TOTEN  =     -1387.90332015 eV
  energy  without entropy=    -1387.90332015  energy(sigma->0) =    -1387.90332015
```

At this charge every ion could keep its nominal one. It started from PET-OMat's structure, slightly shaken. In 17 steps F fell by 0.49 eV, E0 ended at −1387.9033 eV, and the largest force ended at 0.085 eV/Å. The cell's moment is 52.00 μB, against 54.00 without the defect. The relaxation and the second sampling of k took 211 min of wall time on 16 CPU cores.

Its atoms are Cl 1 to 72, Mn 73 to 79, Co 80 to 82, Sr 83 to 100 and Eu 101 to 108. These are the relaxed atoms nearest to the defect, and any others that moved far, with the moments that VASP found in their spheres.

| Atom | From the defect (Å) | Offset x, y, z (Å) | Moved (Å) | Moment (μB) |
|---|---|---|---|---|
| Mn74 (the defect's) | 0.00 | 0.00 0.00 0.00 | 1.78 | 4.61 |
| Cl18 | 2.41 | 0.02 1.78 −1.61 | 0.37 | 0.01 |
| Cl15 | 2.44 | 0.01 0.14 2.43 | 0.58 | 0.02 |
| Cl49 | 2.48 | −2.41 −0.57 0.06 | 0.27 | −0.01 |
| Cl1 | 2.48 | 2.42 −0.53 0.04 | 0.23 | −0.01 |
| Cl2 | 2.64 | −0.01 −1.46 −2.20 | 0.20 | −0.01 |
| Co82 | 3.74 | −2.28 −2.90 0.60 | 0.17 | −2.75 |
| Co80 | 3.77 | 2.38 −2.86 0.61 | 0.15 | −2.76 |
| Cl14 | 3.82 | 0.01 −3.69 0.99 | 0.12 | −0.05 |
| Eu102 | 4.07 | 2.32 0.11 −3.34 | 0.06 | 6.65 |
| Eu107 | 4.07 | −2.28 0.12 −3.37 | 0.06 | 6.65 |
| Cl71 | 4.53 | −2.16 −2.50 3.10 | 0.12 | −0.02 |
| Cl52 | 4.53 | −2.44 2.69 2.70 | 0.29 | −0.01 |
| Cl23 | 4.54 | 2.23 −2.48 3.07 | 0.13 | −0.02 |

These pairs are much closer than any of their kind in the perfect crystal: Eu–Mn at 4.07 Å and Mn–Eu at 4.07 Å.

VASP's levels round the last filled one were these, in eV.

```
 spin component 1
 k-point     1 :       0.2300   -0.2720    0.5000
  band No.  band energies     occupation
    490       3.3529      1.00000
    491       3.3586      1.00000
    492       3.3729      1.00000
    493       3.3811      1.00000
    494       3.3858      1.00000
    495       3.4124      1.00000
    496       3.9167      0.00000
    497       3.9937      0.00000
    498       4.1069      0.00000
    499       4.1581      0.00000
    500       4.1865      0.00000
    501       4.2689      0.00000
 spin component 2
 k-point     1 :       0.2300   -0.2720    0.5000
  band No.  band energies     occupation
    438       0.5616      1.00000
    439       0.5832      1.00000
    440       0.6179      1.00000
    441       0.7573      1.00000
    442       1.0030      1.00000
    443       1.0694      1.00000
    444       5.5982      0.00000
    445       5.8094      0.00000
    446       5.9208      0.00000
    447       5.9721      0.00000
    448       6.0137      0.00000
    449       6.0332      0.00000
```

The mean potential at the atoms differs from the perfect cell's so that +0.021 eV is added to each, and the perfect cell's highest filled level, 3.498 eV, is taken away. The shares are from VASP's projections on the atoms.

| Spin | Band | Level (eV) | Filling | Atoms spanned | Largest shares |
|---|---|---|---|---|---|
| up | 495 | −0.06 | 1.00 | 1.2 | Eu104 91%, Eu106 4% |
| up | 496 | 0.44 | 0.00 | 2.1 | Co82 64%, Co80 26%, Co81 7% |
| down | 443 | −2.41 | 1.00 | 10.4 | Mn77 19%, Cl30 13%, Mn79 12% |
| down | 444 | 2.12 | 0.00 | 6.2 | Mn73 26%, Mn78 23%, Mn76 19% |

E_defect − E_perfect = −1387.9033 − (−1416.0807) = 28.177 eV.

With the second sampling of k the same atoms gave this.

```
   1 F= -.13878484E+04 E0= -.13878484E+04  d E =-.431526E-33  mag=    52.0000
```

There the difference is −1387.8484 − (−1416.0106) = 28.162 eV. The error bar is √(0.015² + 0.006²), which is rounded to 0.02 eV.

Against the pure elements, with E_F = 0, E_f = 28.177 + (−38.648) − (−11.303) = 0.83 ± 0.02 eV. It becomes 0.83 + (−6.78) − (−5.69) = −0.26 eV when Cl-rich and 0.83 + (−3.81) − (−2.71) = −0.26 eV when Cl-poor.

##### Charge −1

VASP printed this energy after each step of the relaxation, in eV, and then these last iterations.

```
   1 F= -.13821401E+04 E0= -.13821401E+04  d E =-.138918E-27  mag=    53.0000
   1 F= -.13824662E+04 E0= -.13824662E+04  d E =-.138247E+04  mag=    53.0000
   2 F= -.13828284E+04 E0= -.13828284E+04  d E =-.138283E+04  mag=    53.0000
   3 F= -.13828670E+04 E0= -.13828670E+04  d E =-.138287E+04  mag=    53.0000
   4 F= -.13831939E+04 E0= -.13831939E+04  d E =-.138319E+04  mag=    53.0000
   5 F= -.13833296E+04 E0= -.13833296E+04  d E =-.138333E+04  mag=    53.0000
   6 F= -.13833467E+04 E0= -.13833467E+04  d E =-.138335E+04  mag=    53.0000
   7 F= -.13833975E+04 E0= -.13833975E+04  d E =-.138340E+04  mag=    53.0000
   8 F= -.13834649E+04 E0= -.13834649E+04  d E =-.138346E+04  mag=    53.0000
   9 F= -.13836487E+04 E0= -.13836487E+04  d E =-.138365E+04  mag=    53.0000
  10 F= -.13837503E+04 E0= -.13837503E+04  d E =-.138375E+04  mag=    53.0000
  11 F= -.13837159E+04 E0= -.13837159E+04  d E =-.138372E+04  mag=    53.0000
  12 F= -.13837978E+04 E0= -.13837978E+04  d E =-.138380E+04  mag=    53.0000
  13 F= -.13838025E+04 E0= -.13838025E+04  d E =-.138380E+04  mag=    53.0000
  14 F= -.13838154E+04 E0= -.13838154E+04  d E =-.138382E+04  mag=    53.0000
   1 F= -.13838262E+04 E0= -.13838262E+04  d E =-.149542E-25  mag=    53.0000
   1 F= -.13837473E+04 E0= -.13837473E+04  d E =-.842384E-19  mag=    52.9925
   1 F= -.13837983E+04 E0= -.13837983E+04  d E =-.138380E+04  mag=    52.9862
   2 F= -.13838938E+04 E0= -.13838938E+04  d E =-.138389E+04  mag=    53.0040
   3 F= -.13839199E+04 E0= -.13839199E+04  d E =-.138392E+04  mag=    52.9944
   4 F= -.13839038E+04 E0= -.13839038E+04  d E =-.138390E+04  mag=    52.9952
   5 F= -.13837933E+04 E0= -.13837933E+04  d E =-.138379E+04  mag=    52.9940
   6 F= -.13839136E+04 E0= -.13839136E+04  d E =-.138391E+04  mag=    53.0030
   7 F= -.13840280E+04 E0= -.13840280E+04  d E =-.138403E+04  mag=    53.0013
   8 F= -.13841017E+04 E0= -.13841017E+04  d E =-.138410E+04  mag=    53.0030
   9 F= -.13841462E+04 E0= -.13841462E+04  d E =-.138415E+04  mag=    53.0037
  10 F= -.13841761E+04 E0= -.13841761E+04  d E =-.138418E+04  mag=    52.9999
  11 F= -.13842130E+04 E0= -.13842130E+04  d E =-.138421E+04  mag=    53.0001
  12 F= -.13842426E+04 E0= -.13842426E+04  d E =-.138424E+04  mag=    52.9999
  13 F= -.13842490E+04 E0= -.13842490E+04  d E =-.138425E+04  mag=    52.9996
  14 F= -.13842736E+04 E0= -.13842736E+04  d E =-.138427E+04  mag=    53.0000
  15 F= -.13842823E+04 E0= -.13842823E+04  d E =-.138428E+04  mag=    53.0000
  16 F= -.13842896E+04 E0= -.13842896E+04  d E =-.138429E+04  mag=    53.0000
  17 F= -.13842929E+04 E0= -.13842929E+04  d E =-.138429E+04  mag=    53.0000
  18 F= -.13842952E+04 E0= -.13842952E+04  d E =-.138430E+04  mag=    53.0000
   1 F= -.13842980E+04 E0= -.13842980E+04  d E =-.241858E-65  mag=    53.0000

       N       E                     dE             d eps       ncg     rms          rms(c)
...
DAV:  10    -0.138430369071E+04    0.20953E-02   -0.15532E-03  2016   0.196E-01    0.469E-01
DAV:  11    -0.138430110945E+04    0.25813E-02   -0.12554E-03  1560   0.233E-01    0.264E-01
DAV:  12    -0.138429812173E+04    0.29877E-02   -0.38177E-03  2584   0.335E-01    0.252E-01
DAV:  13    -0.138429773589E+04    0.38583E-03   -0.83999E-03  2976   0.230E-01    0.234E-01
DAV:  14    -0.138429795554E+04   -0.21964E-03   -0.28022E-03  2368   0.136E-01    0.191E-01
DAV:  15    -0.138429795018E+04    0.53626E-05   -0.14020E-04  1208   0.115E-01
   1 F= -.13842980E+04 E0= -.13842980E+04  d E =-.241858E-65  mag=    53.0000

  free  energy   TOTEN  =     -1384.29795018 eV
  energy  without entropy=    -1384.29795018  energy(sigma->0) =    -1384.29795018
```

It has 1 electron more than the nominal charges would give. It started from the perfect crystal's positions, with the bonds round one or two ions bent to hold the extra charge, slightly shaken. In 36 steps F fell by 2.16 eV, E0 ended at −1384.2979 eV, and the largest force ended at 0.067 eV/Å. The cell's moment is 53.00 μB, against 54.00 without the defect. The last 20 of those steps, a run of their own, and the second sampling of k took 171 min of wall time on 16 CPU cores.

Its atoms are Cl 1 to 72, Mn 73 to 79, Co 80 to 82, Sr 83 to 100 and Eu 101 to 108. These are the relaxed atoms nearest to the defect, and any others that moved far, with the moments that VASP found in their spheres.

| Atom | From the defect (Å) | Offset x, y, z (Å) | Moved (Å) | Moment (μB) |
|---|---|---|---|---|
| Mn74 (the defect's) | 0.00 | 0.00 0.00 0.00 | 1.81 | 4.62 |
| Cl49 | 2.44 | −2.40 −0.42 −0.02 | 0.25 | 0.00 |
| Cl18 | 2.44 | 0.12 1.84 −1.60 | 0.39 | 0.01 |
| Cl15 | 2.46 | 0.03 0.09 2.46 | 0.51 | 0.02 |
| Cl1 | 2.49 | 2.44 −0.53 0.08 | 0.23 | −0.01 |
| Cl2 | 2.63 | 0.05 −1.39 −2.24 | 0.15 | −0.01 |
| Co82 | 3.67 | −2.22 −2.84 0.68 | 0.16 | −1.98 |
| Co80 | 3.78 | 2.37 −2.88 0.61 | 0.18 | −2.74 |
| Cl14 | 3.88 | 0.14 −3.75 1.01 | 0.09 | −0.04 |
| Eu107 | 3.99 | −2.26 0.19 −3.28 | 0.08 | 6.65 |
| Eu102 | 4.07 | 2.32 0.21 −3.34 | 0.04 | 6.65 |
| Cl52 | 4.49 | −2.38 2.64 2.75 | 0.25 | −0.01 |
| Cl4 | 4.55 | 2.46 2.64 2.76 | 0.27 | −0.01 |
| Cl71 | 4.56 | −2.12 −2.52 3.15 | 0.12 | 0.00 |

These pairs are much closer than any of their kind in the perfect crystal: Mn–Eu at 3.99 Å and Eu–Mn at 4.07 Å.

VASP's levels round the last filled one were these, in eV.

```
 spin component 1
 k-point     1 :       0.2300   -0.2720    0.5000
  band No.  band energies     occupation
    491       3.4452      1.00000
    492       3.4540      1.00000
    493       3.4649      1.00000
    494       3.4711      1.00000
    495       3.4955      1.00000
    496       3.5041      1.00000
    497       4.1877      0.00000
    498       4.3842      0.00000
    499       4.4957      0.00000
    500       4.6163      0.00000
    501       4.6871      0.00000
    502       4.9263      0.00000
 spin component 2
 k-point     1 :       0.2300   -0.2720    0.5000
  band No.  band energies     occupation
    438       0.9687      1.00000
    439       1.4567      1.00000
    440       2.2102      1.00000
    441       2.2830      1.00000
    442       2.4058      1.00000
    443       2.4461      1.00000
    444       5.5525      0.00000
    445       5.8196      0.00000
    446       5.8815      0.00000
    447       5.9268      0.00000
    448       5.9415      0.00000
    449       6.0086      0.00000
```

The mean potential at the atoms differs from the perfect cell's so that −0.012 eV is added to each, and the perfect cell's highest filled level, 3.498 eV, is taken away. The shares are from VASP's projections on the atoms.

| Spin | Band | Level (eV) | Filling | Atoms spanned | Largest shares |
|---|---|---|---|---|---|
| up | 496 | −0.01 | 1.00 | 1.8 | Eu106 72%, Co82 19%, Eu104 4% |
| up | 497 | 0.68 | 0.00 | 1.8 | Co80 68%, Co81 28% |
| down | 443 | −1.06 | 1.00 | 1.2 | Co82 92%, Cl55 4% |
| down | 444 | 2.04 | 0.00 | 5 | Mn78 28%, Mn73 27%, Mn76 22% |

VASP's potentials at the atoms were these, in eV.

```
       1 -96.4542       2 -96.0130       3 -96.2826       4 -95.8331       5 -95.7485
       6 -95.7044       7 -95.8424       8 -95.6431       9 -95.6815      10 -96.2833
      11 -95.4981      12 -95.9837      13 -95.6117      14 -96.2240      15 -95.7588
      16 -95.8657      17 -95.8724      18 -95.8239      19 -95.7700      20 -96.2645
      21 -95.9813      22 -96.3671      23 -96.0970      24 -95.5389      25 -95.9510
      26 -95.3218      27 -96.2057      28 -96.2703      29 -95.7752      30 -95.6700
      31 -95.7340      32 -95.5243      33 -95.7285      34 -96.2658      35 -95.5234
      36 -95.9568      37 -95.6226      38 -96.1477      39 -95.5389      40 -95.8595
      41 -95.8776      42 -95.7516      43 -95.7797      44 -96.1479      45 -95.9942
      46 -96.3554      47 -96.0267      48 -95.5010      49 -96.1204      50 -95.2421
      51 -96.3451      52 -95.8913      53 -95.7529      54 -95.7016      55 -95.2650
      56 -95.6431      57 -95.6425      58 -96.2949      59 -95.5025      60 -96.0272
      61 -95.6525      62 -96.1556      63 -95.5474      64 -95.8903      65 -95.8877
      66 -95.7003      67 -95.7885      68 -96.1824      69 -95.9956      70 -96.4167
      71 -95.9090      72 -95.4709      73 -77.8766      74 -77.4484      75 -77.5599
      76 -77.8235      77 -77.5263      78 -77.8699      79 -77.5439      80 -91.8705
      81 -91.8871      82 -87.5107      83 -42.4987      84 -42.4211      85 -42.6400
      86 -42.6288      87 -42.3548      88 -42.4349      89 -42.4808      90 -42.4300
      91 -42.5582      92 -42.7908      93 -42.3899      94 -42.4702      95 -42.5104
      96 -42.4489      97 -42.6214      98 -42.6992      99 -42.3748     100 -42.4113
     101 -43.4047     102 -43.4552     103 -43.4071     104 -43.3155     105 -43.9079
     106 -43.2534     107 -43.4368     108 -43.8413
```

Co82, 3.7 Å away, lies 4.6 V from the far atoms' median, and its moment has gone from −2.77 to −1.98 μB, so it holds a carrier. So the alignment leaves out Cl62.

The point-charge model gives +0.110 eV for the images. Beyond 4.87 Å the 89 remaining far atoms' potentials differ from the model's by +0.013 V, with a scatter of 0.112 V. So E_corr = 0.110 − (−1)(0.013) = +0.122 eV.

E_defect − E_perfect = −1384.2979 − (−1416.0807) = 31.783 eV.

With the second sampling of k the same atoms gave this.

```
   1 F= -.13842389E+04 E0= -.13842389E+04  d E =-.663971E-16  mag=    52.9998
```

There the difference is −1384.2389 − (−1416.0106) = 31.772 eV. The error bar is √(0.011² + 0.112² + 0.003²), which is rounded to 0.11 eV.

Against the pure elements, with E_F = 0, E_f = 31.783 + (0.122) + (−38.648) − (−11.303) + (−1)(3.497) = 1.06 ± 0.11 eV. It becomes 1.06 + (−6.78) − (−5.69) = −0.03 eV when Cl-rich and 1.06 + (−3.81) − (−2.71) = −0.03 eV when Cl-poor.

##### Its transition levels

Its lowest states cross where E_F = (1.06 − (0.83))/1 = 0.23 eV, from 0 to −1. This leaves out charge +1, for which no run reached a usable energy, and which could add a level or replace one.

#### The Mn-on-Co antisite, on site Co1

##### Charge 0

VASP printed this energy after each step of the relaxation, in eV, and then these last iterations.

```
   1 F= -.14194233E+04 E0= -.14194233E+04  d E =-.741824E-13  mag=    51.9969
   1 F= -.14195979E+04 E0= -.14195979E+04  d E =-.141960E+04  mag=    52.0000
   2 F= -.14196613E+04 E0= -.14196613E+04  d E =-.141966E+04  mag=    52.0000
   3 F= -.14196696E+04 E0= -.14196696E+04  d E =-.141967E+04  mag=    52.0000
   4 F= -.14196713E+04 E0= -.14196713E+04  d E =-.141967E+04  mag=    52.0000
   5 F= -.14196783E+04 E0= -.14196783E+04  d E =-.141968E+04  mag=    52.0000
   6 F= -.14196817E+04 E0= -.14196817E+04  d E =-.141968E+04  mag=    52.0000
   7 F= -.14196838E+04 E0= -.14196838E+04  d E =-.141968E+04  mag=    52.0000
   8 F= -.14196846E+04 E0= -.14196846E+04  d E =-.141968E+04  mag=    52.0000
   9 F= -.14196842E+04 E0= -.14196842E+04  d E =-.141968E+04  mag=    52.0000
  10 F= -.14196860E+04 E0= -.14196860E+04  d E =-.141969E+04  mag=    52.0000
  11 F= -.14196869E+04 E0= -.14196869E+04  d E =-.141969E+04  mag=    52.0000
  12 F= -.14196883E+04 E0= -.14196883E+04  d E =-.141969E+04  mag=    52.0000
  13 F= -.14196854E+04 E0= -.14196854E+04  d E =-.141969E+04  mag=    52.0000
  14 F= -.14196899E+04 E0= -.14196899E+04  d E =-.141969E+04  mag=    52.0000
  15 F= -.14196823E+04 E0= -.14196823E+04  d E =-.141968E+04  mag=    52.0000
   1 F= -.14196825E+04 E0= -.14196825E+04  d E =-.577961E-56  mag=    52.0000

       N       E                     dE             d eps       ncg     rms          rms(c)
DAV:   1    -0.141968242989E+04   -0.14197E+04   -0.30672E-04  1360   0.188E-01    0.391E-02
DAV:   2    -0.141968250538E+04   -0.75489E-04   -0.68212E-04  1560   0.105E-01    0.489E-02
DAV:   3    -0.141968251783E+04   -0.12449E-04   -0.12350E-04  1192   0.727E-02    0.421E-02
DAV:   4    -0.141968252582E+04   -0.79862E-05   -0.80717E-05  1184   0.673E-02
   1 F= -.14196825E+04 E0= -.14196825E+04  d E =-.577961E-56  mag=    52.0000

  free  energy   TOTEN  =     -1419.68252582 eV
  energy  without entropy=    -1419.68252582  energy(sigma->0) =    -1419.68252582
```

At this charge every ion could keep its nominal one. It started from PET-OMat's structure, slightly shaken. In 17 steps F fell by 0.26 eV, E0 ended at −1419.6825 eV, and the largest force ended at 0.169 eV/Å. The cell's moment is 52.00 μB, against 54.00 without the defect. The relaxation and the second sampling of k took 160 min of wall time on 16 CPU cores.

Its atoms are Cl 1 to 72, Mn 73 to 79, Co 80 to 81, Sr 82 to 99 and Eu 100 to 108. These are the relaxed atoms nearest to the defect, and any others that moved far, with the moments that VASP found in their spheres.

| Atom | From the defect (Å) | Offset x, y, z (Å) | Moved (Å) | Moment (μB) |
|---|---|---|---|---|
| Mn74 (the defect's) | 0.00 | 0.00 0.00 0.00 | 0.12 | −4.64 |
| Cl7 | 2.42 | 0.00 −1.43 −1.96 | 0.15 | −0.03 |
| Cl1 | 2.50 | −0.01 2.43 −0.56 | 0.19 | −0.03 |
| Cl23 | 2.54 | 0.00 0.06 2.54 | 0.08 | −0.01 |
| Cl14 | 2.62 | −2.32 −1.14 0.44 | 0.09 | −0.04 |
| Cl38 | 2.62 | 2.32 −1.13 0.44 | 0.08 | −0.04 |
| Cl26 | 3.87 | 2.21 1.14 −2.97 | 0.08 | −0.03 |
| Cl2 | 3.88 | −2.23 1.13 −2.98 | 0.08 | −0.03 |
| Cl39 | 3.92 | 2.23 2.40 2.16 | 0.07 | −0.01 |
| Cl52 | 3.93 | 0.00 −3.40 1.97 | 0.07 | −0.02 |
| Cl15 | 3.94 | −2.24 2.42 2.16 | 0.09 | −0.01 |
| Sr85 | 4.44 | −2.27 −1.53 3.51 | 0.05 | 0.00 |
| Sr91 | 4.45 | 2.29 −1.51 3.51 | 0.06 | 0.00 |
| Co81 | 4.51 | −4.51 −0.08 −0.06 | 0.05 | −2.77 |

VASP's levels round the last filled one were these, in eV.

```
 spin component 1
 k-point     1 :       0.2300   -0.2720    0.5000
  band No.  band energies     occupation
    494       3.4797      1.00000
    495       3.4880      1.00000
    496       3.4931      1.00000
    497       3.4961      1.00000
    498       3.5054      1.00000
    499       3.5287      1.00000
    500       4.0294      0.00000
    501       4.0471      0.00000
    502       4.1199      0.00000
    503       4.2301      0.00000
    504       4.3211      0.00000
    505       4.4782      0.00000
 spin component 2
 k-point     1 :       0.2300   -0.2720    0.5000
  band No.  band energies     occupation
    442       0.6078      1.00000
    443       0.6312      1.00000
    444       0.6613      1.00000
    445       0.7409      1.00000
    446       0.9665      1.00000
    447       1.0041      1.00000
    448       5.5089      0.00000
    449       5.7589      0.00000
    450       5.8956      0.00000
    451       5.9106      0.00000
    452       5.9453      0.00000
    453       5.9572      0.00000
```

The mean potential at the atoms differs from the perfect cell's so that −0.008 eV is added to each, and the perfect cell's highest filled level, 3.498 eV, is taken away. The shares are from VASP's projections on the atoms.

| Spin | Band | Level (eV) | Filling | Atoms spanned | Largest shares |
|---|---|---|---|---|---|
| up | 499 | 0.02 | 1.00 | 2 | Eu101 69%, Eu104 11%, Eu107 8% |
| up | 500 | 0.52 | 0.00 | 2.1 | Co80 55%, Co81 41% |
| down | 447 | −2.50 | 1.00 | 13.8 | Mn79 13%, Mn77 11%, Cl54 10% |
| down | 448 | 2.00 | 0.00 | 6.8 | Mn76 24%, Mn78 22%, Mn73 19% |

E_defect − E_perfect = −1419.6825 − (−1416.0807) = −3.602 eV.

With the second sampling of k the same atoms gave this.

```
   1 F= -.14196306E+04 E0= -.14196306E+04  d E =-.118419E-11  mag=    52.0003
```

There the difference is −1419.6306 − (−1416.0106) = −3.620 eV. The error bar is √(0.018² + 0.013²), which is rounded to 0.02 eV.

Against the pure elements, with E_F = 0, E_f = −3.602 − (−11.303) + (−10.714) = −3.01 ± 0.02 eV. It becomes −3.01 − (−5.69) + (−2.92) = −0.25 eV when Cl-rich and −3.01 − (−2.71) + (0.05) = −0.25 eV when Cl-poor.

##### Charge −1

VASP printed this energy after each step of the relaxation, in eV, and then these last iterations.

```
   1 F= -.14154321E+04 E0= -.14154321E+04  d E =-.799876E-12  mag=    53.0003
   1 F= -.14157847E+04 E0= -.14157847E+04  d E =-.141578E+04  mag=    53.0000
   2 F= -.14158370E+04 E0= -.14158370E+04  d E =-.141584E+04  mag=    53.0000
   3 F= -.14158792E+04 E0= -.14158792E+04  d E =-.141588E+04  mag=    53.0000
   4 F= -.14158631E+04 E0= -.14158631E+04  d E =-.141586E+04  mag=    53.0000
   5 F= -.14158564E+04 E0= -.14158564E+04  d E =-.141586E+04  mag=    53.0000
   6 F= -.14158724E+04 E0= -.14158724E+04  d E =-.141587E+04  mag=    53.0000
   7 F= -.14158741E+04 E0= -.14158741E+04  d E =-.141587E+04  mag=    53.0000
   8 F= -.14158764E+04 E0= -.14158764E+04  d E =-.141588E+04  mag=    53.0000
   9 F= -.14158819E+04 E0= -.14158819E+04  d E =-.141588E+04  mag=    53.0000
  10 F= -.14158879E+04 E0= -.14158879E+04  d E =-.141589E+04  mag=    53.0000
  11 F= -.14158986E+04 E0= -.14158986E+04  d E =-.141590E+04  mag=    53.0000
  12 F= -.14159030E+04 E0= -.14159030E+04  d E =-.141590E+04  mag=    53.0000
  13 F= -.14159189E+04 E0= -.14159189E+04  d E =-.141592E+04  mag=    53.0000
  14 F= -.14159112E+04 E0= -.14159112E+04  d E =-.141591E+04  mag=    53.0000
  15 F= -.14159115E+04 E0= -.14159115E+04  d E =-.141591E+04  mag=    53.0000
  16 F= -.14159127E+04 E0= -.14159127E+04  d E =-.141591E+04  mag=    53.0000
  17 F= -.14159215E+04 E0= -.14159215E+04  d E =-.141592E+04  mag=    53.0000
  18 F= -.14159223E+04 E0= -.14159223E+04  d E =-.141592E+04  mag=    53.0000
   1 F= -.14159375E+04 E0= -.14159375E+04  d E =-.103513E-13  mag=    53.0000
   1 F= -.14155897E+04 E0= -.14155897E+04  d E =-.177320E-12  mag=    53.0000
   1 F= -.14159125E+04 E0= -.14159125E+04  d E =-.273685E-26  mag=    53.0000
   1 F= -.14159278E+04 E0= -.14159278E+04  d E =-.121508E-16  mag=    53.0000

       N       E                     dE             d eps       ncg     rms          rms(c)
...
DAV:  21    -0.141592424389E+04    0.58223E-02   -0.78924E-02  3256   0.776E-01    0.191E+00
DAV:  22    -0.141592955167E+04   -0.53078E-02   -0.53929E-02  2944   0.404E-01    0.171E+00
DAV:  23    -0.141592802375E+04    0.15279E-02   -0.37901E-03  2448   0.527E-01    0.162E+00
DAV:  24    -0.141592709192E+04    0.93182E-03   -0.76469E-03  2720   0.377E-01    0.159E+00
DAV:  25    -0.141592796436E+04   -0.87244E-03   -0.85813E-03  3024   0.230E-01    0.172E+00
DAV:  26    -0.141592783608E+04    0.12829E-03   -0.65590E-04  1512   0.133E-01
   1 F= -.14159278E+04 E0= -.14159278E+04  d E =-.121508E-16  mag=    53.0000

  free  energy   TOTEN  =     -1415.92783608 eV
  energy  without entropy=    -1415.92783608  energy(sigma->0) =    -1415.92783608
```

It has 1 electron more than the nominal charges would give. It started from the perfect crystal's positions, with the bonds round one or two ions bent to hold the extra charge, slightly shaken. In 23 steps F fell by 0.50 eV, E0 ended at −1415.9278 eV, and the largest force ended at 0.066 eV/Å. The cell's moment is 53.00 μB, against 54.00 without the defect. The relaxation and the second sampling of k took 385 min of wall time on 16 CPU cores.

Its atoms are Cl 1 to 72, Mn 73 to 79, Co 80 to 81, Sr 82 to 99 and Eu 100 to 108. These are the relaxed atoms nearest to the defect, and any others that moved far, with the moments that VASP found in their spheres.

| Atom | From the defect (Å) | Offset x, y, z (Å) | Moved (Å) | Moment (μB) |
|---|---|---|---|---|
| Mn74 (the defect's) | 0.00 | 0.00 0.00 0.00 | 0.10 | −4.64 |
| Cl7 | 2.43 | −0.01 −1.36 −2.01 | 0.10 | −0.03 |
| Cl1 | 2.50 | −0.01 2.44 −0.53 | 0.20 | −0.02 |
| Cl38 | 2.58 | 2.25 −1.17 0.47 | 0.01 | −0.03 |
| Cl23 | 2.59 | 0.00 0.07 2.59 | 0.09 | −0.01 |
| Cl14 | 2.60 | −2.27 −1.18 0.47 | 0.03 | −0.03 |
| Cl26 | 3.89 | 2.20 1.19 −2.98 | 0.04 | −0.03 |
| Cl2 | 3.91 | −2.24 1.19 −2.98 | 0.04 | −0.03 |
| Cl39 | 3.94 | 2.21 2.42 2.18 | 0.09 | −0.01 |
| Cl15 | 3.96 | −2.25 2.41 2.20 | 0.08 | −0.01 |
| Cl52 | 4.01 | −0.02 −3.44 2.06 | 0.06 | −0.01 |
| Sr91 | 4.45 | 2.27 −1.55 3.50 | 0.02 | 0.00 |
| Sr85 | 4.46 | −2.27 −1.56 3.51 | 0.03 | 0.00 |
| Co81 | 4.55 | −4.55 −0.10 0.02 | 0.04 | −2.42 |

VASP's levels round the last filled one were these, in eV.

```
 spin component 1
 k-point     1 :       0.2300   -0.2720    0.5000
  band No.  band energies     occupation
    495       3.5269      1.00000
    496       3.5334      1.00000
    497       3.5456      1.00000
    498       3.5497      1.00000
    499       3.5669      1.00000
    500       3.6486      1.00000
    501       3.9705      0.00000
    502       5.6270      0.00000
    503       5.7557      0.00000
    504       5.8836      0.00000
    505       5.9136      0.00000
    506       5.9339      0.00000
 spin component 2
 k-point     1 :       0.2300   -0.2720    0.5000
  band No.  band energies     occupation
    442       0.7456      1.00000
    443       0.8328      1.00000
    444       0.8739      1.00000
    445       0.9129      1.00000
    446       0.9987      1.00000
    447       1.2298      1.00000
    448       5.4852      0.00000
    449       5.7586      0.00000
    450       5.8342      0.00000
    451       5.8835      0.00000
    452       5.8866      0.00000
    453       5.9627      0.00000
```

The mean potential at the atoms differs from the perfect cell's so that −0.044 eV is added to each, and the perfect cell's highest filled level, 3.498 eV, is taken away. The shares are from VASP's projections on the atoms.

| Spin | Band | Level (eV) | Filling | Atoms spanned | Largest shares |
|---|---|---|---|---|---|
| up | 500 | 0.11 | 1.00 | 2.5 | Co80 49%, Co81 40% |
| up | 501 | 0.43 | 0.00 | 2.3 | Co81 51%, Co80 42%, Cl62 3% |
| down | 447 | −2.31 | 1.00 | 4.5 | Co80 42%, Cl31 17%, Cl62 10% |
| down | 448 | 1.94 | 0.00 | 5.1 | Mn76 27%, Mn73 25%, Mn78 24% |

VASP's potentials at the atoms were these, in eV.

```
       1 -96.1897       2 -95.2026       3 -96.4227       4 -96.3256       5 -95.6643
       6 -95.6899       7 -95.6812       8 -95.4891       9 -95.4731      10 -96.3779
      11 -95.4556      12 -96.1228      13 -95.5145      14 -96.2540      15 -95.6728
      16 -95.7392      17 -95.7659      18 -95.6447      19 -95.6594      20 -96.2773
      21 -95.9581      22 -96.3935      23 -96.3136      24 -95.3631      25 -95.8485
      26 -95.2026      27 -96.4685      28 -96.3740      29 -95.6912      30 -95.6494
      31 -95.4217      32 -95.4920      33 -95.5011      34 -96.3492      35 -95.4563
      36 -96.1291      37 -95.5086      38 -96.2525      39 -95.6632      40 -95.7274
      41 -95.7724      42 -95.6254      43 -95.6717      44 -96.2868      45 -95.9562
      46 -96.4032      47 -96.0308      48 -95.3600      49 -95.8937      50 -95.1524
      51 -96.4298      52 -96.3730      53 -95.6729      54 -95.6985      55 -95.4976
      56 -95.4885      57 -95.4868      58 -96.3468      59 -95.4634      60 -96.0853
      61 -95.5049      62 -96.2775      63 -95.6463      64 -95.7237      65 -95.7748
      66 -95.6182      67 -95.6639      68 -96.2502      69 -95.9812      70 -96.4253
      71 -96.0575      72 -95.3264      73 -77.8905      74 -77.7444      75 -77.5709
      76 -77.9063      77 -77.5653      78 -77.8941      79 -77.5743      80 -89.3998
      81 -89.8972      82 -42.3970      83 -42.3032      84 -42.6826      85 -42.8701
      86 -42.2772      87 -42.3054      88 -42.4051      89 -42.3017      90 -42.6651
      91 -42.8782      92 -42.2871      93 -42.3059      94 -42.4128      95 -42.3135
      96 -42.6738      97 -42.8625      98 -42.2862      99 -42.3075     100 -43.2217
     101 -43.2341     102 -43.9409     103 -43.2168     104 -43.2433     105 -43.9518
     106 -43.1798     107 -43.2525     108 -43.8879
```

Co80, 4.6 Å away, lies 2.7 V from the far atoms' median, and its moment has gone from −2.77 to −2.34 μB, so it holds a carrier. So the alignment leaves out Cl25, Cl31, Cl47 and Cl62. Co81, 4.5 Å away, lies 2.2 V from the far atoms' median, and its moment has gone from −2.77 to −2.42 μB, so it holds a carrier. So the alignment leaves out Cl49, Cl55 and Cl71.

The point-charge model gives +0.110 eV for the images. Beyond 4.87 Å the 81 remaining far atoms' potentials differ from the model's by −0.011 V, with a scatter of 0.044 V. So E_corr = 0.110 − (−1)(−0.011) = +0.098 eV.

E_defect − E_perfect = −1415.9278 − (−1416.0807) = 0.153 eV.

With the second sampling of k the same atoms gave this.

```
   1 F= -.14158311E+04 E0= -.14158311E+04  d E =-.145700E-13  mag=    52.9999
```

There the difference is −1415.8311 − (−1416.0106) = 0.180 eV. The error bar is √(0.027² + 0.044² + 0.017²), which is rounded to 0.06 eV.

Against the pure elements, with E_F = 0, E_f = 0.153 + (0.098) − (−11.303) + (−10.714) + (−1)(3.497) = −2.66 ± 0.06 eV. It becomes −2.66 − (−5.69) + (−2.92) = 0.11 eV when Cl-rich and −2.66 − (−2.71) + (0.05) = 0.11 eV when Cl-poor.

##### Its transition levels

Its lowest states cross where E_F = (−2.66 − (−3.01))/1 = 0.36 eV, from 0 to −1. This leaves out charge +1, for which no run reached a usable energy, and which could add a level or replace one.

#### The Co vacancy, on site Co1

##### Charge −2

VASP printed this energy after each step of the relaxation, in eV, and then these last iterations.

```
   1 F= -.13963921E+04 E0= -.13963921E+04  d E =-.150355E-71  mag=    57.0015
   1 F= -.13974431E+04 E0= -.13974431E+04  d E =-.139744E+04  mag=    57.0000
   2 F= -.13980394E+04 E0= -.13980394E+04  d E =-.139804E+04  mag=    57.0000
   3 F= -.13981703E+04 E0= -.13981703E+04  d E =-.139817E+04  mag=    57.0000
   4 F= -.13981783E+04 E0= -.13981783E+04  d E =-.139818E+04  mag=    57.0000
   5 F= -.13981985E+04 E0= -.13981985E+04  d E =-.139820E+04  mag=    57.0000
   6 F= -.13982069E+04 E0= -.13982069E+04  d E =-.139821E+04  mag=    57.0000
   7 F= -.13982096E+04 E0= -.13982096E+04  d E =-.139821E+04  mag=    57.0000
   8 F= -.13982100E+04 E0= -.13982100E+04  d E =-.139821E+04  mag=    57.0000
   9 F= -.13982129E+04 E0= -.13982129E+04  d E =-.139821E+04  mag=    57.0000
  10 F= -.13982153E+04 E0= -.13982153E+04  d E =-.139822E+04  mag=    57.0000
  11 F= -.13982184E+04 E0= -.13982184E+04  d E =-.139822E+04  mag=    57.0000
  12 F= -.13982210E+04 E0= -.13982210E+04  d E =-.139822E+04  mag=    57.0000
  13 F= -.13982217E+04 E0= -.13982217E+04  d E =-.139822E+04  mag=    57.0000
  14 F= -.13982235E+04 E0= -.13982235E+04  d E =-.139822E+04  mag=    57.0000
  15 F= -.13982236E+04 E0= -.13982236E+04  d E =-.139822E+04  mag=    57.0000
  16 F= -.13982217E+04 E0= -.13982217E+04  d E =-.139822E+04  mag=    57.0000
  17 F= -.13982278E+04 E0= -.13982278E+04  d E =-.139823E+04  mag=    57.0000
  18 F= -.13982271E+04 E0= -.13982271E+04  d E =-.139823E+04  mag=    57.0000
  19 F= -.13982316E+04 E0= -.13982316E+04  d E =-.139823E+04  mag=    57.0000
  20 F= -.13982327E+04 E0= -.13982327E+04  d E =-.139823E+04  mag=    57.0000
  21 F= -.13982343E+04 E0= -.13982343E+04  d E =-.139823E+04  mag=    57.0000
  22 F= -.13982346E+04 E0= -.13982346E+04  d E =-.139823E+04  mag=    57.0000
  23 F= -.13982335E+04 E0= -.13982335E+04  d E =-.139823E+04  mag=    57.0000
  24 F= -.13982343E+04 E0= -.13982343E+04  d E =-.139823E+04  mag=    57.0000
  25 F= -.13982361E+04 E0= -.13982361E+04  d E =-.139824E+04  mag=    57.0000
  26 F= -.13982376E+04 E0= -.13982376E+04  d E =-.139824E+04  mag=    57.0000
   1 F= -.13982367E+04 E0= -.13982367E+04  d E =-.242121E-69  mag=    57.0000

       N       E                     dE             d eps       ncg     rms          rms(c)
...
DAV:   6    -0.139824060895E+04    0.70280E-02   -0.26238E-02  3360   0.579E-01    0.130E+00
DAV:   7    -0.139823927679E+04    0.13322E-02   -0.17247E-02  3144   0.377E-01    0.916E-01
DAV:   8    -0.139823845417E+04    0.82262E-03   -0.58410E-03  2592   0.251E-01    0.588E-01
DAV:   9    -0.139823756257E+04    0.89160E-03   -0.11470E-03  1640   0.208E-01    0.371E-01
DAV:  10    -0.139823680793E+04    0.75464E-03   -0.24644E-03  2176   0.198E-01    0.195E-01
DAV:  11    -0.139823671470E+04    0.93224E-04   -0.19140E-03  1864   0.177E-01
   1 F= -.13982367E+04 E0= -.13982367E+04  d E =-.242121E-69  mag=    57.0000

  free  energy   TOTEN  =     -1398.23671470 eV
  energy  without entropy=    -1398.23671470  energy(sigma->0) =    -1398.23671470
```

At this charge every ion could keep its nominal one. It started from the perfect crystal's positions, slightly shaken. In 28 steps F fell by 1.84 eV, E0 ended at −1398.2367 eV, and the largest force ended at 0.083 eV/Å. The cell's moment is 57.00 μB, against 54.00 without the defect. The relaxation and the second sampling of k took 186 min of wall time on 16 CPU cores.

Its atoms are Cl 1 to 72, Mn 73 to 78, Co 79 to 80, Sr 81 to 98 and Eu 99 to 107. These are the relaxed atoms nearest to the defect, and any others that moved far, with the moments that VASP found in their spheres.

| Atom | From the defect (Å) | Offset x, y, z (Å) | Moved (Å) | Moment (μB) |
|---|---|---|---|---|
| Cl7 | 2.42 | −0.02 −1.30 −2.04 | 0.14 | −0.03 |
| Cl23 | 2.75 | −0.04 0.14 2.74 | 0.25 | 0.00 |
| Cl38 | 2.75 | 2.44 −1.15 0.54 | 0.23 | −0.05 |
| Cl14 | 2.83 | −2.49 −1.26 0.50 | 0.31 | −0.05 |
| Cl1 | 3.11 | −0.04 3.02 −0.71 | 0.71 | −0.03 |
| Cl52 | 3.93 | −0.03 −3.33 2.08 | 0.09 | −0.01 |
| Cl39 | 3.95 | 2.23 2.41 2.19 | 0.07 | −0.01 |
| Cl26 | 4.02 | 2.29 1.35 −3.02 | 0.08 | −0.03 |
| Cl15 | 4.04 | −2.27 2.56 2.14 | 0.15 | −0.01 |
| Cl2 | 4.07 | −2.29 1.34 −3.08 | 0.12 | −0.03 |
| Sr90 | 4.38 | 2.23 −1.39 3.50 | 0.07 | 0.00 |
| Sr84 | 4.39 | −2.24 −1.45 3.48 | 0.03 | 0.00 |
| Co80 | 4.46 | −4.46 −0.03 0.00 | 0.05 | −2.76 |
| Co79 | 4.48 | 4.48 −0.06 0.01 | 0.05 | −2.76 |

VASP's levels round the last filled one were these, in eV.

```
 spin component 1
 k-point     1 :       0.2300   -0.2720    0.5000
  band No.  band energies     occupation
    491       3.5046      1.00000
    492       3.5111      1.00000
    493       3.5148      1.00000
    494       3.5340      1.00000
    495       3.5478      1.00000
    496       3.5650      1.00000
    497       4.1544      0.00000
    498       4.2191      0.00000
    499       4.3765      0.00000
    500       4.4137      0.00000
    501       4.5567      0.00000
    502       4.7060      0.00000
 spin component 2
 k-point     1 :       0.2300   -0.2720    0.5000
  band No.  band energies     occupation
    434       0.5571      1.00000
    435       0.7688      1.00000
    436       0.7993      1.00000
    437       0.8116      1.00000
    438       0.8395      1.00000
    439       1.1850      1.00000
    440       5.4119      0.00000
    441       5.6625      0.00000
    442       5.7345      0.00000
    443       5.7789      0.00000
    444       5.7924      0.00000
    445       5.8593      0.00000
```

The mean potential at the atoms differs from the perfect cell's so that +0.084 eV is added to each, and the perfect cell's highest filled level, 3.498 eV, is taken away. The shares are from VASP's projections on the atoms.

| Spin | Band | Level (eV) | Filling | Atoms spanned | Largest shares |
|---|---|---|---|---|---|
| up | 493 | 0.10 | 1.00 | 2.1 | Eu99 52%, Eu102 44% |
| up | 494 | 0.12 | 1.00 | 1.4 | Eu99 83%, Eu102 14% |
| up | 495 | 0.13 | 1.00 | 2.1 | Eu99 52%, Eu102 45% |
| up | 496 | 0.15 | 1.00 | 1.4 | Eu99 85%, Eu102 11% |
| up | 497 | 0.74 | 0.00 | 2.1 | Co80 58%, Co79 37% |
| down | 439 | −2.23 | 1.00 | 1.7 | Cl7 76%, Cl18 6%, Cl2 5% |
| down | 440 | 2.00 | 0.00 | 4.6 | Mn77 32%, Mn73 24%, Mn75 24% |

VASP's potentials at the atoms were these, in eV.

```
       1 -95.4250       2 -95.2312       3 -96.5074       4 -96.1780       5 -95.9180
       6 -95.8740       7 -94.4834       8 -95.6015       9 -95.6113      10 -96.4918
      11 -95.6562      12 -96.0660      13 -95.7417      14 -95.8652      15 -95.5503
      16 -95.8475      17 -96.0069      18 -95.6220      19 -95.9111      20 -96.3417
      21 -96.1513      22 -96.5850      23 -95.4004      24 -95.5050      25 -96.0587
      26 -95.2333      27 -96.4737      28 -96.3438      29 -95.8302      30 -95.8719
      31 -95.8625      32 -95.6370      33 -95.6752      34 -96.4471      35 -95.6511
      36 -96.1740      37 -95.7145      38 -95.8813      39 -95.5579      40 -95.8833
      41 -95.9720      42 -95.6785      43 -95.8711      44 -96.3721      45 -96.1762
      46 -96.5513      47 -96.1814      48 -95.5943      49 -96.0617      50 -95.3442
      51 -96.4753      52 -96.2946      53 -95.9247      54 -95.8624      55 -95.8388
      56 -95.6619      57 -95.6334      58 -96.4621      59 -95.6661      60 -96.2138
      61 -95.7287      62 -96.5439      63 -95.6818      64 -95.9542      65 -95.9889
      66 -95.7746      67 -95.8998      68 -96.2974      69 -96.1689      70 -96.5388
      71 -96.1927      72 -95.5667      73 -77.9812      74 -77.7147      75 -77.9783
      76 -77.7031      77 -78.0247      78 -77.7082      79 -92.0781      80 -92.0785
      81 -42.6230      82 -42.4955      83 -42.5494      84 -42.7622      85 -42.4952
      86 -42.4533      87 -42.5993      88 -42.5033      89 -42.6991      90 -42.8178
      91 -42.4709      92 -42.5295      93 -42.5886      94 -42.4649      95 -42.7223
      96 -42.8887      97 -42.5054      98 -42.4976      99 -43.1927     100 -43.3178
     101 -43.7522     102 -43.2174     103 -43.3329     104 -43.8003     105 -43.4101
     106 -43.3979     107 -43.9936
```

The point-charge model gives +0.438 eV for the images. Beyond 4.87 Å the 87 far atoms' potentials differ from the model's by +0.064 V, with a scatter of 0.054 V. So E_corr = 0.438 − (−2)(0.064) = +0.566 eV.

E_defect − E_perfect = −1398.2367 − (−1416.0807) = 17.844 eV.

With the second sampling of k the same atoms gave this.

```
   1 F= -.13981860E+04 E0= -.13981860E+04  d E =-.153440E-15  mag=    57.0001
```

There the difference is −1398.1861 − (−1416.0106) = 17.825 eV. The error bar is √(0.019² + 0.108² + 0.004²), which is rounded to 0.11 eV.

Against the pure elements, with E_F = 0, E_f = 17.844 + (0.566) + (−10.714) + (−2)(3.497) = 0.70 ± 0.11 eV. It becomes 0.70 + (−2.92) = −2.22 eV when Cl-rich and 0.70 + (0.05) = 0.75 eV when Cl-poor.

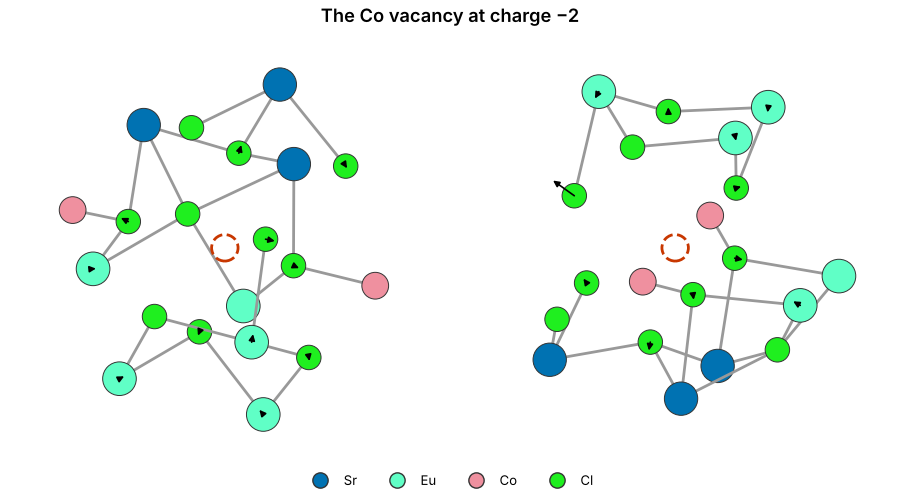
The relaxed atoms within 4.8 Å of the Co vacancy at charge −2, in two views. The dashed ring is the site that was emptied. An arrow starts at an atom's new place and shows the move that brought it there, at true scale, where that is over 0.1 Å.

#### The Co interstitial, from void 2

##### Charge 0

VASP printed this energy after each step of the relaxation, in eV, and then these last iterations.

```
   1 F= -.14254489E+04 E0= -.14254489E+04  d E =-.182574E-22  mag=    57.0000
   1 F= -.14258692E+04 E0= -.14258692E+04  d E =-.142587E+04  mag=    57.0000
   2 F= -.14260609E+04 E0= -.14260609E+04  d E =-.142606E+04  mag=    57.0000
   3 F= -.14261858E+04 E0= -.14261858E+04  d E =-.142619E+04  mag=    57.0000
   4 F= -.14262254E+04 E0= -.14262254E+04  d E =-.142623E+04  mag=    57.0000
   5 F= -.14262875E+04 E0= -.14262875E+04  d E =-.142629E+04  mag=    57.0000
   6 F= -.14262687E+04 E0= -.14262687E+04  d E =-.142627E+04  mag=    57.0000
   7 F= -.14263080E+04 E0= -.14263080E+04  d E =-.142631E+04  mag=    57.0000
   8 F= -.14260512E+04 E0= -.14260512E+04  d E =-.142605E+04  mag=    57.0000
   9 F= -.14263436E+04 E0= -.14263436E+04  d E =-.142634E+04  mag=    57.0000
  10 F= -.14263509E+04 E0= -.14263509E+04  d E =-.142635E+04  mag=    57.0000
  11 F= -.14263527E+04 E0= -.14263527E+04  d E =-.142635E+04  mag=    57.0000
  12 F= -.14263689E+04 E0= -.14263689E+04  d E =-.142637E+04  mag=    57.0000
  13 F= -.14263626E+04 E0= -.14263626E+04  d E =-.142636E+04  mag=    57.0000
  14 F= -.14263657E+04 E0= -.14263657E+04  d E =-.142637E+04  mag=    57.0000
  15 F= -.14263759E+04 E0= -.14263759E+04  d E =-.142638E+04  mag=    57.0000
  16 F= -.14263195E+04 E0= -.14263195E+04  d E =-.142632E+04  mag=    57.0000
  17 F= -.14263901E+04 E0= -.14263901E+04  d E =-.142639E+04  mag=    57.0000
  18 F= -.14263994E+04 E0= -.14263994E+04  d E =-.142640E+04  mag=    57.0000
  19 F= -.14262432E+04 E0= -.14262432E+04  d E =-.142624E+04  mag=    57.0000
  20 F= -.14263838E+04 E0= -.14263838E+04  d E =-.142638E+04  mag=    57.0000
  21 F= -.14262880E+04 E0= -.14262880E+04  d E =-.142629E+04  mag=    57.0000
  22 F= -.14263705E+04 E0= -.14263705E+04  d E =-.142637E+04  mag=    57.0000
  23 F= -.14263096E+04 E0= -.14263096E+04  d E =-.142631E+04  mag=    57.0000
  24 F= -.14263722E+04 E0= -.14263722E+04  d E =-.142637E+04  mag=    57.0000
   1 F= -.14263863E+04 E0= -.14263863E+04  d E =-.158992E-63  mag=    57.0000

       N       E                     dE             d eps       ncg     rms          rms(c)
DAV:   1    -0.142638597694E+04   -0.14264E+04   -0.10105E-02  1656   0.427E-01    0.806E-01
DAV:   2    -0.142638621795E+04   -0.24101E-03   -0.23523E-03  1320   0.231E-01    0.991E-01
DAV:   3    -0.142638631544E+04   -0.97490E-04   -0.92760E-04  1172   0.223E-01
   1 F= -.14263863E+04 E0= -.14263863E+04  d E =-.158992E-63  mag=    57.0000

  free  energy   TOTEN  =     -1426.38631544 eV
  energy  without entropy=    -1426.38631544  energy(sigma->0) =    -1426.38631544
```

It has 2 electrons more than the nominal charges would give. It started from PET-OMat's structure, with the bonds round one or two ions bent to hold the extra charge, slightly shaken. In 26 steps F fell by 0.94 eV, E0 ended at −1426.3863 eV, and the largest force ended at 0.314 eV/Å. The cell's moment is 57.00 μB, against 54.00 without the defect. The relaxation and the second sampling of k took 423 min of wall time on 16 CPU cores.

Its atoms are Cl 1 to 72, Mn 73 to 78, Co 79 to 82, Sr 83 to 100 and Eu 101 to 109. These are the relaxed atoms nearest to the defect, and any others that moved far, with the moments that VASP found in their spheres.

| Atom | From the defect (Å) | Offset x, y, z (Å) | Moved (Å) | Moment (μB) |
|---|---|---|---|---|
| Co82 (the defect's) | 0.00 | 0.00 0.00 0.00 |  | 1.91 |
| Cl1 | 2.32 | −0.04 2.04 1.09 | 0.55 | −0.03 |
| Cl7 | 2.35 | 0.01 −2.33 −0.23 | 0.31 | −0.02 |
| Cl2 | 2.42 | −2.05 0.41 −1.22 | 0.24 | −0.01 |
| Cl26 | 2.43 | 2.06 0.42 −1.21 | 0.19 | −0.01 |
| Co79 | 2.58 | −0.04 −1.53 2.08 | 0.78 | −1.95 |
| Eu102 | 3.24 | 0.01 2.17 −2.40 | 0.20 | 6.64 |
| Cl38 | 3.79 | 2.36 −1.99 2.19 | 0.15 | −0.04 |
| Cl14 | 3.85 | −2.41 −2.08 2.16 | 0.23 | −0.04 |
| Eu101 | 3.95 | −2.22 −2.21 −2.41 | 0.08 | 6.64 |
| Eu104 | 3.97 | 2.26 −2.19 −2.41 | 0.06 | 6.64 |
| Cl8 | 4.01 | 0.00 −0.37 −3.99 | 0.04 | −0.01 |
| Cl23 | 4.39 | −0.05 −0.76 4.32 | 0.17 | 0.00 |
| Cl18 | 4.50 | −2.28 3.76 −0.97 | 0.09 | −0.03 |

These pairs are much closer than any of their kind in the perfect crystal: Co–Co at 2.58 Å, Eu–Co at 3.24 Å, Eu–Co at 3.95 Å and Eu–Co at 3.97 Å.

VASP's levels round the last filled one were these, in eV.

```
 spin component 1
 k-point     1 :       0.2300   -0.2720    0.5000
  band No.  band energies     occupation
    499       3.4220      1.00000
    500       3.4243      1.00000
    501       3.4292      1.00000
    502       3.4386      1.00000
    503       3.4444      1.00000
    504       3.4721      1.00000
    505       4.1251      0.00000
    506       4.1862      0.00000
    507       4.2867      0.00000
    508       4.3425      0.00000
    509       4.4123      0.00000
    510       4.6188      0.00000
 spin component 2
 k-point     1 :       0.2300   -0.2720    0.5000
  band No.  band energies     occupation
    442       1.7472      1.00000
    443       1.9480      1.00000
    444       1.9753      1.00000
    445       2.8851      1.00000
    446       2.9742      1.00000
    447       3.1568      1.00000
    448       5.6173      0.00000
    449       5.8356      0.00000
    450       5.9765      0.00000
    451       6.0015      0.00000
    452       6.0455      0.00000
    453       6.0572      0.00000
```

The mean potential at the atoms differs from the perfect cell's so that −0.083 eV is added to each, and the perfect cell's highest filled level, 3.498 eV, is taken away. The shares are from VASP's projections on the atoms.

| Spin | Band | Level (eV) | Filling | Atoms spanned | Largest shares |
|---|---|---|---|---|---|
| up | 504 | −0.11 | 1.00 | 1.4 | Eu102 83%, Eu107 7% |
| up | 505 | 0.54 | 0.00 | 2.1 | Co81 55%, Co80 41% |
| down | 447 | −0.42 | 1.00 | 1.4 | Co82 85%, Co79 8%, Cl7 3% |
| down | 448 | 2.04 | 0.00 | 7.1 | Mn77 23%, Mn75 22%, Mn73 18% |

E_defect − E_perfect = −1426.3863 − (−1416.0807) = −10.306 eV.

With the second sampling of k the same atoms gave this.

```
   1 F= -.14263372E+04 E0= -.14263372E+04  d E =-.160853E-16  mag=    57.0000
```

There the difference is −1426.3372 − (−1416.0106) = −10.327 eV. The error bar is √(0.021² + 0.019²), which is rounded to 0.03 eV.

Against the pure elements, with E_F = 0, E_f = −10.306 − (−10.714) = 0.41 ± 0.03 eV. It becomes 0.41 − (−2.92) = 3.33 eV when Cl-rich and 0.41 − (0.05) = 0.35 eV when Cl-poor.

##### Charge 0, another start, from void 5

VASP printed this energy after each step of the relaxation, in eV, and then these last iterations.

```
   1 F= -.14236898E+04 E0= -.14236863E+04  d E =-.702555E-02  mag=    56.9701
   1 F= -.14247825E+04 E0= -.14247825E+04  d E =-.142478E+04  mag=    56.9812
   2 F= -.14252140E+04 E0= -.14252140E+04  d E =-.142521E+04  mag=    57.0007
   3 F= -.14254621E+04 E0= -.14254621E+04  d E =-.142546E+04  mag=    57.0002
   1 F= -.14256954E+04 E0= -.14256954E+04  d E =-.281313E-40  mag=    57.0000
   1 F= -.14256307E+04 E0= -.14256307E+04  d E =-.322715E-18  mag=    57.0462
   1 F= -.14258231E+04 E0= -.14258231E+04  d E =-.142582E+04  mag=    57.0000
   2 F= -.14256357E+04 E0= -.14256357E+04  d E =-.142564E+04  mag=    57.0000
   3 F= -.14259002E+04 E0= -.14259002E+04  d E =-.142590E+04  mag=    57.0000
   4 F= -.14259331E+04 E0= -.14259331E+04  d E =-.142593E+04  mag=    57.0000
   5 F= -.14259745E+04 E0= -.14259745E+04  d E =-.142597E+04  mag=    57.0000
   6 F= -.14260073E+04 E0= -.14260073E+04  d E =-.142601E+04  mag=    57.0000
   7 F= -.14260263E+04 E0= -.14260263E+04  d E =-.142603E+04  mag=    57.0000
   8 F= -.14260423E+04 E0= -.14260423E+04  d E =-.142604E+04  mag=    57.0000
   9 F= -.14260573E+04 E0= -.14260573E+04  d E =-.142606E+04  mag=    57.0000
  10 F= -.14260757E+04 E0= -.14260757E+04  d E =-.142608E+04  mag=    57.0000
  11 F= -.14260809E+04 E0= -.14260809E+04  d E =-.142608E+04  mag=    57.0000
  12 F= -.14260909E+04 E0= -.14260909E+04  d E =-.142609E+04  mag=    57.0000
  13 F= -.14261036E+04 E0= -.14261036E+04  d E =-.142610E+04  mag=    57.0000
  14 F= -.14261066E+04 E0= -.14261066E+04  d E =-.142611E+04  mag=    57.0000
  15 F= -.14261142E+04 E0= -.14261142E+04  d E =-.142611E+04  mag=    57.0000
  16 F= -.14261169E+04 E0= -.14261169E+04  d E =-.142612E+04  mag=    57.0000
  17 F= -.14261186E+04 E0= -.14261186E+04  d E =-.142612E+04  mag=    57.0000
  18 F= -.14261199E+04 E0= -.14261199E+04  d E =-.142612E+04  mag=    57.0000
  19 F= -.14261220E+04 E0= -.14261220E+04  d E =-.142612E+04  mag=    57.0000
  20 F= -.14261228E+04 E0= -.14261228E+04  d E =-.142612E+04  mag=    57.0000
   1 F= -.14261244E+04 E0= -.14261244E+04  d E =-.655228E-12  mag=    57.0000
   1 F= -.14261164E+04 E0= -.14261164E+04  d E =-.519391E-12  mag=    57.0000
   1 F= -.14261266E+04 E0= -.14261266E+04  d E =-.139910E-21  mag=    57.0000
   1 F= -.14258910E+04 E0= -.14258910E+04  d E =-.261991E-25  mag=    57.0000
   1 F= -.14261206E+04 E0= -.14261206E+04  d E =-.779239E-18  mag=    57.0000

       N       E                     dE             d eps       ncg     rms          rms(c)
DAV:   1    -0.142612036328E+04   -0.14261E+04   -0.49048E-03  1440   0.268E-01    0.161E-01
DAV:   2    -0.142612050253E+04   -0.13926E-03   -0.14102E-03  1365   0.213E-01    0.176E-01
DAV:   3    -0.142612056948E+04   -0.66945E-04   -0.67460E-04  1365   0.169E-01
   1 F= -.14261206E+04 E0= -.14261206E+04  d E =-.779239E-18  mag=    57.0000

  free  energy   TOTEN  =     -1426.12056948 eV
  energy  without entropy=    -1426.12056948  energy(sigma->0) =    -1426.12056948
```

It has 2 electrons more than the nominal charges would give. It started from PET-OMAD's structure, with the bonds round one or two ions bent to hold the extra charge, slightly shaken. In 31 steps F fell by 2.43 eV, E0 ended at −1426.1206 eV, and the largest force ended at 0.108 eV/Å. The cell's moment is 57.00 μB, against 54.00 without the defect. The last 26 of those steps, a run of their own, took 390 min of wall time on 60 CPU cores.

Its atoms are Cl 1 to 72, Mn 73 to 78, Co 79 to 82, Sr 83 to 100 and Eu 101 to 109. These are the relaxed atoms nearest to the defect, and any others that moved far, with the moments that VASP found in their spheres.

| Atom | From the defect (Å) | Offset x, y, z (Å) | Moved (Å) | Moment (μB) |
|---|---|---|---|---|
| Co82 (the defect's) | 0.00 | 0.00 0.00 0.00 |  | 1.94 |
| Cl46 | 2.41 | 2.40 0.15 0.01 | 0.28 | 0.01 |
| Cl22 | 2.43 | −2.41 0.33 0.12 | 0.17 | 0.01 |
| Cl12 | 2.49 | −0.10 1.11 −2.23 | 0.54 | 0.03 |
| Cl59 | 2.49 | 0.08 −1.18 2.19 | 0.15 | 0.01 |
| Cl21 | 2.60 | 0.09 2.16 1.44 | 0.23 | 0.03 |
| Cl58 | 2.61 | 0.03 −2.41 −1.00 | 0.70 | −0.03 |
| Mn73 | 3.00 | −1.19 2.69 −0.55 | 0.78 | 4.62 |
| Mn78 | 3.20 | −2.41 −2.04 −0.56 | 0.23 | −4.62 |
| Mn74 | 3.36 | 2.47 −2.19 −0.64 | 0.18 | −4.62 |
| Sr83 | 4.00 | −2.29 0.25 3.28 | 0.15 | 0.00 |
| Sr89 | 4.05 | 2.29 0.31 3.32 | 0.17 | 0.00 |
| Cl68 | 4.18 | −2.30 −1.62 −3.09 | 0.14 | −0.01 |
| Cl20 | 4.24 | 2.39 −1.61 −3.11 | 0.18 | −0.02 |
| Cl6 | 4.69 | 2.25 −3.97 1.08 | 0.47 | 0.00 |
| Cl3 | 4.95 | −2.58 3.45 −2.44 | 0.47 | 0.01 |
| Cl10 | 5.28 | 0.03 5.15 −1.15 | 0.36 | −0.02 |

These pairs are much closer than any of their kind in the perfect crystal: Mn–Co at 3.00 Å, Mn–Co at 3.20 Å and Mn–Co at 3.36 Å.

VASP's levels round the last filled one were these, in eV.

```
 spin component 1
 k-point     1 :       0.2300   -0.2720    0.5000
  band No.  band energies     occupation
    499       3.6944      1.00000
    500       3.6996      1.00000
    501       3.7107      1.00000
    502       3.7233      1.00000
    503       3.7553      1.00000
    504       3.7704      1.00000
    505       4.3812      0.00000
    506       4.5207      0.00000
    507       4.5929      0.00000
    508       4.6082      0.00000
    509       4.7739      0.00000
    510       4.9654      0.00000
 spin component 2
 k-point     1 :       0.2300   -0.2720    0.5000
  band No.  band energies     occupation
    442       2.5168      1.00000
    443       2.6101      1.00000
    444       2.7224      1.00000
    445       2.7845      1.00000
    446       2.8428      1.00000
    447       2.8785      1.00000
    448       5.4072      0.00000
    449       5.6905      0.00000
    450       5.7192      0.00000
    451       5.7985      0.00000
    452       5.8359      0.00000
    453       5.8871      0.00000
```

The mean potential at the atoms differs from the perfect cell's so that −0.087 eV is added to each, and the perfect cell's highest filled level, 3.498 eV, is taken away. The shares are from VASP's projections on the atoms.

| Spin | Band | Level (eV) | Filling | Atoms spanned | Largest shares |
|---|---|---|---|---|---|
| up | 499 | 0.11 | 1.00 | 2.8 | Eu101 47%, Eu104 36%, Eu105 5% |
| up | 500 | 0.12 | 1.00 | 2 | Eu101 69%, Eu104 13%, Co79 10% |
| up | 501 | 0.13 | 1.00 | 1.9 | Eu101 70%, Eu104 12%, Eu108 8% |
| up | 502 | 0.14 | 1.00 | 2.3 | Eu101 60%, Eu104 27%, Co79 7% |
| up | 503 | 0.17 | 1.00 | 2.6 | Eu101 56%, Co79 21%, Eu104 14% |
| up | 504 | 0.19 | 1.00 | 1.3 | Co79 89%, Co81 3%, Co80 3% |
| up | 505 | 0.80 | 0.00 | 2.2 | Co80 50%, Co81 46% |
| down | 447 | −0.71 | 1.00 | 1.1 | Co82 95% |
| down | 448 | 1.82 | 0.00 | 4.4 | Mn75 36%, Mn73 25%, Mn77 17% |

E_defect − E_perfect = −1426.1206 − (−1416.0807) = −10.040 eV.

The error bar lacks the part for the sampling of k, which wasn't measured. The error bar is √(0.000² + 0.010²), which is rounded to 0.01 eV.

Against the pure elements, with E_F = 0, E_f = −10.040 − (−10.714) = 0.67 ± 0.01 eV. It becomes 0.67 − (−2.92) = 3.59 eV when Cl-rich and 0.67 − (0.05) = 0.62 eV when Cl-poor. The first start shown for this charge has a formation energy lower by 0.266 eV, and that one counts.

##### Charge −1

VASP printed this energy after each step of the relaxation, in eV, and then these last iterations.

```
   1 F= -.14215865E+04 E0= -.14215865E+04  d E =-.222586E-25  mag=    58.0054
   1 F= -.14221537E+04 E0= -.14221537E+04  d E =-.142215E+04  mag=    58.0000
   2 F= -.14223368E+04 E0= -.14223368E+04  d E =-.142234E+04  mag=    58.0000
   3 F= -.14224185E+04 E0= -.14224185E+04  d E =-.142242E+04  mag=    58.0000
   4 F= -.14224646E+04 E0= -.14224646E+04  d E =-.142246E+04  mag=    58.0000
   5 F= -.14224943E+04 E0= -.14224943E+04  d E =-.142249E+04  mag=    58.0000
   6 F= -.14225174E+04 E0= -.14225174E+04  d E =-.142252E+04  mag=    58.0000
   7 F= -.14225433E+04 E0= -.14225433E+04  d E =-.142254E+04  mag=    58.0000
   8 F= -.14225482E+04 E0= -.14225482E+04  d E =-.142255E+04  mag=    58.0000
   9 F= -.14225607E+04 E0= -.14225607E+04  d E =-.142256E+04  mag=    58.0000
  10 F= -.14225643E+04 E0= -.14225643E+04  d E =-.142256E+04  mag=    58.0000
  11 F= -.14225684E+04 E0= -.14225684E+04  d E =-.142257E+04  mag=    58.0000
  12 F= -.14225725E+04 E0= -.14225725E+04  d E =-.142257E+04  mag=    58.0000
  13 F= -.14225743E+04 E0= -.14225743E+04  d E =-.142257E+04  mag=    58.0000
  14 F= -.14225725E+04 E0= -.14225725E+04  d E =-.142257E+04  mag=    58.0000
  15 F= -.14225751E+04 E0= -.14225751E+04  d E =-.142258E+04  mag=    58.0000
  16 F= -.14225743E+04 E0= -.14225743E+04  d E =-.142257E+04  mag=    58.0000
  17 F= -.14225778E+04 E0= -.14225778E+04  d E =-.142258E+04  mag=    58.0000
  18 F= -.14225782E+04 E0= -.14225782E+04  d E =-.142258E+04  mag=    58.0000
  19 F= -.14225802E+04 E0= -.14225802E+04  d E =-.142258E+04  mag=    58.0000
  20 F= -.14225807E+04 E0= -.14225807E+04  d E =-.142258E+04  mag=    58.0000
  21 F= -.14225822E+04 E0= -.14225822E+04  d E =-.142258E+04  mag=    58.0000
   1 F= -.14225816E+04 E0= -.14225816E+04  d E =-.231470E-28  mag=    58.0000
   1 F= -.14225285E+04 E0= -.14225285E+04  d E =-.573547E-23  mag=    58.0000
   1 F= -.14225798E+04 E0= -.14225798E+04  d E =-.905445E-18  mag=    58.0047

       N       E                     dE             d eps       ncg     rms          rms(c)
...
DAV:  23    -0.142259405359E+04   -0.50441E-02   -0.69883E-02  3120   0.473E-01    0.938E-01
DAV:  24    -0.142258622553E+04    0.78281E-02   -0.62532E-03  2864   0.646E-01    0.978E-01
DAV:  25    -0.142257882114E+04    0.74044E-02   -0.14121E-02  3224   0.685E-01    0.113E+00
DAV:  26    -0.142257796718E+04    0.85396E-03   -0.23828E-02  3288   0.500E-01    0.125E+00
DAV:  27    -0.142257966556E+04   -0.16984E-02   -0.19091E-02  3312   0.297E-01    0.112E+00
DAV:  28    -0.142257978381E+04   -0.11825E-03   -0.11188E-03  1840   0.173E-01
   1 F= -.14225798E+04 E0= -.14225798E+04  d E =-.905445E-18  mag=    58.0047

  free  energy   TOTEN  =     -1422.57978381 eV
  energy  without entropy=    -1422.57978381  energy(sigma->0) =    -1422.57978381
```

It has 3 electrons more than the nominal charges would give. It started from PET-OMat's structure, with the bonds round one or two ions bent to hold the extra charge, slightly shaken. In 25 steps F fell by 0.99 eV, E0 ended at −1422.5798 eV, and the largest force ended at 0.046 eV/Å. The cell's moment is 58.00 μB, against 54.00 without the defect. The relaxation took 450 min of wall time on 16 CPU cores.

Its atoms are Cl 1 to 72, Mn 73 to 78, Co 79 to 82, Sr 83 to 100 and Eu 101 to 109. These are the relaxed atoms nearest to the defect, and any others that moved far, with the moments that VASP found in their spheres.

| Atom | From the defect (Å) | Offset x, y, z (Å) | Moved (Å) | Moment (μB) |
|---|---|---|---|---|
| Co82 (the defect's) | 0.00 | 0.00 0.00 0.00 |  | 1.91 |
| Cl1 | 2.31 | 0.00 2.03 1.10 | 0.56 | −0.03 |
| Cl7 | 2.34 | 0.00 −2.32 −0.29 | 0.27 | −0.02 |
| Cl26 | 2.43 | 2.03 0.43 −1.26 | 0.23 | −0.01 |
| Cl2 | 2.43 | −2.04 0.39 −1.27 | 0.23 | −0.01 |
| Co79 | 2.59 | −0.03 −1.57 2.06 | 0.81 | −1.93 |
| Eu102 | 3.24 | 0.00 2.18 −2.41 | 0.20 | 6.64 |
| Cl38 | 3.79 | 2.31 −2.07 2.18 | 0.16 | −0.02 |
| Cl14 | 3.83 | −2.40 −2.10 2.12 | 0.23 | −0.03 |
| Eu104 | 3.95 | 2.26 −2.21 −2.37 | 0.03 | 6.65 |
| Eu101 | 3.99 | −2.24 −2.25 −2.42 | 0.05 | 6.64 |
| Cl8 | 4.07 | 0.00 −0.37 −4.05 | 0.06 | −0.01 |
| Cl23 | 4.38 | −0.04 −0.77 4.31 | 0.18 | 0.00 |
| Cl18 | 4.48 | −2.28 3.72 −1.01 | 0.10 | −0.03 |

These pairs are much closer than any of their kind in the perfect crystal: Co–Co at 2.59 Å, Eu–Co at 3.24 Å, Eu–Co at 3.95 Å and Eu–Co at 3.99 Å.

VASP's levels round the last filled one were these, in eV.

```
 spin component 1
 k-point     1 :       0.2300   -0.2720    0.5000
  band No.  band energies     occupation
    500       3.5178      1.00000
    501       3.5229      1.00000
    502       3.5350      1.00000
    503       3.5469      1.00000
    504       3.5748      1.00000
    505       3.7491      1.00000
    506       4.2776      0.00000
    507       4.6849      0.00000
    508       5.0986      0.00000
    509       5.7156      0.00000
    510       5.8946      0.00000
    511       5.9901      0.00000
 spin component 2
 k-point     1 :       0.2300   -0.2720    0.5000
  band No.  band energies     occupation
    442       2.4031      1.00000
    443       2.4502      1.00000
    444       2.5297      1.00000
    445       2.9179      1.00000
    446       2.9915      1.00000
    447       3.1851      1.00000
    448       5.5905      0.00000
    449       5.8457      0.00000
    450       5.9267      0.00000
    451       5.9588      0.00000
    452       5.9785      0.00000
    453       5.9968      0.00000
```

The mean potential at the atoms differs from the perfect cell's so that −0.116 eV is added to each, and the perfect cell's highest filled level, 3.498 eV, is taken away. The shares are from VASP's projections on the atoms.

| Spin | Band | Level (eV) | Filling | Atoms spanned | Largest shares |
|---|---|---|---|---|---|
| up | 505 | 0.13 | 1.00 | 1.3 | Co80 86%, Co81 9% |
| up | 506 | 0.66 | 0.00 | 1.4 | Co81 86%, Co80 8% |
| down | 447 | −0.43 | 1.00 | 1.4 | Co82 84%, Co79 9%, Cl7 3% |
| down | 448 | 1.98 | 0.00 | 5.1 | Mn75 27%, Mn77 26%, Mn73 23% |

VASP's potentials at the atoms were these, in eV.

```
       1 -95.9474       2 -95.8162       3 -96.3028       4 -96.0706       5 -95.6891
       6 -95.6003       7 -95.9749       8 -95.5794       9 -95.5693      10 -96.2500
      11 -95.4036      12 -95.9396      13 -95.5379      14 -96.2882      15 -95.4849
      16 -95.8152      17 -95.8054      18 -95.6687      19 -95.6616      20 -96.1738
      21 -95.9136      22 -96.3063      23 -96.0518      24 -95.4698      25 -95.6748
      26 -95.8110      27 -96.3267      28 -96.2292      29 -95.6960      30 -95.6351
      31 -95.1205      32 -95.5302      33 -95.6399      34 -96.2535      35 -95.4039
      36 -95.9657      37 -95.5520      38 -95.9348      39 -95.4330      40 -95.7477
      41 -95.8282      42 -95.6093      43 -95.6722      44 -96.1473      45 -95.9658
      46 -96.3080      47 -95.8323      48 -95.4798      49 -96.0106      50 -95.1911
      51 -96.2721      52 -96.3072      53 -95.6763      54 -95.6001      55 -95.7433
      56 -95.5865      57 -95.5403      58 -96.1907      59 -95.3993      60 -96.0113
      61 -95.5107      62 -96.1772      63 -95.5183      64 -95.8142      65 -95.8133
      66 -95.6772      67 -95.6699      68 -96.1538      69 -95.9387      70 -96.3249
      71 -96.0232      72 -95.3438      73 -77.7891      74 -77.4867      75 -77.8275
      76 -77.4885      77 -77.7952      78 -77.4852      79 -87.9089      80 -87.4614
      81 -91.5969      82 -87.9080      83 -42.3594      84 -42.3292      85 -42.5114
      86 -42.6917      87 -42.2430      88 -42.3124      89 -42.3820      90 -42.3300
      91 -42.4927      92 -42.6966      93 -42.2595      94 -42.3563      95 -42.3748
      96 -42.3822      97 -42.5614      98 -42.7010      99 -42.2512     100 -42.3494
     101 -43.3479     102 -43.2951     103 -43.7303     104 -43.2783     105 -43.3811
     106 -43.6768     107 -43.1790     108 -43.4274     109 -43.7952
```

Co80, 4.9 Å away, lies 4.6 V from the far atoms' median, and its moment has gone from −2.77 to −2.02 μB, so it holds a carrier. So the alignment leaves out Co80, Cl25, Cl31, Cl47 and Cl62.

The point-charge model gives +0.110 eV for the images. Beyond 4.87 Å the 85 remaining far atoms' potentials differ from the model's by −0.058 V, with a scatter of 0.122 V. So E_corr = 0.110 − (−1)(−0.058) = +0.052 eV.

E_defect − E_perfect = −1422.5798 − (−1416.0807) = −6.499 eV.

The error bar lacks the part for the sampling of k, which wasn't measured. The error bar is √(0.000² + 0.122² + 0.006²), which is rounded to 0.12 eV.

Against the pure elements, with E_F = 0, E_f = −6.499 + (0.052) − (−10.714) + (−1)(3.497) = 0.77 ± 0.12 eV. It becomes 0.77 − (−2.92) = 3.69 eV when Cl-rich and 0.77 − (0.05) = 0.72 eV when Cl-poor.

##### Its transition levels

Its lowest states cross where E_F = (0.77 − (0.41))/1 = 0.36 eV, from 0 to −1. This leaves out charges +2 and +1, for which no run reached a usable energy, and which could add a level or replace one.

#### The Co-on-Sr antisite, on site Sr1

##### Charge +1

VASP printed this energy after each step of the relaxation, in eV, and then these last iterations.

```
   1 F= -.14075804E+04 E0= -.14075762E+04  d E =-.843412E-02  mag=    56.0000
   1 F= -.14091909E+04 E0= -.14091873E+04  d E =-.723766E-02  mag=    56.0000
   1 F= -.14091945E+04 E0= -.14091906E+04  d E =-.778719E-02  mag=    56.0000
   1 F= -.14097853E+04 E0= -.14097815E+04  d E =-.140979E+04  mag=    56.0000
   2 F= -.14103155E+04 E0= -.14103118E+04  d E =-.141032E+04  mag=    56.0000
   3 F= -.14100278E+04 E0= -.14100242E+04  d E =-.141003E+04  mag=    56.0000
   4 F= -.14104605E+04 E0= -.14104569E+04  d E =-.141046E+04  mag=    56.0000
   5 F= -.14104054E+04 E0= -.14104018E+04  d E =-.141041E+04  mag=    56.0000
   6 F= -.14100527E+04 E0= -.14100492E+04  d E =-.141005E+04  mag=    56.0000
   7 F= -.14104004E+04 E0= -.14103968E+04  d E =-.141040E+04  mag=    56.0000
   8 F= -.14104245E+04 E0= -.14104209E+04  d E =-.141042E+04  mag=    56.0000
   9 F= -.14104261E+04 E0= -.14104226E+04  d E =-.141043E+04  mag=    56.0000
  10 F= -.14101176E+04 E0= -.14101142E+04  d E =-.141012E+04  mag=    56.0000
  11 F= -.14104972E+04 E0= -.14104936E+04  d E =-.141050E+04  mag=    56.0000
  12 F= -.14105277E+04 E0= -.14105242E+04  d E =-.141053E+04  mag=    56.0000
  13 F= -.14104719E+04 E0= -.14104684E+04  d E =-.141047E+04  mag=    56.0000
  14 F= -.14102779E+04 E0= -.14102743E+04  d E =-.141028E+04  mag=    56.0000
  15 F= -.14105905E+04 E0= -.14105870E+04  d E =-.141059E+04  mag=    56.0000
  16 F= -.14105485E+04 E0= -.14105450E+04  d E =-.141055E+04  mag=    56.0000
  17 F= -.14106398E+04 E0= -.14106363E+04  d E =-.141064E+04  mag=    56.0000
  18 F= -.14105705E+04 E0= -.14105671E+04  d E =-.141057E+04  mag=    56.0000
   1 F= -.14106910E+04 E0= -.14106874E+04  d E =-.709911E-02  mag=    56.0000

       N       E                     dE             d eps       ncg     rms          rms(c)
DAV:   1    -0.141069866708E+04   -0.14107E+04   -0.93996E-02  2325   0.479E-01    0.458E+00
DAV:   2    -0.141069123694E+04    0.74301E-02   -0.87693E-02  1455   0.663E-01    0.220E+00
DAV:   3    -0.141069095209E+04    0.28485E-03   -0.57494E-03  1335   0.316E-01
   1 F= -.14106910E+04 E0= -.14106874E+04  d E =-.709911E-02  mag=    56.0000

  free  energy   TOTEN  =     -1410.69095209 eV
  energy  without entropy=    -1410.68385298  energy(sigma->0) =    -1410.68740253
```

It started from the perfect crystal's positions, with the bonds round one or two ions bent to hold the extra charge, slightly shaken. In 22 steps F fell by 3.11 eV, E0 ended at −1410.6874 eV, and the largest force ended at 0.298 eV/Å. The relaxation hadn't ended, with about 0.09 eV still to gain, so the energy is an upper bound. The cell's moment is 56.00 μB, against 54.00 without the defect. The last 20 of those steps, a run of their own, took 390 min of wall time on 60 CPU cores.

Its atoms are Cl 1 to 72, Mn 73 to 78, Co 79 to 82, Sr 83 to 99 and Eu 100 to 108. These are the relaxed atoms nearest to the defect, and any others that moved far, with the moments that VASP found in their spheres.

| Atom | From the defect (Å) | Offset x, y, z (Å) | Moved (Å) | Moment (μB) |
|---|---|---|---|---|
| Co79 (the defect's) | 0.00 | 0.00 0.00 0.00 | 0.60 | 2.77 |
| Cl35 | 2.33 | −1.92 −0.79 −1.06 | 0.67 | 0.04 |
| Cl59 | 2.33 | 1.82 −0.85 −1.19 | 0.53 | 0.03 |
| Cl19 | 2.35 | −0.02 2.35 0.10 | 0.75 | 0.02 |
| Cl53 | 2.42 | −0.04 −1.96 1.42 | 0.24 | 0.03 |
| Cl13 | 3.06 | 2.29 0.74 1.89 | 0.24 | 0.01 |
| Cl61 | 3.22 | −2.43 0.82 1.95 | 0.29 | 0.01 |
| Cl22 | 3.68 | −0.25 0.33 −3.66 | 0.18 | 0.01 |
| Sr83 | 4.06 | −0.07 2.44 3.25 | 0.20 | 0.00 |
| Cl54 | 4.12 | −0.14 −3.46 −2.24 | 0.20 | −0.02 |
| Cl69 | 4.22 | −2.53 2.47 −2.31 | 0.26 | 0.01 |
| Cl16 | 4.33 | −0.04 −0.19 4.32 | 0.13 | −0.01 |
| Sr92 | 4.37 | −2.30 −3.71 −0.30 | 0.16 | 0.00 |
| Sr88 | 4.40 | 4.35 0.42 −0.54 | 0.12 | 0.00 |
| Cl21 | 4.45 | 2.60 2.57 −2.53 | 0.58 | 0.01 |
| Cl30 | 5.82 | −4.44 −3.12 −2.12 | 0.54 | −0.02 |

VASP's levels round the last filled one were these, in eV.

```
 spin component 1
 k-point     1 :       0.2300   -0.2720    0.5000
  band No.  band energies     occupation
    493       2.7691      1.00000
    494       2.8869      0.99999
    495       2.9016      0.99920
    496       2.9080      0.99650
    497       2.9192      0.97159
    498       2.9292      0.88555
    499       2.9610      0.14717
    500       3.9349      0.00000
    501       3.9473      0.00000
    502       4.0198      0.00000
    503       4.0315      0.00000
    504       4.0513      0.00000
 spin component 2
 k-point     1 :       0.2300   -0.2720    0.5000
  band No.  band energies     occupation
    437       0.6897      1.00000
    438       0.7302      1.00000
    439       0.7848      1.00000
    440       0.8722      1.00000
    441       1.0130      1.00000
    442       1.0612      1.00000
    443       4.5029      0.00000
    444       4.8345      0.00000
    445       4.8791      0.00000
    446       5.6572      0.00000
    447       5.9214      0.00000
    448       6.0986      0.00000
```

The mean potential at the atoms differs from the perfect cell's so that +0.083 eV is added to each, and the perfect cell's highest filled level, 3.498 eV, is taken away. The shares are from VASP's projections on the atoms.

| Spin | Band | Level (eV) | Filling | Atoms spanned | Largest shares |
|---|---|---|---|---|---|
| up | 498 | −0.49 | 0.89 | 4.7 | Eu104 28%, Eu106 26%, Eu100 21% |
| up | 499 | −0.45 | 0.15 | 6.2 | Eu106 18%, Eu100 17%, Eu103 17% |
| down | 442 | −2.35 | 1.00 | 12.9 | Mn78 14%, Cl54 14%, Mn76 12% |
| down | 443 | 1.09 | 0.00 | 1.1 | Co79 95% |

The orbital that holds the hole, or part of it, spans 6.2 atoms and lies near the valence band's edge, so the hole has gone to the band. From this start the defect doesn't localise that carrier, so this isn't counted as a charge state of its own. The carrier is taken as free, which leaves out any weaker binding.

##### Charge 0

VASP printed this energy after each step of the relaxation, in eV, and then these last iterations.

```
   1 F= -.14072448E+04 E0= -.14072448E+04  d E =-.268961E-43  mag=    57.0000
   1 F= -.14074079E+04 E0= -.14074079E+04  d E =-.140741E+04  mag=    57.0000
   2 F= -.14074483E+04 E0= -.14074483E+04  d E =-.140745E+04  mag=    57.0000
   3 F= -.14073639E+04 E0= -.14073639E+04  d E =-.140736E+04  mag=    57.0000
   4 F= -.14074963E+04 E0= -.14074963E+04  d E =-.140750E+04  mag=    57.0000
   5 F= -.14074693E+04 E0= -.14074693E+04  d E =-.140747E+04  mag=    57.0000
   6 F= -.14073373E+04 E0= -.14073373E+04  d E =-.140734E+04  mag=    57.0000
   7 F= -.14074532E+04 E0= -.14074532E+04  d E =-.140745E+04  mag=    57.0000
   8 F= -.14074521E+04 E0= -.14074521E+04  d E =-.140745E+04  mag=    57.0000
   9 F= -.14072376E+04 E0= -.14072376E+04  d E =-.140724E+04  mag=    57.0000
  10 F= -.14074663E+04 E0= -.14074663E+04  d E =-.140747E+04  mag=    57.0000
  11 F= -.14072545E+04 E0= -.14072545E+04  d E =-.140725E+04  mag=    57.0000
  12 F= -.14074646E+04 E0= -.14074646E+04  d E =-.140746E+04  mag=    57.0000
   1 F= -.14074843E+04 E0= -.14074843E+04  d E =-.107026E-48  mag=    57.0000

       N       E                     dE             d eps       ncg     rms          rms(c)
DAV:   1    -0.140748376015E+04   -0.14075E+04   -0.11140E-02  1448   0.448E-01    0.151E+00
DAV:   2    -0.140748417348E+04   -0.41333E-03   -0.31032E-03  1304   0.225E-01    0.165E+00
DAV:   3    -0.140748425348E+04   -0.79991E-04   -0.69642E-04  1216   0.207E-01
   1 F= -.14074843E+04 E0= -.14074843E+04  d E =-.107026E-48  mag=    57.0000

  free  energy   TOTEN  =     -1407.48425348 eV
  energy  without entropy=    -1407.48425348  energy(sigma->0) =    -1407.48425348
```

At this charge every ion could keep its nominal one. It started from PET-OMat's structure, slightly shaken. In 14 steps F fell by 0.24 eV, E0 ended at −1407.4842 eV, and the largest force ended at 0.327 eV/Å. The cell's moment is 57.00 μB, against 54.00 without the defect. The relaxation and the second sampling of k took 311 min of wall time on 16 CPU cores.

Its atoms are Cl 1 to 72, Mn 73 to 78, Co 79 to 82, Sr 83 to 99 and Eu 100 to 108. These are the relaxed atoms nearest to the defect, and any others that moved far, with the moments that VASP found in their spheres.

| Atom | From the defect (Å) | Offset x, y, z (Å) | Moved (Å) | Moment (μB) |
|---|---|---|---|---|
| Co79 (the defect's) | 0.00 | 0.00 0.00 0.00 | 0.64 | 2.77 |
| Cl19 | 2.35 | 0.03 2.35 0.05 | 0.79 | 0.02 |
| Cl59 | 2.36 | 1.83 −0.82 −1.24 | 0.50 | 0.03 |
| Cl35 | 2.36 | −1.92 −0.77 −1.14 | 0.66 | 0.03 |
| Cl53 | 2.41 | −0.04 −2.00 1.35 | 0.19 | 0.03 |
| Cl13 | 3.01 | 2.29 0.70 1.84 | 0.24 | 0.01 |
| Cl61 | 3.14 | −2.39 0.79 1.88 | 0.23 | 0.01 |
| Cl22 | 3.71 | −0.17 0.52 −3.67 | 0.32 | 0.01 |
| Cl54 | 4.07 | −0.13 −3.37 −2.27 | 0.25 | −0.02 |
| Sr83 | 4.07 | −0.08 2.46 3.25 | 0.19 | 0.00 |
| Cl16 | 4.25 | −0.04 −0.20 4.25 | 0.13 | −0.01 |
| Cl69 | 4.32 | −2.61 2.50 −2.36 | 0.32 | 0.01 |
| Sr92 | 4.39 | −2.30 −3.73 −0.35 | 0.12 | 0.00 |
| Sr98 | 4.42 | 2.15 −3.82 −0.49 | 0.08 | 0.00 |
| Mn78 | 4.54 | −0.07 −1.81 −4.16 | 0.36 | −4.63 |
| Cl21 | 4.81 | 2.93 2.59 −2.79 | 0.98 | 0.02 |
| Cl46 | 5.60 | 4.28 −0.27 −3.59 | 0.47 | 0.00 |
| Cl30 | 5.81 | −4.41 −3.10 −2.16 | 0.55 | −0.02 |
| Mn74 | 6.75 | 4.40 −2.56 −4.43 | 0.44 | −4.62 |
| Mn75 | 7.10 | 5.31 1.83 −4.34 | 0.53 | 4.63 |

VASP's levels round the last filled one were these, in eV.

```
 spin component 1
 k-point     1 :       0.2300   -0.2720    0.5000
  band No.  band energies     occupation
    494       3.4097      1.00000
    495       3.4108      1.00000
    496       3.4204      1.00000
    497       3.4270      1.00000
    498       3.4320      1.00000
    499       3.4529      1.00000
    500       3.9921      0.00000
    501       4.0023      0.00000
    502       4.0485      0.00000
    503       4.0669      0.00000
    504       4.0723      0.00000
    505       4.2424      0.00000
 spin component 2
 k-point     1 :       0.2300   -0.2720    0.5000
  band No.  band energies     occupation
    437       0.6144      1.00000
    438       0.6965      1.00000
    439       0.7059      1.00000
    440       0.8163      1.00000
    441       0.9065      1.00000
    442       0.9875      1.00000
    443       4.4027      0.00000
    444       4.7928      0.00000
    445       4.8024      0.00000
    446       5.6485      0.00000
    447       5.9009      0.00000
    448       5.9863      0.00000
```

The mean potential at the atoms differs from the perfect cell's so that +0.030 eV is added to each, and the perfect cell's highest filled level, 3.498 eV, is taken away. The shares are from VASP's projections on the atoms.

| Spin | Band | Level (eV) | Filling | Atoms spanned | Largest shares |
|---|---|---|---|---|---|
| up | 499 | −0.01 | 1.00 | 3.2 | Eu101 44%, Eu107 33%, Eu103 10% |
| up | 500 | 0.52 | 0.00 | 2.8 | Co82 46%, Co80 36%, Co81 14% |
| down | 442 | −2.48 | 1.00 | 10.5 | Mn76 18%, Mn74 17%, Cl10 9% |
| down | 443 | 0.94 | 0.00 | 1.1 | Co79 95% |

E_defect − E_perfect = −1407.4842 − (−1416.0807) = 8.596 eV.

With the second sampling of k the same atoms gave this.

```
   1 F= -.14074365E+04 E0= -.14074365E+04  d E =-.956672E-13  mag=    57.0000
```

There the difference is −1407.4365 − (−1416.0106) = 8.574 eV. The error bar is √(0.022² + 0.018²), which is rounded to 0.03 eV.

Against the pure elements, with E_F = 0, E_f = 8.596 + (−14.833) − (−10.714) = 4.48 ± 0.03 eV. It becomes 4.48 + (−6.89) − (−2.92) = 0.51 eV when Cl-rich and 4.48 + (−3.92) − (0.05) = 0.51 eV when Cl-poor.

##### Charge −1

VASP printed this energy after each step of the relaxation, in eV, and then these last iterations.

```
   1 F= -.14017126E+04 E0= -.14017086E+04  d E =-.786724E-02  mag=    56.3421
   1 F= -.14022765E+04 E0= -.14022723E+04  d E =-.140228E+04  mag=    56.4317
   2 F= -.14026998E+04 E0= -.14026948E+04  d E =-.140270E+04  mag=    56.6149
   3 F= -.14019830E+04 E0= -.14019777E+04  d E =-.140198E+04  mag=    56.7438
   4 F= -.14028193E+04 E0= -.14028139E+04  d E =-.140282E+04  mag=    56.7422
   5 F= -.14029763E+04 E0= -.14029707E+04  d E =-.140298E+04  mag=    56.8857
   6 F= -.14028133E+04 E0= -.14028080E+04  d E =-.140281E+04  mag=    57.2888
   7 F= -.14030840E+04 E0= -.14030784E+04  d E =-.140308E+04  mag=    57.0978
   1 F= -.14032269E+04 E0= -.14032213E+04  d E =-.112837E-01  mag=    57.0907
   1 F= -.14032349E+04 E0= -.14032293E+04  d E =-.111064E-01  mag=    57.1399
   1 F= -.14034397E+04 E0= -.14034346E+04  d E =-.140344E+04  mag=    57.3520
   2 F= -.14035282E+04 E0= -.14035281E+04  d E =-.140353E+04  mag=    57.9948
   3 F= -.14036266E+04 E0= -.14036266E+04  d E =-.140363E+04  mag=    58.0000
   4 F= -.14037621E+04 E0= -.14037621E+04  d E =-.140376E+04  mag=    58.0000
   5 F= -.14037826E+04 E0= -.14037826E+04  d E =-.140378E+04  mag=    58.0000
   6 F= -.14038027E+04 E0= -.14038027E+04  d E =-.140380E+04  mag=    58.0000
   7 F= -.14037940E+04 E0= -.14037940E+04  d E =-.140379E+04  mag=    58.0000
   8 F= -.14037951E+04 E0= -.14037951E+04  d E =-.140380E+04  mag=    58.0000
   9 F= -.14038133E+04 E0= -.14038133E+04  d E =-.140381E+04  mag=    58.0000
  10 F= -.14037409E+04 E0= -.14037409E+04  d E =-.140374E+04  mag=    58.0000
  11 F= -.14038171E+04 E0= -.14038171E+04  d E =-.140382E+04  mag=    58.0000
  12 F= -.14037600E+04 E0= -.14037600E+04  d E =-.140376E+04  mag=    58.0000
  13 F= -.14038205E+04 E0= -.14038205E+04  d E =-.140382E+04  mag=    58.0000
  14 F= -.14038115E+04 E0= -.14038115E+04  d E =-.140381E+04  mag=    58.0000
  15 F= -.14038295E+04 E0= -.14038295E+04  d E =-.140383E+04  mag=    58.0000
  16 F= -.14035391E+04 E0= -.14035391E+04  d E =-.140354E+04  mag=    58.0000
  17 F= -.14038011E+04 E0= -.14038011E+04  d E =-.140380E+04  mag=    58.0000
  18 F= -.14036094E+04 E0= -.14036094E+04  d E =-.140361E+04  mag=    58.0000
  19 F= -.14037962E+04 E0= -.14037962E+04  d E =-.140380E+04  mag=    58.0000
  20 F= -.14037168E+04 E0= -.14037168E+04  d E =-.140372E+04  mag=    58.0000
  21 F= -.14037936E+04 E0= -.14037936E+04  d E =-.140379E+04  mag=    58.0000
  22 F= -.14037372E+04 E0= -.14037372E+04  d E =-.140374E+04  mag=    58.0000
   1 F= -.14038142E+04 E0= -.14038142E+04  d E =-.105522E-37  mag=    58.0000
   1 F= -.14038379E+04 E0= -.14038379E+04  d E =-.210754E-36  mag=    58.0000

       N       E                     dE             d eps       ncg     rms          rms(c)
DAV:   1    -0.140383775177E+04   -0.14038E+04   -0.10726E-02  1545   0.241E-01    0.126E+00
DAV:   2    -0.140383789116E+04   -0.13940E-03   -0.59215E-04  1200   0.250E-01    0.126E+00
DAV:   3    -0.140383793451E+04   -0.43345E-04   -0.45209E-04  1110   0.136E-01
   1 F= -.14038379E+04 E0= -.14038379E+04  d E =-.210754E-36  mag=    58.0000

  free  energy   TOTEN  =     -1403.83793451 eV
  energy  without entropy=    -1403.83793451  energy(sigma->0) =    -1403.83793451
```

It has 1 electron more than the nominal charges would give. It started from the perfect crystal's positions, with the bonds round one or two ions bent to hold the extra charge, slightly shaken. In 34 steps F fell by 2.13 eV, E0 ended at −1403.8379 eV, and the largest force ended at 0.203 eV/Å. The cell's moment is 58.00 μB, against 54.00 without the defect. The last 25 of those steps, a run of their own, and the second sampling of k took 285 min of wall time on 60 CPU cores.

Its atoms are Cl 1 to 72, Mn 73 to 78, Co 79 to 82, Sr 83 to 99 and Eu 100 to 108. These are the relaxed atoms nearest to the defect, and any others that moved far, with the moments that VASP found in their spheres.

| Atom | From the defect (Å) | Offset x, y, z (Å) | Moved (Å) | Moment (μB) |
|---|---|---|---|---|
| Co79 (the defect's) | 0.00 | 0.00 0.00 0.00 | 0.68 | 2.77 |
| Cl35 | 2.35 | −1.91 −0.76 −1.15 | 0.71 | 0.04 |
| Cl59 | 2.36 | 1.82 −0.81 −1.25 | 0.55 | 0.03 |
| Cl19 | 2.36 | −0.04 2.36 0.06 | 0.73 | 0.02 |
| Cl53 | 2.41 | −0.05 −2.01 1.32 | 0.21 | 0.03 |
| Cl13 | 3.00 | 2.29 0.68 1.81 | 0.27 | 0.01 |
| Cl61 | 3.18 | −2.46 0.75 1.87 | 0.29 | 0.01 |
| Cl22 | 3.82 | −0.20 0.31 −3.81 | 0.14 | 0.01 |
| Sr83 | 4.10 | −0.12 2.46 3.28 | 0.13 | 0.00 |
| Cl54 | 4.12 | −0.11 −3.36 −2.38 | 0.27 | −0.02 |
| Cl16 | 4.23 | −0.06 −0.20 4.23 | 0.13 | −0.01 |
| Cl69 | 4.34 | −2.48 2.54 −2.50 | 0.31 | 0.01 |
| Sr92 | 4.39 | −2.29 −3.73 −0.42 | 0.13 | 0.00 |
| Sr88 | 4.40 | 4.36 0.33 −0.48 | 0.12 | 0.00 |
| Cl21 | 4.59 | 2.54 2.69 −2.72 | 0.67 | 0.01 |
| Cl30 | 5.84 | −4.42 −3.11 −2.23 | 0.55 | −0.02 |

VASP's levels round the last filled one were these, in eV.

```
 spin component 1
 k-point     1 :       0.2300   -0.2720    0.5000
  band No.  band energies     occupation
    495       3.5148      1.00000
    496       3.5180      1.00000
    497       3.5262      1.00000
    498       3.5449      1.00000
    499       3.5748      1.00000
    500       3.6083      1.00000
    501       4.1705      0.00000
    502       4.3227      0.00000
    503       4.4095      0.00000
    504       4.4444      0.00000
    505       4.6126      0.00000
    506       4.8154      0.00000
 spin component 2
 k-point     1 :       0.2300   -0.2720    0.5000
  band No.  band energies     occupation
    437       0.8548      1.00000
    438       1.3846      1.00000
    439       2.0703      1.00000
    440       2.2945      1.00000
    441       2.4011      1.00000
    442       2.5395      1.00000
    443       4.2784      0.00000
    444       4.6559      0.00000
    445       4.6965      0.00000
    446       5.6021      0.00000
    447       5.8744      0.00000
    448       5.9517      0.00000
```

The mean potential at the atoms differs from the perfect cell's so that −0.004 eV is added to each, and the perfect cell's highest filled level, 3.498 eV, is taken away. The shares are from VASP's projections on the atoms.

| Spin | Band | Level (eV) | Filling | Atoms spanned | Largest shares |
|---|---|---|---|---|---|
| up | 500 | 0.11 | 1.00 | 1.3 | Co80 89%, Co81 3%, Co82 3% |
| up | 501 | 0.67 | 0.00 | 2.1 | Co81 56%, Co82 40% |
| down | 442 | −0.96 | 1.00 | 1.2 | Co80 92%, Cl7 5% |
| down | 443 | 0.78 | 0.00 | 1.1 | Co79 95% |

VASP's potentials at the atoms were these, in eV.

```
       1 -95.7232       2 -95.1954       3 -96.5050       4 -96.3436       5 -95.7857
       6 -95.9915       7 -95.2382       8 -95.4774       9 -95.5508      10 -96.4542
      11 -95.4149      12 -96.0756      13 -95.5459      14 -96.1990      15 -95.6269
      16 -95.6929      17 -95.8853      18 -95.6083      19 -95.8332      20 -96.2953
      21 -95.8044      22 -96.1113      23 -95.9677      24 -95.4203      25 -96.0929
      26 -95.2310      27 -96.4798      28 -96.3736      29 -95.7699      30 -95.8429
      31 -95.8766      32 -95.4935      33 -95.4945      34 -96.3836      35 -95.8096
      36 -96.0907      37 -95.5047      38 -96.1762      39 -95.5981      40 -95.7084
      41 -95.8173      42 -95.6985      43 -95.7633      44 -96.3799      45 -95.7791
      46 -96.4041      47 -96.2356      48 -95.4730      49 -96.0595      50 -95.3041
      51 -96.3808      52 -96.3488      53 -96.3151      54 -95.6546      55 -95.8469
      56 -95.5086      57 -95.6200      58 -96.3791      59 -95.8755      60 -96.1137
      61 -95.5034      62 -96.4696      63 -95.6667      64 -95.7709      65 -95.8937
      66 -95.7396      67 -95.8356      68 -96.2787      69 -95.6250      70 -96.3929
      71 -96.1939      72 -95.4812      73 -77.6575      74 -77.6376      75 -77.8289
      76 -77.5880      77 -77.7024      78 -77.5805      79 -91.9599      80 -87.4909
      81 -91.9592      82 -91.9448      83 -42.4255      84 -42.6456      85 -42.8612
      86 -42.6030      87 -42.3141      88 -42.5031      89 -42.4220      90 -42.6752
      91 -42.8444      92 -42.4969      93 -42.4283      94 -42.6091      95 -42.3561
      96 -42.7015      97 -42.8772      98 -42.6808      99 -42.3096     100 -43.2150
     101 -43.2729     102 -43.8434     103 -43.1989     104 -43.3241     105 -43.8902
     106 -43.3091     107 -43.2913     108 -43.9655
```

Co80, 11.5 Å away, lies 4.9 V from the far atoms' median, and its moment has gone from −2.77 to −2.00 μB, so it holds a carrier. So the alignment leaves out Co80, Cl1, Cl7, Cl14, Cl23 and Cl38.

The point-charge model gives +0.110 eV for the images. Beyond 4.87 Å the 82 remaining far atoms' potentials differ from the model's by −0.011 V, with a scatter of 0.207 V. So E_corr = 0.110 − (−1)(−0.011) = +0.098 eV.

E_defect − E_perfect = −1403.8379 − (−1416.0807) = 12.243 eV.

With the second sampling of k the same atoms gave this.

```
   1 F= -.14037968E+04 E0= -.14037968E+04  d E =-.773309E-13  mag=    58.0000
```

There the difference is −1403.7968 − (−1416.0106) = 12.214 eV. The error bar is √(0.029² + 0.207² + 0.023²), which is rounded to 0.21 eV.

Against the pure elements, with E_F = 0, E_f = 12.243 + (0.098) + (−14.833) − (−10.714) + (−1)(3.497) = 4.73 ± 0.21 eV. It becomes 4.73 + (−6.89) − (−2.92) = 0.75 eV when Cl-rich and 4.73 + (−3.92) − (0.05) = 0.76 eV when Cl-poor.

##### Its transition levels

Its lowest states cross where E_F = (4.73 − (4.48))/1 = 0.25 eV, from 0 to −1.

#### The Co-on-Eu antisite, on site Eu3

##### Charge 0

VASP printed this energy after each step of the relaxation, in eV, and then these last iterations.

```
   1 F= -.13838549E+04 E0= -.13838549E+04  d E =-.526390E-23  mag=    50.0000
   1 F= -.13842009E+04 E0= -.13842009E+04  d E =-.138420E+04  mag=    50.0000
   2 F= -.13843478E+04 E0= -.13843478E+04  d E =-.138435E+04  mag=    50.0000
   3 F= -.13843710E+04 E0= -.13843710E+04  d E =-.138437E+04  mag=    50.0000
   4 F= -.13841887E+04 E0= -.13841887E+04  d E =-.138419E+04  mag=    50.0000
   5 F= -.13843837E+04 E0= -.13843837E+04  d E =-.138438E+04  mag=    50.0000
   6 F= -.13842283E+04 E0= -.13842283E+04  d E =-.138423E+04  mag=    50.0000
   7 F= -.13843802E+04 E0= -.13843802E+04  d E =-.138438E+04  mag=    50.0000
   8 F= -.13842858E+04 E0= -.13842858E+04  d E =-.138429E+04  mag=    50.0000
   9 F= -.13843885E+04 E0= -.13843885E+04  d E =-.138439E+04  mag=    50.0000
  10 F= -.13843939E+04 E0= -.13843939E+04  d E =-.138439E+04  mag=    50.0000
  11 F= -.13840728E+04 E0= -.13840728E+04  d E =-.138407E+04  mag=    50.0000
  12 F= -.13843992E+04 E0= -.13843992E+04  d E =-.138440E+04  mag=    50.0000
  13 F= -.13841974E+04 E0= -.13841974E+04  d E =-.138420E+04  mag=    50.0000
  14 F= -.13843998E+04 E0= -.13843998E+04  d E =-.138440E+04  mag=    50.0000
  15 F= -.13842776E+04 E0= -.13842776E+04  d E =-.138428E+04  mag=    50.0000
  16 F= -.13843925E+04 E0= -.13843925E+04  d E =-.138439E+04  mag=    50.0000
  17 F= -.13843090E+04 E0= -.13843090E+04  d E =-.138431E+04  mag=    50.0000
   1 F= -.13844122E+04 E0= -.13844122E+04  d E =-.110839E-26  mag=    50.0000

       N       E                     dE             d eps       ncg     rms          rms(c)
DAV:   1    -0.138441200150E+04   -0.13844E+04   -0.13934E-02  1312   0.290E-01    0.130E+00
DAV:   2    -0.138441212877E+04   -0.12726E-03   -0.62860E-04  1056   0.231E-01    0.129E+00
DAV:   3    -0.138441217136E+04   -0.42596E-04   -0.44548E-04  1056   0.160E-01
   1 F= -.13844122E+04 E0= -.13844122E+04  d E =-.110839E-26  mag=    50.0000

  free  energy   TOTEN  =     -1384.41217136 eV
  energy  without entropy=    -1384.41217136  energy(sigma->0) =    -1384.41217136
```

At this charge every ion could keep its nominal one. It started from PET-OMat's structure, slightly shaken. In 19 steps F fell by 0.56 eV, E0 ended at −1384.4122 eV, and the largest force ended at 0.233 eV/Å. The cell's moment is 50.00 μB, against 54.00 without the defect. The relaxation and the second sampling of k took 448 min of wall time on 16 CPU cores.

Its atoms are Cl 1 to 72, Mn 73 to 78, Co 79 to 82, Sr 83 to 100 and Eu 101 to 108. These are the relaxed atoms nearest to the defect, and any others that moved far, with the moments that VASP found in their spheres.

| Atom | From the defect (Å) | Offset x, y, z (Å) | Moved (Å) | Moment (μB) |
|---|---|---|---|---|
| Co80 (the defect's) | 0.00 | 0.00 0.00 0.00 | 1.74 | 2.75 |
| Cl18 | 2.31 | 0.01 1.72 −1.54 | 0.48 | 0.03 |
| Cl15 | 2.33 | 0.00 0.18 2.32 | 0.69 | 0.04 |
| Cl1 | 2.37 | 2.31 −0.55 0.02 | 0.16 | 0.00 |
| Cl49 | 2.38 | −2.30 −0.62 0.03 | 0.23 | 0.00 |
| Cl2 | 2.68 | 0.00 −1.47 −2.24 | 0.18 | 0.00 |
| Co79 | 3.72 | 2.31 −2.87 0.55 | 0.09 | −2.76 |
| Co82 | 3.75 | −2.25 −2.95 0.55 | 0.18 | −2.75 |
| Cl14 | 3.94 | 0.02 −3.83 0.94 | 0.07 | −0.05 |
| Eu102 | 4.03 | 2.28 0.17 −3.32 | 0.08 | 6.64 |
| Eu107 | 4.10 | −2.24 0.09 −3.43 | 0.06 | 6.65 |
| Cl23 | 4.48 | 2.16 −2.50 3.03 | 0.19 | −0.02 |
| Cl52 | 4.49 | −2.43 2.64 2.70 | 0.29 | −0.01 |
| Cl71 | 4.49 | −2.11 −2.55 3.04 | 0.13 | −0.02 |

These pairs are much closer than any of their kind in the perfect crystal: Eu–Co at 4.03 Å.

VASP's levels round the last filled one were these, in eV.

```
 spin component 1
 k-point     1 :       0.2300   -0.2720    0.5000
  band No.  band energies     occupation
    487       3.3322      1.00000
    488       3.3349      1.00000
    489       3.3438      1.00000
    490       3.3479      1.00000
    491       3.3527      1.00000
    492       3.3756      1.00000
    493       3.9512      0.00000
    494       4.0226      0.00000
    495       4.1147      0.00000
    496       4.1613      0.00000
    497       4.2026      0.00000
    498       4.2875      0.00000
 spin component 2
 k-point     1 :       0.2300   -0.2720    0.5000
  band No.  band energies     occupation
    437       0.5512      1.00000
    438       0.5666      1.00000
    439       0.5986      1.00000
    440       0.7289      1.00000
    441       0.9562      1.00000
    442       1.0459      1.00000
    443       4.1450      0.00000
    444       4.2880      0.00000
    445       4.6636      0.00000
    446       5.5649      0.00000
    447       5.8568      0.00000
    448       5.9362      0.00000
```

The mean potential at the atoms differs from the perfect cell's so that +0.030 eV is added to each, and the perfect cell's highest filled level, 3.498 eV, is taken away. The shares are from VASP's projections on the atoms.

| Spin | Band | Level (eV) | Filling | Atoms spanned | Largest shares |
|---|---|---|---|---|---|
| up | 492 | −0.09 | 1.00 | 2.8 | Eu104 55%, Eu106 18%, Eu107 15% |
| up | 493 | 0.48 | 0.00 | 2.3 | Co82 57%, Co79 31%, Co81 9% |
| down | 442 | −2.42 | 1.00 | 9.8 | Mn76 19%, Mn78 13%, Cl30 12% |
| down | 443 | 0.68 | 0.00 | 1.1 | Co80 96% |

E_defect − E_perfect = −1384.4122 − (−1416.0807) = 31.669 eV.

With the second sampling of k the same atoms gave this.

```
   1 F= -.13843578E+04 E0= -.13843578E+04  d E =-.559581E-24  mag=    50.0000
```

There the difference is −1384.3578 − (−1416.0106) = 31.653 eV. The error bar is √(0.016² + 0.014²), which is rounded to 0.02 eV.

Against the pure elements, with E_F = 0, E_f = 31.669 + (−38.648) − (−10.714) = 3.74 ± 0.02 eV. It becomes 3.74 + (−6.78) − (−2.92) = −0.13 eV when Cl-rich and 3.74 + (−3.81) − (0.05) = −0.13 eV when Cl-poor.

##### Charge −1

VASP printed this energy after each step of the relaxation, in eV, and then these last iterations.

```
   1 F= -.13789629E+04 E0= -.13789629E+04  d E =-.277217E-16  mag=    49.0000
   1 F= -.13795472E+04 E0= -.13795472E+04  d E =-.137955E+04  mag=    49.0000
   2 F= -.13799321E+04 E0= -.13799321E+04  d E =-.137993E+04  mag=    49.0000
   3 F= -.13800006E+04 E0= -.13800006E+04  d E =-.138000E+04  mag=    49.0000
   4 F= -.13801361E+04 E0= -.13801361E+04  d E =-.138014E+04  mag=    49.0000
   5 F= -.13801672E+04 E0= -.13801672E+04  d E =-.138017E+04  mag=    49.0000
   6 F= -.13802524E+04 E0= -.13802524E+04  d E =-.138025E+04  mag=    49.0000
   7 F= -.13803300E+04 E0= -.13803300E+04  d E =-.138033E+04  mag=    49.0000
   8 F= -.13804209E+04 E0= -.13804209E+04  d E =-.138042E+04  mag=    49.0000
   9 F= -.13804749E+04 E0= -.13804749E+04  d E =-.138047E+04  mag=    49.0000
  10 F= -.13804905E+04 E0= -.13804905E+04  d E =-.138049E+04  mag=    49.0000
  11 F= -.13805255E+04 E0= -.13805255E+04  d E =-.138053E+04  mag=    49.0000
   1 F= -.13805354E+04 E0= -.13805354E+04  d E =-.472205E-35  mag=    49.0000

       N       E                     dE             d eps       ncg     rms          rms(c)
DAV:   1    -0.138053521965E+04   -0.13805E+04   -0.58317E-03  1432   0.355E-01    0.459E-01
DAV:   2    -0.138053532770E+04   -0.10805E-03   -0.11429E-03  1232   0.214E-01    0.473E-01
DAV:   3    -0.138053538161E+04   -0.53917E-04   -0.53144E-04  1192   0.169E-01
   1 F= -.13805354E+04 E0= -.13805354E+04  d E =-.472205E-35  mag=    49.0000

  free  energy   TOTEN  =     -1380.53538161 eV
  energy  without entropy=    -1380.53538161  energy(sigma->0) =    -1380.53538161
```

It has 1 electron more than the nominal charges would give. It started from the perfect crystal's positions, with the bonds round one or two ions bent to hold the extra charge, slightly shaken. In 13 steps F fell by 1.57 eV, E0 ended at −1380.5354 eV, and the largest force ended at 0.184 eV/Å. The cell's moment is 49.00 μB, against 54.00 without the defect. The relaxation took 450 min of wall time on 16 CPU cores.

Its atoms are Cl 1 to 72, Mn 73 to 78, Co 79 to 82, Sr 83 to 100 and Eu 101 to 108. These are the relaxed atoms nearest to the defect, and any others that moved far, with the moments that VASP found in their spheres.

| Atom | From the defect (Å) | Offset x, y, z (Å) | Moved (Å) | Moment (μB) |
|---|---|---|---|---|
| Co80 (the defect's) | 0.00 | 0.00 0.00 0.00 | 1.06 | 1.89 |
| Cl15 | 2.33 | 0.05 −0.58 2.25 | 0.39 | −0.01 |
| Cl18 | 2.36 | 0.04 1.20 −2.03 | 0.31 | −0.03 |
| Cl49 | 2.50 | −2.22 −1.10 −0.29 | 0.11 | −0.03 |
| Cl1 | 2.54 | 2.29 −1.05 −0.31 | 0.09 | −0.03 |
| Cl2 | 3.47 | 0.02 −2.11 −2.75 | 0.05 | −0.03 |
| Cl52 | 3.88 | −2.35 1.99 2.35 | 0.22 | −0.01 |
| Cl4 | 3.96 | 2.46 2.01 2.37 | 0.25 | −0.01 |
| Co82 | 4.06 | −2.18 −3.43 0.21 | 0.06 | −2.76 |
| Co79 | 4.11 | 2.34 −3.37 0.21 | 0.02 | −2.76 |
| Eu107 | 4.22 | −2.18 −0.48 −3.58 | 0.13 | 6.65 |
| Eu102 | 4.25 | 2.27 −0.50 −3.56 | 0.15 | 6.65 |
| Cl38 | 4.44 | 0.05 4.40 0.62 | 0.22 | −0.06 |
| Eu108 | 4.47 | −4.34 1.00 0.43 | 0.12 | 6.65 |

VASP's levels round the last filled one were these, in eV.

```
 spin component 1
 k-point     1 :       0.2300   -0.2720    0.5000
  band No.  band energies     occupation
    487       3.3501      1.00000
    488       3.3572      1.00000
    489       3.3614      1.00000
    490       3.3686      1.00000
    491       3.3757      1.00000
    492       3.3986      1.00000
    493       4.0869      0.00000
    494       4.1041      0.00000
    495       4.1811      0.00000
    496       4.2075      0.00000
    497       4.2832      0.00000
    498       4.4095      0.00000
 spin component 2
 k-point     1 :       0.2300   -0.2720    0.5000
  band No.  band energies     occupation
    438       0.6746      1.00000
    439       0.9349      1.00000
    440       0.9838      1.00000
    441       3.3606      1.00000
    442       3.3959      1.00000
    443       3.5685      1.00000
    444       5.5509      0.00000
    445       5.8145      0.00000
    446       5.9001      0.00000
    447       5.9405      0.00000
    448       5.9546      0.00000
    449       6.0045      0.00000
```

The mean potential at the atoms differs from the perfect cell's so that +0.037 eV is added to each, and the perfect cell's highest filled level, 3.498 eV, is taken away. The shares are from VASP's projections on the atoms.

| Spin | Band | Level (eV) | Filling | Atoms spanned | Largest shares |
|---|---|---|---|---|---|
| up | 492 | −0.06 | 1.00 | 2.1 | Eu104 67%, Eu107 16%, Eu106 5% |
| up | 493 | 0.63 | 0.00 | 2.6 | Co82 52%, Co81 31%, Co79 13% |
| down | 443 | 0.11 | 1.00 | 1.1 | Co80 95% |
| down | 444 | 2.09 | 0.00 | 5.4 | Mn77 27%, Mn73 26%, Mn75 20% |

VASP's potentials at the atoms were these, in eV.

```
       1 -96.3030       2 -95.3769       3 -96.3361       4 -95.9367       5 -95.7325
       6 -95.6353       7 -95.8847       8 -95.5670       9 -95.7243      10 -96.2700
      11 -95.4663      12 -96.0261      13 -95.5738      14 -96.4804      15 -95.4741
      16 -95.8725      17 -95.8477      18 -95.5403      19 -95.7322      20 -96.2351
      21 -95.8891      22 -96.3555      23 -96.1686      24 -95.4948      25 -96.1104
      26 -95.3577      27 -96.2457      28 -96.2252      29 -95.7202      30 -95.6231
      31 -95.8889      32 -95.6086      33 -95.7529      34 -96.2130      35 -95.4817
      36 -95.9601      37 -95.5680      38 -96.2228      39 -95.6038      40 -95.8592
      41 -95.8291      42 -95.7444      43 -95.7047      44 -96.1591      45 -95.8802
      46 -96.3197      47 -96.1457      48 -95.4493      49 -96.2896      50 -95.3119
      51 -96.3523      52 -95.9697      53 -95.7251      54 -95.6561      55 -95.9338
      56 -95.5925      57 -95.6825      58 -96.2665      59 -95.4866      60 -96.0549
      61 -95.5963      62 -96.4769      63 -95.6203      64 -95.8855      65 -95.8564
      66 -95.7415      67 -95.7209      68 -96.1523      69 -95.9126      70 -96.3353
      71 -96.1909      72 -95.4595      73 -77.8565      74 -77.5086      75 -77.7779
      76 -77.4876      77 -77.8566      78 -77.5181      79 -92.0925      80 -87.3792
      81 -92.1890      82 -92.1336      83 -42.4576      84 -42.3951      85 -42.5841
      86 -42.7306      87 -42.3151      88 -42.4270      89 -42.4332      90 -42.4154
      91 -42.6063      92 -42.8930      93 -42.3305      94 -42.4502      95 -42.4547
      96 -42.3943      97 -42.6062      98 -42.7823      99 -42.3311     100 -42.4044
     101 -43.3971     102 -43.4167     103 -43.4524     104 -43.3572     105 -43.9587
     106 -43.4175     107 -43.3847     108 -43.9453
```

The point-charge model gives +0.110 eV for the images. Beyond 4.87 Å the 88 far atoms' potentials differ from the model's by +0.015 V, with a scatter of 0.087 V. So E_corr = 0.110 − (−1)(0.015) = +0.124 eV.

E_defect − E_perfect = −1380.5354 − (−1416.0807) = 35.545 eV.

The error bar lacks the part for the sampling of k, which wasn't measured. The error bar is √(0.000² + 0.087² + 0.061²), which is rounded to 0.11 eV.

Against the pure elements, with E_F = 0, E_f = 35.545 + (0.124) + (−38.648) − (−10.714) + (−1)(3.497) = 4.24 ± 0.11 eV. It becomes 4.24 + (−6.78) − (−2.92) = 0.37 eV when Cl-rich and 4.24 + (−3.81) − (0.05) = 0.38 eV when Cl-poor.

##### Its transition levels

Of these states, that at 0 is lowest for every Fermi level in the gap. This leaves out charge +1, for which no run reached a usable energy, and which could add a level.

#### The Co-on-Mn antisite, on site Mn1

##### Charge 0

VASP printed this energy after each step of the relaxation, in eV, and then these last iterations.

```
   1 F= -.14125456E+04 E0= -.14125456E+04  d E =-.875607E-17  mag=    52.0000
   1 F= -.14125916E+04 E0= -.14125916E+04  d E =-.141259E+04  mag=    52.0000
   2 F= -.14124227E+04 E0= -.14124227E+04  d E =-.141242E+04  mag=    52.0000
   3 F= -.14126063E+04 E0= -.14126063E+04  d E =-.141261E+04  mag=    52.0000
   4 F= -.14125254E+04 E0= -.14125254E+04  d E =-.141253E+04  mag=    52.0000
   5 F= -.14126104E+04 E0= -.14126104E+04  d E =-.141261E+04  mag=    52.0000
   6 F= -.14125793E+04 E0= -.14125793E+04  d E =-.141258E+04  mag=    52.0000
   7 F= -.14125395E+04 E0= -.14125395E+04  d E =-.141254E+04  mag=    52.0000
   8 F= -.14125922E+04 E0= -.14125922E+04  d E =-.141259E+04  mag=    52.0000
   1 F= -.14126074E+04 E0= -.14126074E+04  d E =-.255357E-35  mag=    52.0000

       N       E                     dE             d eps       ncg     rms          rms(c)
DAV:   1    -0.141260723420E+04   -0.14126E+04   -0.66603E-03  1460   0.350E-01    0.481E-01
DAV:   2    -0.141260730497E+04   -0.70776E-04   -0.83185E-04  1224   0.257E-01    0.446E-01
DAV:   3    -0.141260735592E+04   -0.50946E-04   -0.53946E-04  1112   0.185E-01
   1 F= -.14126074E+04 E0= -.14126074E+04  d E =-.255357E-35  mag=    52.0000

  free  energy   TOTEN  =     -1412.60735592 eV
  energy  without entropy=    -1412.60735592  energy(sigma->0) =    -1412.60735592
```

At this charge every ion could keep its nominal one. It started from PET-OMat's structure, slightly shaken. In 10 steps F fell by 0.06 eV, E0 ended at −1412.6074 eV, and the largest force ended at 0.158 eV/Å. The cell's moment is 52.00 μB, against 54.00 without the defect. The relaxation took 450 min of wall time on 16 CPU cores.

Its atoms are Cl 1 to 72, Mn 73 to 77, Co 78 to 81, Sr 82 to 99 and Eu 100 to 108. These are the relaxed atoms nearest to the defect, and any others that moved far, with the moments that VASP found in their spheres.

| Atom | From the defect (Å) | Offset x, y, z (Å) | Moved (Å) | Moment (μB) |
|---|---|---|---|---|
| Co78 (the defect's) | 0.00 | 0.00 0.00 0.00 | 0.30 | 2.74 |
| Cl21 | 2.27 | 0.85 0.60 2.02 | 0.29 | 0.04 |
| Cl12 | 2.30 | 1.06 −1.10 −1.71 | 0.06 | 0.04 |
| Cl22 | 2.32 | −1.34 −1.72 0.78 | 0.16 | 0.03 |
| Cl3 | 2.38 | −1.03 1.48 −1.56 | 0.13 | 0.03 |
| Cl46 | 3.64 | 3.18 −1.54 0.87 | 0.06 | 0.01 |
| Sr85 | 3.93 | −1.19 −0.83 −3.66 | 0.04 | 0.00 |
| Cl60 | 3.99 | −3.46 −0.99 −1.74 | 0.09 | 0.02 |
| Cl10 | 4.04 | 1.05 3.89 −0.23 | 0.16 | −0.03 |
| Cl27 | 4.09 | 3.38 1.56 −1.70 | 0.05 | 0.01 |
| Cl69 | 4.18 | −3.47 0.57 2.27 | 0.05 | 0.01 |
| Cl6 | 4.23 | −1.27 3.37 2.23 | 0.13 | −0.02 |
| Mn77 | 4.26 | −1.17 −4.09 0.13 | 0.22 | −4.62 |
| Cl59 | 4.34 | 0.98 −2.88 3.10 | 0.04 | 0.00 |

VASP's levels round the last filled one were these, in eV.

```
 spin component 1
 k-point     1 :       0.2300   -0.2720    0.5000
  band No.  band energies     occupation
    490       3.4374      1.00000
    491       3.4403      1.00000
    492       3.4468      1.00000
    493       3.4538      1.00000
    494       3.4579      1.00000
    495       3.4834      1.00000
    496       3.9882      0.00000
    497       3.9958      0.00000
    498       4.0463      0.00000
    499       4.0620      0.00000
    500       4.0656      0.00000
    501       4.2411      0.00000
 spin component 2
 k-point     1 :       0.2300   -0.2720    0.5000
  band No.  band energies     occupation
    438       0.5991      1.00000
    439       0.6146      1.00000
    440       0.6638      1.00000
    441       0.7756      1.00000
    442       0.9710      1.00000
    443       1.0205      1.00000
    444       4.1646      0.00000
    445       4.4335      0.00000
    446       4.5600      0.00000
    447       5.6126      0.00000
    448       5.8174      0.00000
    449       5.9523      0.00000
```

The mean potential at the atoms differs from the perfect cell's so that +0.013 eV is added to each, and the perfect cell's highest filled level, 3.498 eV, is taken away. The shares are from VASP's projections on the atoms.

| Spin | Band | Level (eV) | Filling | Atoms spanned | Largest shares |
|---|---|---|---|---|---|
| up | 495 | 0.00 | 1.00 | 3.6 | Eu101 38%, Eu104 29%, Eu107 22% |
| up | 496 | 0.50 | 0.00 | 3 | Co81 42%, Co79 33%, Co80 22% |
| down | 443 | −2.47 | 1.00 | 12.6 | Mn77 17%, Cl54 12%, Mn73 10% |
| down | 444 | 0.68 | 0.00 | 1.1 | Co78 94% |

E_defect − E_perfect = −1412.6074 − (−1416.0807) = 3.473 eV.

The error bar lacks the part for the sampling of k, which wasn't measured. The error bar is √(0.000² + 0.018²), which is rounded to 0.02 eV.

Against the pure elements, with E_F = 0, E_f = 3.473 + (−11.303) − (−10.714) = 2.88 ± 0.02 eV. It becomes 2.88 + (−5.69) − (−2.92) = 0.12 eV when Cl-rich and 2.88 + (−2.71) − (0.05) = 0.12 eV when Cl-poor.

##### Charge −1

VASP printed this energy after each step of the relaxation, in eV, and then these last iterations.

```
   1 F= -.14078161E+04 E0= -.14078161E+04  d E =-.492428E-06  mag=    52.6369
   1 F= -.14084991E+04 E0= -.14084991E+04  d E =-.140850E+04  mag=    52.5137
   1 F= -.14085471E+04 E0= -.14085441E+04  d E =-.598507E-02  mag=    52.6414
   1 F= -.14087374E+04 E0= -.14087350E+04  d E =-.487254E-02  mag=    52.6779
   1 F= -.14085521E+04 E0= -.14085487E+04  d E =-.687269E-02  mag=    52.5763
   1 F= -.14088454E+04 E0= -.14088454E+04  d E =-.140885E+04  mag=    52.9575
   2 F= -.14087567E+04 E0= -.14087536E+04  d E =-.140876E+04  mag=    52.8913
   1 F= -.14085688E+04 E0= -.14085688E+04  d E =-.304509E-27  mag=    53.0000
   1 F= -.14088096E+04 E0= -.14088096E+04  d E =-.478124E-09  mag=    53.0000
   1 F= -.14088529E+04 E0= -.14088529E+04  d E =-.177549E-14  mag=    53.0000
   1 F= -.14089030E+04 E0= -.14089030E+04  d E =-.174554E-19  mag=    53.0000
   1 F= -.14089257E+04 E0= -.14089257E+04  d E =-.128540E-22  mag=    53.0000
   1 F= -.14089179E+04 E0= -.14089179E+04  d E =-.286167E-12  mag=    53.0000
   1 F= -.14089376E+04 E0= -.14089376E+04  d E =-.178598E-20  mag=    53.0000
   1 F= -.14089383E+04 E0= -.14089383E+04  d E =-.674678E-23  mag=    53.0000
   1 F= -.14089443E+04 E0= -.14089443E+04  d E =-.168012E-19  mag=    53.0000
   1 F= -.14089507E+04 E0= -.14089507E+04  d E =-.942599E-34  mag=    53.0000

       N       E                     dE             d eps       ncg     rms          rms(c)
DAV:   1    -0.140895050459E+04   -0.14090E+04   -0.75840E-03  1410   0.271E-01    0.187E-01
DAV:   2    -0.140895062220E+04   -0.11760E-03   -0.11445E-03  1320   0.240E-01    0.152E-01
DAV:   3    -0.140895067638E+04   -0.54188E-04   -0.54405E-04  1290   0.160E-01
   1 F= -.14089507E+04 E0= -.14089507E+04  d E =-.942599E-34  mag=    53.0000

  free  energy   TOTEN  =     -1408.95067638 eV
  energy  without entropy=    -1408.95067638  energy(sigma->0) =    -1408.95067638
```

It has 1 electron more than the nominal charges would give. It started from the perfect crystal's positions, with the bonds round one or two ions bent to hold the extra charge, slightly shaken. In 17 steps F fell by 1.13 eV, E0 ended at −1408.9507 eV, and the largest force ended at 0.067 eV/Å. The cell's moment is 53.00 μB, against 54.00 without the defect. The last 13 of those steps, a run of their own, and the second sampling of k took 361 min of wall time on 60 CPU cores.

Its atoms are Cl 1 to 72, Mn 73 to 77, Co 78 to 81, Sr 82 to 99 and Eu 100 to 108. These are the relaxed atoms nearest to the defect, and any others that moved far, with the moments that VASP found in their spheres.

| Atom | From the defect (Å) | Offset x, y, z (Å) | Moved (Å) | Moment (μB) |
|---|---|---|---|---|
| Co78 (the defect's) | 0.00 | 0.00 0.00 0.00 | 0.25 | 2.74 |
| Cl21 | 2.26 | 0.87 0.60 2.00 | 0.32 | 0.04 |
| Cl12 | 2.29 | 1.04 −1.16 −1.67 | 0.08 | 0.04 |
| Cl22 | 2.32 | −1.39 −1.65 0.85 | 0.06 | 0.03 |
| Cl3 | 2.36 | −1.10 1.41 −1.54 | 0.11 | 0.03 |
| Cl46 | 3.69 | 3.17 −1.65 0.91 | 0.07 | 0.01 |
| Cl10 | 3.90 | 1.03 3.75 −0.23 | 0.09 | −0.03 |
| Sr85 | 4.00 | −1.19 −0.99 −3.69 | 0.08 | 0.00 |
| Cl27 | 4.02 | 3.36 1.47 −1.64 | 0.04 | 0.01 |
| Cl60 | 4.04 | −3.45 −1.17 −1.76 | 0.05 | 0.02 |
| Mn77 | 4.19 | −1.20 −4.01 0.25 | 0.05 | −4.62 |
| Cl6 | 4.23 | −1.30 3.34 2.25 | 0.15 | −0.02 |
| Cl69 | 4.24 | −3.54 0.53 2.28 | 0.03 | 0.01 |
| Mn76 | 4.32 | −4.32 0.14 0.06 | 0.05 | 4.62 |

VASP's levels round the last filled one were these, in eV.

```
 spin component 1
 k-point     1 :       0.2300   -0.2720    0.5000
  band No.  band energies     occupation
    491       3.4953      1.00000
    492       3.5054      1.00000
    493       3.5077      1.00000
    494       3.5283      1.00000
    495       3.5740      1.00000
    496       3.5973      1.00000
    497       4.1836      0.00000
    498       4.3292      0.00000
    499       4.4030      0.00000
    500       4.4267      0.00000
    501       4.5979      0.00000
    502       4.7876      0.00000
 spin component 2
 k-point     1 :       0.2300   -0.2720    0.5000
  band No.  band energies     occupation
    438       0.9438      1.00000
    439       1.4153      1.00000
    440       2.0994      1.00000
    441       2.3434      1.00000
    442       2.4415      1.00000
    443       2.5752      1.00000
    444       4.0807      0.00000
    445       4.3506      0.00000
    446       4.4709      0.00000
    447       5.6374      0.00000
    448       5.8667      0.00000
    449       5.9251      0.00000
```

The mean potential at the atoms differs from the perfect cell's so that −0.024 eV is added to each, and the perfect cell's highest filled level, 3.498 eV, is taken away. The shares are from VASP's projections on the atoms.

| Spin | Band | Level (eV) | Filling | Atoms spanned | Largest shares |
|---|---|---|---|---|---|
| up | 496 | 0.07 | 1.00 | 1.3 | Co80 89%, Co81 3%, Co79 3% |
| up | 497 | 0.66 | 0.00 | 2.2 | Co81 51%, Co79 45% |
| down | 443 | −0.95 | 1.00 | 1.2 | Co80 92%, Cl31 4% |
| down | 444 | 0.56 | 0.00 | 1.1 | Co78 94% |

VASP's potentials at the atoms were these, in eV.

```
       1 -96.0593       2 -95.2323       3 -96.4164       4 -96.3234       5 -95.7530
       6 -95.6246       7 -95.8041       8 -95.5756       9 -95.5703      10 -96.2630
      11 -95.4833      12 -96.2036      13 -95.5660      14 -96.4419      15 -95.6446
      16 -95.8177      17 -95.8153      18 -95.6812      19 -95.7510      20 -96.2384
      21 -95.8495      22 -96.5549      23 -96.1830      24 -95.4784      25 -95.7719
      26 -95.2008      27 -96.3832      28 -96.3267      29 -95.6943      30 -95.6623
      31 -95.2444      32 -95.5555      33 -95.5709      34 -96.3424      35 -95.5019
      36 -96.0293      37 -95.5747      38 -96.1959      39 -95.6154      40 -95.7700
      41 -95.8448      42 -95.6476      43 -95.7646      44 -96.2103      45 -95.9427
      46 -96.3658      47 -95.9717      48 -95.4285      49 -96.0908      50 -95.2077
      51 -96.3870      52 -96.3552      53 -95.7034      54 -95.7027      55 -95.8327
      56 -95.5803      57 -95.5704      58 -96.3429      59 -95.4896      60 -96.0928
      61 -95.5943      62 -96.1802      63 -95.6347      64 -95.7982      65 -95.8273
      66 -95.6603      67 -95.7105      68 -96.2277      69 -95.9445      70 -96.3633
      71 -96.1895      72 -95.4718      73 -77.5190      74 -77.8817      75 -77.5494
      76 -77.8859      77 -77.6082      78 -92.0751      79 -91.9715      80 -87.4457
      81 -91.9751      82 -42.4371      83 -42.3706      84 -42.6623      85 -42.8720
      86 -42.3713      87 -42.3594      88 -42.4624      89 -42.3773      90 -42.6280
      91 -42.8675      92 -42.3374      93 -42.3484      94 -42.4310      95 -42.3812
      96 -42.6501      97 -42.8549      98 -42.3360      99 -42.3772     100 -43.3113
     101 -43.2911     102 -43.9786     103 -43.2246     104 -43.2928     105 -43.8771
     106 -43.2363     107 -43.2889     108 -43.8858
```

Co80, 9.0 Å away, lies 4.9 V from the far atoms' median, and its moment has gone from −2.77 to −2.00 μB, so it holds a carrier. So the alignment leaves out Co80, Cl25, Cl31, Cl38, Cl47 and Cl62.

The point-charge model gives +0.110 eV for the images. Beyond 4.87 Å the 81 remaining far atoms' potentials differ from the model's by −0.010 V, with a scatter of 0.159 V. So E_corr = 0.110 − (−1)(−0.010) = +0.100 eV.

E_defect − E_perfect = −1408.9507 − (−1416.0807) = 7.130 eV.

With the second sampling of k the same atoms gave this.

```
   1 F= -.14089036E+04 E0= -.14089036E+04  d E =-.279239E-13  mag=    53.0000
```

There the difference is −1408.9036 − (−1416.0106) = 7.107 eV. The error bar is √(0.023² + 0.159² + 0.006²), which is rounded to 0.16 eV.

Against the pure elements, with E_F = 0, E_f = 7.130 + (0.100) + (−11.303) − (−10.714) + (−1)(3.497) = 3.14 ± 0.16 eV. It becomes 3.14 + (−5.69) − (−2.92) = 0.38 eV when Cl-rich and 3.14 + (−2.71) − (0.05) = 0.38 eV when Cl-poor.

##### Its transition levels

Its lowest states cross where E_F = (3.14 − (2.88))/1 = 0.26 eV, from 0 to −1. This leaves out charge +1, for which no run reached a usable energy, and which could add a level or replace one.

#### The Cl vacancy, on site Cl14

##### Charge +1, from Cl12

VASP printed this energy after each step of the relaxation, in eV, and then these last iterations.

```
   1 F= -.14095147E+04 E0= -.14095123E+04  d E =-.473957E-02  mag=    54.0000
   1 F= -.14101000E+04 E0= -.14101000E+04  d E =-.141010E+04  mag=    54.0000
   2 F= -.14103120E+04 E0= -.14103120E+04  d E =-.141031E+04  mag=    54.0000
   3 F= -.14104454E+04 E0= -.14104454E+04  d E =-.141045E+04  mag=    54.0000
   4 F= -.14103865E+04 E0= -.14103865E+04  d E =-.141039E+04  mag=    54.0000
   1 F= -.14104647E+04 E0= -.14104647E+04  d E =-.370086E-15  mag=    54.0000
   1 F= -.14105525E+04 E0= -.14105525E+04  d E =-.141055E+04  mag=    54.0000
   2 F= -.14104262E+04 E0= -.14104262E+04  d E =-.141043E+04  mag=    54.0000
   3 F= -.14106041E+04 E0= -.14106041E+04  d E =-.141060E+04  mag=    54.0000
   4 F= -.14106492E+04 E0= -.14106492E+04  d E =-.141065E+04  mag=    54.0000
   5 F= -.14107087E+04 E0= -.14107087E+04  d E =-.141071E+04  mag=    54.0000
   6 F= -.14107119E+04 E0= -.14107119E+04  d E =-.141071E+04  mag=    54.0000
   7 F= -.14108300E+04 E0= -.14108300E+04  d E =-.141083E+04  mag=    54.0000
   8 F= -.14108618E+04 E0= -.14108618E+04  d E =-.141086E+04  mag=    54.0000
   9 F= -.14108937E+04 E0= -.14108937E+04  d E =-.141089E+04  mag=    54.0000
  10 F= -.14106912E+04 E0= -.14106912E+04  d E =-.141069E+04  mag=    54.0000
  11 F= -.14109092E+04 E0= -.14109092E+04  d E =-.141091E+04  mag=    54.0000
  12 F= -.14109145E+04 E0= -.14109145E+04  d E =-.141091E+04  mag=    54.0000
  13 F= -.14109140E+04 E0= -.14109140E+04  d E =-.141091E+04  mag=    54.0000
  14 F= -.14109826E+04 E0= -.14109826E+04  d E =-.141098E+04  mag=    54.0000
  15 F= -.14109904E+04 E0= -.14109904E+04  d E =-.141099E+04  mag=    54.0000
  16 F= -.14110610E+04 E0= -.14110610E+04  d E =-.141106E+04  mag=    54.0000
  17 F= -.14111081E+04 E0= -.14111081E+04  d E =-.141111E+04  mag=    54.0000
  18 F= -.14110836E+04 E0= -.14110836E+04  d E =-.141108E+04  mag=    54.0000
  19 F= -.14111161E+04 E0= -.14111161E+04  d E =-.141112E+04  mag=    54.0000
  20 F= -.14111104E+04 E0= -.14111104E+04  d E =-.141111E+04  mag=    54.0000
  21 F= -.14111298E+04 E0= -.14111298E+04  d E =-.141113E+04  mag=    54.0000
  22 F= -.14109752E+04 E0= -.14109752E+04  d E =-.141098E+04  mag=    54.0000
  23 F= -.14111293E+04 E0= -.14111293E+04  d E =-.141113E+04  mag=    54.0000
  24 F= -.14110328E+04 E0= -.14110328E+04  d E =-.141103E+04  mag=    54.0000
  25 F= -.14111291E+04 E0= -.14111291E+04  d E =-.141113E+04  mag=    54.0000
  26 F= -.14111275E+04 E0= -.14111275E+04  d E =-.141113E+04  mag=    54.0000
  27 F= -.14111463E+04 E0= -.14111463E+04  d E =-.141115E+04  mag=    54.0000
  28 F= -.14109078E+04 E0= -.14109078E+04  d E =-.141091E+04  mag=    54.0000
  29 F= -.14111492E+04 E0= -.14111492E+04  d E =-.141115E+04  mag=    54.0000
  30 F= -.14109073E+04 E0= -.14109073E+04  d E =-.141091E+04  mag=    54.0000
  31 F= -.14111450E+04 E0= -.14111450E+04  d E =-.141115E+04  mag=    54.0000
  32 F= -.14111536E+04 E0= -.14111536E+04  d E =-.141115E+04  mag=    54.0000
  33 F= -.14110462E+04 E0= -.14110462E+04  d E =-.141105E+04  mag=    54.0000
  34 F= -.14111509E+04 E0= -.14111509E+04  d E =-.141115E+04  mag=    54.0000
  35 F= -.14110949E+04 E0= -.14110949E+04  d E =-.141109E+04  mag=    54.0000
  36 F= -.14111582E+04 E0= -.14111582E+04  d E =-.141116E+04  mag=    54.0000
  37 F= -.14111438E+04 E0= -.14111438E+04  d E =-.141114E+04  mag=    54.0000
  38 F= -.14111486E+04 E0= -.14111486E+04  d E =-.141115E+04  mag=    54.0000
  39 F= -.14106959E+04 E0= -.14106959E+04  d E =-.141070E+04  mag=    54.0000
   1 F= -.14111594E+04 E0= -.14111594E+04  d E =-.392865E-25  mag=    54.0000

       N       E                     dE             d eps       ncg     rms          rms(c)
DAV:   1    -0.141115928207E+04   -0.14112E+04   -0.70524E-03  1650   0.299E-01    0.939E-01
DAV:   2    -0.141115937458E+04   -0.92507E-04   -0.68018E-04  1245   0.294E-01    0.936E-01
DAV:   3    -0.141115942290E+04   -0.48325E-04   -0.49202E-04  1200   0.134E-01
   1 F= -.14111594E+04 E0= -.14111594E+04  d E =-.392865E-25  mag=    54.0000

  free  energy   TOTEN  =     -1411.15942290 eV
  energy  without entropy=    -1411.15942290  energy(sigma->0) =    -1411.15942290
```

At this charge every ion could keep its nominal one. It started from the perfect crystal's positions, slightly shaken. In 46 steps F fell by 1.64 eV, E0 ended at −1411.1594 eV, and the largest force ended at 0.188 eV/Å. The cell's moment is 54.00 μB, against 54.00 without the defect. The last 41 of those steps, a run of their own, and the second sampling of k took 291 min of wall time on 60 CPU cores.

Its atoms are Cl 1 to 71, Mn 72 to 77, Co 78 to 80, Sr 81 to 98 and Eu 99 to 107. These are the relaxed atoms nearest to the defect, and any others that moved far, with the moments that VASP found in their spheres.

| Atom | From the defect (Å) | Offset x, y, z (Å) | Moved (Å) | Moment (μB) |
|---|---|---|---|---|
| Cl45 | 2.89 | 1.69 −0.44 2.30 | 0.50 | 0.01 |
| Sr84 | 3.04 | −2.41 0.45 −1.80 | 0.34 | 0.00 |
| Cl67 | 3.06 | −2.08 −2.17 −0.53 | 0.34 | −0.01 |
| Cl3 | 3.08 | −1.76 2.50 0.32 | 0.47 | 0.01 |
| Cl22 | 3.10 | 0.07 1.67 −2.60 | 0.35 | −0.01 |
| Cl19 | 3.21 | 2.12 −2.31 −0.67 | 0.22 | −0.02 |
| Sr90 | 3.22 | 2.45 0.23 −2.07 | 0.25 | 0.00 |
| Cl21 | 3.25 | −2.02 −0.57 2.48 | 0.39 | 0.00 |
| Cl26 | 3.53 | 2.33 2.65 0.05 | 0.08 | 0.01 |
| Mn72 | 3.84 | −1.90 1.94 2.72 | 1.50 | 4.62 |
| Cl51 | 3.96 | 0.17 −1.71 −3.57 | 0.23 | −0.02 |
| Mn73 | 3.96 | 2.20 −2.72 1.86 | 0.22 | −4.62 |
| Mn74 | 4.01 | 3.36 1.24 1.79 | 0.21 | 4.61 |
| Mn77 | 4.15 | −2.13 −2.91 2.06 | 0.12 | −4.63 |
| Cl59 | 4.62 | −4.59 0.44 0.20 | 0.52 | 0.02 |
| Cl10 | 5.44 | 0.00 5.23 1.49 | 0.46 | −0.03 |
| Cl68 | 5.85 | −4.13 1.60 3.82 | 0.50 | 0.03 |
| Cl44 | 5.92 | 4.08 1.56 3.99 | 0.32 | 0.01 |
| Cl50 | 6.28 | −2.38 −5.81 −0.06 | 0.36 | 0.01 |
| Mn76 | 6.34 | −5.76 1.81 1.96 | 0.66 | 4.64 |
| Cl53 | 6.44 | −2.19 −4.88 3.58 | 0.67 | 0.00 |
| Cl69 | 7.21 | 6.65 −0.26 2.77 | 0.33 | 0.01 |

VASP's levels round the last filled one were these, in eV.

```
 spin component 1
 k-point     1 :       0.2300   -0.2720    0.5000
  band No.  band energies     occupation
    489       3.4559      1.00000
    490       3.4607      1.00000
    491       3.4787      1.00000
    492       3.4838      1.00000
    493       3.4933      1.00000
    494       3.5153      1.00000
    495       3.9387      0.00000
    496       3.9846      0.00000
    497       3.9976      0.00000
    498       4.0529      0.00000
    499       4.0763      0.00000
    500       4.2402      0.00000
 spin component 2
 k-point     1 :       0.2300   -0.2720    0.5000
  band No.  band energies     occupation
    435       0.5344      1.00000
    436       0.5616      1.00000
    437       0.5813      1.00000
    438       0.6075      1.00000
    439       0.6157      1.00000
    440       0.7928      1.00000
    441       5.5462      0.00000
    442       5.6645      0.00000
    443       5.7976      0.00000
    444       5.8520      0.00000
    445       5.8975      0.00000
    446       6.0043      0.00000
```

The mean potential at the atoms differs from the perfect cell's so that +0.068 eV is added to each, and the perfect cell's highest filled level, 3.498 eV, is taken away. The shares are from VASP's projections on the atoms.

| Spin | Band | Level (eV) | Filling | Atoms spanned | Largest shares |
|---|---|---|---|---|---|
| up | 494 | 0.09 | 1.00 | 1.3 | Eu106 89%, Eu103 3% |
| up | 495 | 0.51 | 0.00 | 2.5 | Co78 51%, Co80 37%, Co79 9% |
| down | 440 | −2.64 | 1.00 | 8.1 | Mn75 24%, Cl29 19%, Cl43 9% |
| down | 441 | 2.12 | 0.00 | 4 | Mn76 47%, Mn74 13%, Mn72 8% |

VASP's potentials at the atoms were these, in eV.

```
       1 -96.3641       2 -95.2753       3 -96.3293       4 -96.4200       5 -95.6460
       6 -96.3181       7 -95.9557       8 -95.5423       9 -95.4887      10 -96.2697
      11 -95.4125      12 -95.5352      13 -96.6909      14 -95.8052      15 -95.6868
      16 -95.7263      17 -95.6638      18 -95.6365      19 -96.4004      20 -95.8735
      21 -95.9090      22 -96.1138      23 -95.3977      24 -96.2542      25 -95.2344
      26 -96.3207      27 -96.4496      28 -95.7638      29 -95.6015      30 -95.9281
      31 -95.5103      32 -95.5278      33 -96.2425      34 -95.5306      35 -96.1521
      36 -95.4340      37 -96.5379      38 -95.6798      39 -95.7182      40 -95.7388
      41 -95.7342      42 -95.5756      43 -96.2124      44 -95.8873      45 -96.3743
      46 -96.3016      47 -95.3309      48 -96.2645      49 -95.2629      50 -96.3844
      51 -96.3782      52 -95.6401      53 -96.3267      54 -96.0960      55 -95.5173
      56 -95.5149      57 -96.6322      58 -95.5973      59 -95.9576      60 -95.4304
      61 -96.5457      62 -95.7045      63 -95.7123      64 -95.7579      65 -95.6663
      66 -95.6837      67 -96.2194      68 -96.4769      69 -96.3794      70 -96.4463
      71 -95.3723      72 -77.6910      73 -77.7429      74 -77.7180      75 -77.6138
      76 -77.9465      77 -77.7608      78 -92.2962      79 -92.2911      80 -92.3573
      81 -42.3542      82 -42.2586      83 -42.7181      84 -43.1360      85 -42.2745
      86 -42.2779      87 -42.4056      88 -42.2598      89 -42.6814      90 -42.9256
      91 -42.4549      92 -42.2736      93 -42.3872      94 -42.3007      95 -42.7002
      96 -42.9234      97 -42.4180      98 -42.2713      99 -43.3244     100 -43.3253
     101 -44.0024     102 -43.2983     103 -43.3102     104 -44.0798     105 -43.3362
     106 -43.2299     107 -44.0750
```

The point-charge model gives +0.110 eV for the images. Beyond 4.87 Å the 87 far atoms' potentials differ from the model's by +0.130 V, with a scatter of 0.139 V. So E_corr = 0.110 − (+1)(0.130) = −0.020 eV.

E_defect − E_perfect = −1411.1594 − (−1416.0807) = 4.921 eV.

With the second sampling of k the same atoms gave this.

```
   1 F= -.14111222E+04 E0= -.14111222E+04  d E =-.828038E-24  mag=    54.0000
```

There the difference is −1411.1222 − (−1416.0106) = 4.888 eV. The error bar is √(0.033² + 0.139² + 0.006²), which is rounded to 0.15 eV.

Against the pure elements, with E_F = 0, E_f = 4.921 + (−0.020) + (−5.951) + (+1)(3.497) = 2.45 ± 0.15 eV. It becomes 2.45 + (−0.62) = 1.82 eV when Cl-rich and 2.45 + (−2.11) = 0.34 eV when Cl-poor.

##### Charge +1, another start

VASP printed this energy after each step of the relaxation, in eV, and then these last iterations.

```
   1 F= -.14092881E+04 E0= -.14092854E+04  d E =-.528505E-02  mag=    54.0000
   1 F= -.14094000E+04 E0= -.14093948E+04  d E =-.103106E-01  mag=    54.0000
   1 F= -.14094566E+04 E0= -.14094525E+04  d E =-.140946E+04  mag=    54.0000
   2 F= -.14101898E+04 E0= -.14101876E+04  d E =-.141019E+04  mag=    54.0000
   3 F= -.14103840E+04 E0= -.14103820E+04  d E =-.141038E+04  mag=    54.0000
   4 F= -.14105334E+04 E0= -.14105320E+04  d E =-.141053E+04  mag=    54.0000
   5 F= -.14106852E+04 E0= -.14106852E+04  d E =-.141069E+04  mag=    54.0000
   6 F= -.14104865E+04 E0= -.14104865E+04  d E =-.141049E+04  mag=    54.0000
   7 F= -.14107782E+04 E0= -.14107782E+04  d E =-.141078E+04  mag=    54.0000
   8 F= -.14106863E+04 E0= -.14106863E+04  d E =-.141069E+04  mag=    54.0000
   9 F= -.14108145E+04 E0= -.14108145E+04  d E =-.141081E+04  mag=    54.0000
  10 F= -.14107497E+04 E0= -.14107497E+04  d E =-.141075E+04  mag=    54.0000
  11 F= -.14108338E+04 E0= -.14108338E+04  d E =-.141083E+04  mag=    54.0000
  12 F= -.14107955E+04 E0= -.14107955E+04  d E =-.141080E+04  mag=    54.0000
  13 F= -.14108432E+04 E0= -.14108432E+04  d E =-.141084E+04  mag=    54.0000
  14 F= -.14108339E+04 E0= -.14108339E+04  d E =-.141083E+04  mag=    54.0000
  15 F= -.14108461E+04 E0= -.14108461E+04  d E =-.141085E+04  mag=    54.0000
  16 F= -.14107749E+04 E0= -.14107749E+04  d E =-.141077E+04  mag=    54.0000
  17 F= -.14108752E+04 E0= -.14108752E+04  d E =-.141088E+04  mag=    54.0000
  18 F= -.14104321E+04 E0= -.14104315E+04  d E =-.141043E+04  mag=    54.0000
  19 F= -.14108737E+04 E0= -.14108737E+04  d E =-.141087E+04  mag=    54.0000
  20 F= -.14107712E+04 E0= -.14107712E+04  d E =-.141077E+04  mag=    54.0000
  21 F= -.14108737E+04 E0= -.14108737E+04  d E =-.141087E+04  mag=    54.0000
  22 F= -.14108541E+04 E0= -.14108541E+04  d E =-.141085E+04  mag=    54.0000
  23 F= -.14108917E+04 E0= -.14108917E+04  d E =-.141089E+04  mag=    54.0000
  24 F= -.14107263E+04 E0= -.14107263E+04  d E =-.141073E+04  mag=    54.0000
  25 F= -.14108926E+04 E0= -.14108926E+04  d E =-.141089E+04  mag=    54.0000
  26 F= -.14106496E+04 E0= -.14106496E+04  d E =-.141065E+04  mag=    54.0000
  27 F= -.14105763E+04 E0= -.14105763E+04  d E =-.141058E+04  mag=    54.0000
   1 F= -.14106673E+04 E0= -.14106673E+04  d E =-.834724E-14  mag=    54.0000
   1 F= -.14109141E+04 E0= -.14109141E+04  d E =-.963078E-24  mag=    54.0000

       N       E                     dE             d eps       ncg     rms          rms(c)
DAV:   1    -0.141091391434E+04   -0.14109E+04   -0.76592E-03  1485   0.268E-01    0.736E-01
DAV:   2    -0.141091405930E+04   -0.14496E-03   -0.12334E-03  1185   0.191E-01    0.840E-01
DAV:   3    -0.141091409682E+04   -0.37523E-04   -0.35763E-04  1110   0.143E-01
   1 F= -.14109141E+04 E0= -.14109141E+04  d E =-.963078E-24  mag=    54.0000

  free  energy   TOTEN  =     -1410.91409682 eV
  energy  without entropy=    -1410.91409682  energy(sigma->0) =    -1410.91409682
```

At this charge every ion could keep its nominal one. It started from the perfect crystal's positions, slightly shaken. In 31 steps F fell by 1.63 eV, E0 ended at −1410.9141 eV, and the largest force ended at 0.165 eV/Å. The relaxation hadn't ended, with about 0.14 eV still to gain, so the energy is an upper bound. The cell's moment is 54.00 μB, against 54.00 without the defect. The last 30 of those steps, a run of their own, and the second sampling of k took 371 min of wall time on 60 CPU cores.

Its atoms are Cl 1 to 71, Mn 72 to 77, Co 78 to 80, Sr 81 to 98 and Eu 99 to 107. These are the relaxed atoms nearest to the defect, and any others that moved far, with the moments that VASP found in their spheres.

| Atom | From the defect (Å) | Offset x, y, z (Å) | Moved (Å) | Moment (μB) |
|---|---|---|---|---|
| Cl54 | 2.55 | −1.79 −0.33 −1.79 | 0.82 | −0.05 |
| Cl7 | 2.58 | 1.82 −0.29 −1.81 | 0.77 | −0.05 |
| Cl70 | 2.91 | −2.04 1.09 1.77 | 0.36 | −0.03 |
| Cl22 | 2.94 | 2.03 1.17 1.78 | 0.35 | −0.03 |
| Co80 | 3.02 | −2.65 1.36 −0.51 | 0.51 | −2.76 |
| Co78 | 3.04 | 2.64 1.41 −0.52 | 0.53 | −2.76 |
| Sr84 | 3.18 | 0.02 −0.47 3.15 | 0.13 | 0.00 |
| Eu107 | 3.19 | 0.01 −3.18 −0.27 | 0.05 | 6.64 |
| Cl51 | 3.45 | 2.15 −2.21 1.54 | 0.13 | −0.02 |
| Cl27 | 3.55 | −2.19 −2.33 1.55 | 0.06 | −0.02 |
| Cl14 | 4.04 | −0.06 3.67 1.70 | 0.18 | −0.01 |
| Cl2 | 4.14 | 0.00 2.36 −3.40 | 0.04 | −0.03 |
| Cl65 | 4.33 | 0.00 −3.08 −3.04 | 0.14 | −0.04 |
| Cl48 | 4.37 | −2.24 3.61 −1.01 | 0.22 | −0.04 |
| Cl49 | 5.78 | −4.32 2.15 −3.18 | 0.39 | −0.04 |
| Cl25 | 5.81 | 4.32 2.21 −3.19 | 0.33 | −0.03 |

VASP's levels round the last filled one were these, in eV.

```
 spin component 1
 k-point     1 :       0.2300   -0.2720    0.5000
  band No.  band energies     occupation
    489       3.4185      1.00000
    490       3.4207      1.00000
    491       3.4308      1.00000
    492       3.4324      1.00000
    493       3.4406      1.00000
    494       3.4576      1.00000
    495       3.7473      0.00000
    496       3.7666      0.00000
    497       3.8747      0.00000
    498       4.0171      0.00000
    499       4.0405      0.00000
    500       4.1229      0.00000
 spin component 2
 k-point     1 :       0.2300   -0.2720    0.5000
  band No.  band energies     occupation
    435       0.5807      1.00000
    436       0.6072      1.00000
    437       0.6415      1.00000
    438       0.7596      1.00000
    439       0.9479      1.00000
    440       0.9890      1.00000
    441       5.4629      0.00000
    442       5.7653      0.00000
    443       5.8074      0.00000
    444       5.8521      0.00000
    445       5.8912      0.00000
    446       5.9146      0.00000
```

The mean potential at the atoms differs from the perfect cell's so that +0.071 eV is added to each, and the perfect cell's highest filled level, 3.498 eV, is taken away. The shares are from VASP's projections on the atoms.

| Spin | Band | Level (eV) | Filling | Atoms spanned | Largest shares |
|---|---|---|---|---|---|
| up | 494 | 0.03 | 1.00 | 1.7 | Eu106 73%, Eu100 24% |
| up | 495 | 0.32 | 0.00 | 2.8 | Co80 51%, Co78 22%, Co79 21% |
| up | 496 | 0.34 | 0.00 | 2.6 | Co78 55%, Co80 25%, Co79 15% |
| down | 440 | −2.44 | 1.00 | 12.9 | Mn73 16%, Cl6 13%, Mn75 10% |
| down | 441 | 2.04 | 0.00 | 5.5 | Mn72 31%, Mn76 23%, Mn74 18% |

VASP's potentials at the atoms were these, in eV.

```
       1 -96.4728       2 -95.2910       3 -96.5265       4 -96.5000       5 -95.5469
       6 -95.4903       7 -96.0063       8 -95.5544       9 -95.6019      10 -96.3272
      11 -95.2501      12 -96.2598      13 -95.3946      14 -95.7560      15 -95.7112
      16 -95.7023      17 -95.6829      18 -95.4983      19 -96.1829      20 -95.7944
      21 -96.2926      22 -96.5929      23 -95.3564      24 -96.5953      25 -95.5109
      26 -96.4451      27 -96.6592      28 -95.5354      29 -95.4757      30 -96.0522
      31 -95.6588      32 -95.6205      33 -96.2464      34 -95.2679      35 -96.0851
      36 -95.4160      37 -97.0396      38 -95.9238      39 -95.8261      40 -95.6885
      41 -95.7821      42 -95.5226      43 -96.2230      44 -95.7603      45 -96.2517
      46 -96.2614      47 -95.3309      48 -96.5457      49 -95.4780      50 -96.4601
      51 -96.5244      52 -95.5112      53 -95.5106      54 -96.0296      55 -95.5197
      56 -95.5839      57 -96.1891      58 -95.2880      59 -96.2241      60 -95.3794
      61 -97.0294      62 -95.8987      63 -95.8156      64 -95.6537      65 -95.7558
      66 -95.4749      67 -96.2368      68 -95.7809      69 -96.2482      70 -96.6131
      71 -95.3336      72 -77.9405      73 -77.4586      74 -77.8198      75 -77.4609
      76 -77.8708      77 -77.4848      78 -92.3687      79 -92.3969      80 -92.3720
      81 -42.2282      82 -42.2582      83 -42.8220      84 -43.0480      85 -42.1118
      86 -42.2839      87 -42.2599      88 -42.2749      89 -42.8037      90 -43.1447
      91 -42.1077      92 -42.2457      93 -42.2556      94 -42.2704      95 -42.7649
      96 -43.1053      97 -42.1091      98 -42.2935      99 -43.4679     100 -43.2995
     101 -44.1527     102 -43.4452     103 -43.5809     104 -44.2096     105 -43.4392
     106 -43.2813     107 -44.1996
```

The point-charge model gives +0.110 eV for the images. Beyond 4.87 Å the 89 far atoms' potentials differ from the model's by +0.097 V, with a scatter of 0.062 V. So E_corr = 0.110 − (+1)(0.097) = +0.012 eV.

E_defect − E_perfect = −1410.9141 − (−1416.0807) = 5.167 eV.

With the second sampling of k the same atoms gave this.

```
   1 F= -.14108685E+04 E0= -.14108685E+04  d E =-.332914E-16  mag=    54.0000
```

There the difference is −1410.8685 − (−1416.0106) = 5.142 eV. The error bar is √(0.025² + 0.062² + 0.140²), which is rounded to 0.16 eV.

Against the pure elements, with E_F = 0, E_f = 5.167 + (0.012) + (−5.951) + (+1)(3.497) = 2.72 ± 0.16 eV. It becomes 2.72 + (−0.62) = 2.10 eV when Cl-rich and 2.72 + (−2.11) = 0.62 eV when Cl-poor. The first start shown for this charge has a formation energy lower by 0.278 eV, and that one counts.

##### Charge 0, from the atoms of charge +1

VASP printed this energy after each step of the relaxation, in eV, and then these last iterations.

```
   1 F= -.14070550E+04 E0= -.14070529E+04  d E =-.414242E-02  mag=    54.9949
   1 F= -.14073596E+04 E0= -.14073596E+04  d E =-.140736E+04  mag=    55.0000
   2 F= -.14074752E+04 E0= -.14074752E+04  d E =-.140748E+04  mag=    55.0000
   3 F= -.14075245E+04 E0= -.14075245E+04  d E =-.140752E+04  mag=    55.0000
   4 F= -.14075314E+04 E0= -.14075314E+04  d E =-.140753E+04  mag=    55.0000
   5 F= -.14075430E+04 E0= -.14075430E+04  d E =-.140754E+04  mag=    55.0000
   6 F= -.14075485E+04 E0= -.14075485E+04  d E =-.140755E+04  mag=    55.0000
   7 F= -.14075571E+04 E0= -.14075571E+04  d E =-.140756E+04  mag=    55.0000
   8 F= -.14075586E+04 E0= -.14075586E+04  d E =-.140756E+04  mag=    55.0000
   9 F= -.14075631E+04 E0= -.14075631E+04  d E =-.140756E+04  mag=    55.0000
  10 F= -.14075610E+04 E0= -.14075610E+04  d E =-.140756E+04  mag=    55.0000
  11 F= -.14075696E+04 E0= -.14075696E+04  d E =-.140757E+04  mag=    55.0000
  12 F= -.14075668E+04 E0= -.14075668E+04  d E =-.140757E+04  mag=    55.0000
  13 F= -.14075543E+04 E0= -.14075543E+04  d E =-.140755E+04  mag=    55.0000
  14 F= -.14075757E+04 E0= -.14075757E+04  d E =-.140758E+04  mag=    55.0000
  15 F= -.14075807E+04 E0= -.14075807E+04  d E =-.140758E+04  mag=    55.0000
  16 F= -.14075872E+04 E0= -.14075872E+04  d E =-.140759E+04  mag=    55.0000
  17 F= -.14075943E+04 E0= -.14075943E+04  d E =-.140759E+04  mag=    55.0000
  18 F= -.14076003E+04 E0= -.14076003E+04  d E =-.140760E+04  mag=    55.0000
   1 F= -.14076062E+04 E0= -.14076062E+04  d E =-.470053E-26  mag=    55.0000
   1 F= -.14076109E+04 E0= -.14076109E+04  d E =-.448495E-42  mag=    54.9999
   1 F= -.14075374E+04 E0= -.14075374E+04  d E =-.233856E-21  mag=    55.0000
   1 F= -.14076237E+04 E0= -.14076237E+04  d E =-.724688E-12  mag=    55.0000
   1 F= -.14076453E+04 E0= -.14076453E+04  d E =-.851887E-11  mag=    55.0000

       N       E                     dE             d eps       ncg     rms          rms(c)
...
DAV:  19    -0.140764607901E+04    0.10663E-02   -0.18133E-03  2160   0.207E-01    0.213E-01
DAV:  20    -0.140764568255E+04    0.39646E-03   -0.13694E-03  2040   0.174E-01    0.172E-01
DAV:  21    -0.140764531517E+04    0.36738E-03   -0.67643E-04  1440   0.163E-01    0.130E-01
DAV:  22    -0.140764503584E+04    0.27934E-03   -0.20073E-03  2008   0.213E-01    0.131E-01
DAV:  23    -0.140764526956E+04   -0.23372E-03   -0.26490E-03  2216   0.154E-01    0.138E-01
DAV:  24    -0.140764528272E+04   -0.13158E-04   -0.20764E-04  1216   0.137E-01
   1 F= -.14076453E+04 E0= -.14076453E+04  d E =-.851887E-11  mag=    55.0000

  free  energy   TOTEN  =     -1407.64528272 eV
  energy  without entropy=    -1407.64528272  energy(sigma->0) =    -1407.64528272
```

It has 1 electron more than the nominal charges would give. It started from an earlier relaxed structure of charge +1, whose atoms had ended in other places. In 24 steps F fell by 0.59 eV, E0 ended at −1407.6453 eV, and the largest force ended at 0.113 eV/Å. The cell's moment is 55.00 μB, against 54.00 without the defect. The relaxation and the second sampling of k took 450 min of wall time on 16 CPU cores.

Its atoms are Cl 1 to 71, Mn 72 to 77, Co 78 to 80, Sr 81 to 98 and Eu 99 to 107. These are the relaxed atoms nearest to the defect, and any others that moved far, with the moments that VASP found in their spheres.

| Atom | From the defect (Å) | Offset x, y, z (Å) | Moved (Å) | Moment (μB) |
|---|---|---|---|---|
| Cl22 | 2.63 | 0.05 1.54 −2.13 | 0.84 | 0.00 |
| Cl67 | 2.99 | −2.13 −2.00 −0.63 | 0.49 | −0.02 |
| Cl45 | 3.02 | 1.75 −0.50 2.41 | 0.39 | 0.01 |
| Cl19 | 3.19 | 2.15 −2.26 −0.67 | 0.26 | −0.02 |
| Sr84 | 3.21 | −2.59 0.68 −1.77 | 0.64 | 0.00 |
| Cl3 | 3.29 | −1.92 2.63 0.46 | 0.45 | 0.01 |
| Cl21 | 3.29 | −2.03 −0.54 2.53 | 0.36 | 0.00 |
| Sr90 | 3.35 | 2.52 0.27 −2.19 | 0.39 | 0.00 |
| Cl26 | 3.67 | 2.39 2.78 0.14 | 0.23 | 0.01 |
| Mn72 | 3.93 | −1.96 1.96 2.79 | 1.60 | 4.62 |
| Mn74 | 3.96 | 3.29 1.28 1.80 | 0.29 | 4.61 |
| Mn73 | 4.02 | 2.22 −2.78 1.86 | 0.19 | −4.62 |
| Mn77 | 4.02 | −2.15 −2.82 1.89 | 0.15 | −4.62 |
| Cl51 | 4.06 | 0.31 −1.62 −3.71 | 0.44 | −0.02 |
| Sr95 | 4.23 | −0.13 −3.87 −1.72 | 0.50 | 0.00 |
| Cl20 | 4.57 | −0.10 1.55 4.30 | 0.30 | 0.02 |
| Cl59 | 4.75 | −4.72 0.48 0.23 | 0.62 | 0.02 |
| Cl13 | 5.34 | −2.25 1.00 −4.74 | 0.52 | −0.04 |
| Cl10 | 5.46 | 0.03 5.23 1.54 | 0.47 | −0.03 |
| Cl37 | 5.62 | 2.29 1.00 −5.03 | 0.47 | −0.04 |
| Cl62 | 5.75 | −2.35 −3.90 −3.51 | 0.73 | −0.01 |
| Cl33 | 5.82 | −4.47 −3.43 1.47 | 0.39 | −0.03 |
| Cl46 | 5.91 | 4.68 2.03 −2.98 | 0.33 | −0.02 |
| Cl68 | 5.92 | −4.22 1.62 3.82 | 0.40 | 0.03 |

VASP's levels round the last filled one were these, in eV.

```
 spin component 1
 k-point     1 :       0.2300   -0.2720    0.5000
  band No.  band energies     occupation
    490       3.4813      1.00000
    491       3.4852      1.00000
    492       3.4947      1.00000
    493       3.5010      1.00000
    494       3.5214      1.00000
    495       3.5624      1.00000
    496       4.2308      0.00000
    497       4.4383      0.00000
    498       4.4922      0.00000
    499       4.6085      0.00000
    500       4.7179      0.00000
    501       4.9555      0.00000
 spin component 2
 k-point     1 :       0.2300   -0.2720    0.5000
  band No.  band energies     occupation
    435       0.6902      1.00000
    436       1.3989      1.00000
    437       1.6813      1.00000
    438       2.1966      1.00000
    439       2.2586      1.00000
    440       2.3420      1.00000
    441       5.4592      0.00000
    442       5.6230      0.00000
    443       5.7377      0.00000
    444       5.7893      0.00000
    445       5.8711      0.00000
    446       5.9611      0.00000
```

The mean potential at the atoms differs from the perfect cell's so that +0.037 eV is added to each, and the perfect cell's highest filled level, 3.498 eV, is taken away. The shares are from VASP's projections on the atoms.

| Spin | Band | Level (eV) | Filling | Atoms spanned | Largest shares |
|---|---|---|---|---|---|
| up | 495 | 0.10 | 1.00 | 1.4 | Co78 83%, Co80 4%, Co79 4% |
| up | 496 | 0.77 | 0.00 | 1.5 | Co80 79%, Co79 16% |
| down | 440 | −1.12 | 1.00 | 1.2 | Co78 90%, Cl7 5% |
| down | 441 | 2.00 | 0.00 | 2.2 | Mn76 66%, Mn74 13%, Mn72 9% |

E_defect − E_perfect = −1407.6453 − (−1416.0807) = 8.435 eV.

With the second sampling of k the same atoms gave this.

```
   1 F= -.14076129E+04 E0= -.14076129E+04  d E =-.753616E-15  mag=    55.0000
```

There the difference is −1407.6129 − (−1416.0106) = 8.398 eV. The error bar is √(0.038² + 0.034²), which is rounded to 0.05 eV.

Against the pure elements, with E_F = 0, E_f = 8.435 + (−5.951) = 2.48 ± 0.05 eV. It becomes 2.48 + (−0.62) = 1.86 eV when Cl-rich and 2.48 + (−2.11) = 0.37 eV when Cl-poor.

##### Charge 0, another start

VASP printed this energy after each step of the relaxation, in eV, and then these last iterations.

```
   1 F= -.14068044E+04 E0= -.14068023E+04  d E =-.430525E-02  mag=    55.0000
   1 F= -.14070248E+04 E0= -.14070221E+04  d E =-.140702E+04  mag=    55.0000
   2 F= -.14070451E+04 E0= -.14070433E+04  d E =-.140705E+04  mag=    55.0000
   3 F= -.14070847E+04 E0= -.14070832E+04  d E =-.140708E+04  mag=    55.0000
   4 F= -.14071505E+04 E0= -.14071497E+04  d E =-.140715E+04  mag=    55.0000
   5 F= -.14071062E+04 E0= -.14071061E+04  d E =-.140711E+04  mag=    55.0000
   6 F= -.14071811E+04 E0= -.14071810E+04  d E =-.140718E+04  mag=    55.0000
   7 F= -.14071591E+04 E0= -.14071591E+04  d E =-.140716E+04  mag=    55.0000
   8 F= -.14072063E+04 E0= -.14072063E+04  d E =-.140721E+04  mag=    55.0000
   9 F= -.14072482E+04 E0= -.14072482E+04  d E =-.140725E+04  mag=    55.0000
  10 F= -.14072261E+04 E0= -.14072261E+04  d E =-.140723E+04  mag=    55.0000
  11 F= -.14072628E+04 E0= -.14072628E+04  d E =-.140726E+04  mag=    55.0000
  12 F= -.14072797E+04 E0= -.14072797E+04  d E =-.140728E+04  mag=    55.0000
  13 F= -.14072858E+04 E0= -.14072858E+04  d E =-.140729E+04  mag=    55.0000
  14 F= -.14072442E+04 E0= -.14072442E+04  d E =-.140724E+04  mag=    55.0000
  15 F= -.14073146E+04 E0= -.14073146E+04  d E =-.140731E+04  mag=    55.0000
   1 F= -.14073330E+04 E0= -.14073330E+04  d E =-.401402E-25  mag=    55.0000

       N       E                     dE             d eps       ncg     rms          rms(c)
DAV:   1    -0.140733279575E+04   -0.14073E+04   -0.12246E-02  1488   0.358E-01    0.132E+00
DAV:   2    -0.140733300281E+04   -0.20706E-03   -0.24857E-03  1256   0.222E-01    0.146E+00
DAV:   3    -0.140733295433E+04    0.48473E-04   -0.49151E-04  1112   0.172E-01
   1 F= -.14073330E+04 E0= -.14073330E+04  d E =-.401402E-25  mag=    55.0000

  free  energy   TOTEN  =     -1407.33295433 eV
  energy  without entropy=    -1407.33295433  energy(sigma->0) =    -1407.33295433
```

It has 1 electron more than the nominal charges would give. It started from PET-OMat's structure, with the bonds round one or two ions bent to hold the extra charge, slightly shaken. In 17 steps F fell by 0.53 eV, E0 ended at −1407.3329 eV, and the largest force ended at 0.138 eV/Å. The cell's moment is 55.00 μB, against 54.00 without the defect. The relaxation and the second sampling of k took 436 min of wall time on 16 CPU cores.

Its atoms are Cl 1 to 71, Mn 72 to 77, Co 78 to 80, Sr 81 to 98 and Eu 99 to 107. These are the relaxed atoms nearest to the defect, and any others that moved far, with the moments that VASP found in their spheres.

| Atom | From the defect (Å) | Offset x, y, z (Å) | Moved (Å) | Moment (μB) |
|---|---|---|---|---|
| Cl7 | 2.50 | 1.74 −0.31 −1.77 | 0.85 | −0.05 |
| Cl54 | 2.95 | −2.06 −0.35 −2.09 | 0.46 | −0.02 |
| Cl22 | 2.96 | 2.06 1.14 1.79 | 0.33 | −0.03 |
| Cl70 | 2.97 | −2.08 1.08 1.82 | 0.30 | −0.01 |
| Co78 | 3.03 | 2.66 1.36 −0.50 | 0.50 | −2.75 |
| Sr84 | 3.11 | −0.01 −0.49 3.08 | 0.11 | 0.00 |
| Co80 | 3.17 | −2.79 1.36 −0.60 | 0.65 | −2.28 |
| Eu107 | 3.34 | −0.01 −3.32 −0.36 | 0.14 | 6.65 |
| Cl51 | 3.46 | 2.13 −2.26 1.53 | 0.13 | −0.01 |
| Cl27 | 3.54 | −2.16 −2.36 1.53 | 0.11 | −0.02 |
| Cl14 | 4.01 | −0.03 3.63 1.72 | 0.14 | −0.01 |
| Cl2 | 4.19 | 0.01 2.37 −3.45 | 0.03 | −0.03 |
| Cl65 | 4.36 | −0.04 −3.05 −3.11 | 0.15 | −0.03 |
| Cl1 | 4.37 | 2.25 3.62 −1.00 | 0.22 | −0.04 |
| Cl25 | 5.81 | 4.31 2.20 −3.22 | 0.32 | −0.03 |

VASP's levels round the last filled one were these, in eV.

```
 spin component 1
 k-point     1 :       0.2300   -0.2720    0.5000
  band No.  band energies     occupation
    490       3.4210      1.00000
    491       3.4261      1.00000
    492       3.4330      1.00000
    493       3.4396      1.00000
    494       3.4586      1.00000
    495       3.5028      1.00000
    496       3.8313      0.00000
    497       3.9640      0.00000
    498       4.1216      0.00000
    499       4.4257      0.00000
    500       5.4175      0.00000
    501       5.5515      0.00000
 spin component 2
 k-point     1 :       0.2300   -0.2720    0.5000
  band No.  band energies     occupation
    435       0.7139      1.00000
    436       0.8377      1.00000
    437       0.8822      1.00000
    438       0.9295      1.00000
    439       0.9806      1.00000
    440       1.2056      1.00000
    441       5.4055      0.00000
    442       5.7059      0.00000
    443       5.7669      0.00000
    444       5.7978      0.00000
    445       5.8300      0.00000
    446       5.8788      0.00000
```

The mean potential at the atoms differs from the perfect cell's so that +0.035 eV is added to each, and the perfect cell's highest filled level, 3.498 eV, is taken away. The shares are from VASP's projections on the atoms.

| Spin | Band | Level (eV) | Filling | Atoms spanned | Largest shares |
|---|---|---|---|---|---|
| up | 495 | 0.04 | 1.00 | 2.5 | Co80 55%, Co79 31%, Eu99 3% |
| up | 496 | 0.37 | 0.00 | 3.2 | Co79 43%, Co80 28%, Co78 21% |
| down | 440 | −2.26 | 1.00 | 2.3 | Co80 63%, Cl54 15%, Cl61 6% |
| down | 441 | 1.94 | 0.00 | 4.8 | Mn72 34%, Mn76 25%, Mn74 17% |

E_defect − E_perfect = −1407.3329 − (−1416.0807) = 8.748 eV.

With the second sampling of k the same atoms gave this.

```
   1 F= -.14072856E+04 E0= -.14072856E+04  d E =-.762066E-19  mag=    55.0000
```

There the difference is −1407.2857 − (−1416.0106) = 8.725 eV. The error bar is √(0.023² + 0.047²), which is rounded to 0.05 eV.

Against the pure elements, with E_F = 0, E_f = 8.748 + (−5.951) = 2.80 ± 0.05 eV. It becomes 2.80 + (−0.62) = 2.17 eV when Cl-rich and 2.80 + (−2.11) = 0.69 eV when Cl-poor. The first start shown for this charge has a formation energy lower by 0.312 eV, and that one counts.

##### Charge −1

VASP printed this energy after each step of the relaxation, in eV, and then these last iterations.

```
   1 F= -.14024157E+04 E0= -.14024157E+04  d E =-.132124E-48  mag=    55.9872
   1 F= -.14030215E+04 E0= -.14030215E+04  d E =-.140302E+04  mag=    56.0000
   2 F= -.14033381E+04 E0= -.14033381E+04  d E =-.140334E+04  mag=    56.0000
   3 F= -.14033939E+04 E0= -.14033939E+04  d E =-.140339E+04  mag=    56.0000
   4 F= -.14034743E+04 E0= -.14034743E+04  d E =-.140347E+04  mag=    56.0000
   5 F= -.14034920E+04 E0= -.14034920E+04  d E =-.140349E+04  mag=    56.0000
   6 F= -.14035036E+04 E0= -.14035036E+04  d E =-.140350E+04  mag=    56.0000
   7 F= -.14035145E+04 E0= -.14035145E+04  d E =-.140351E+04  mag=    56.0000
   8 F= -.14035214E+04 E0= -.14035214E+04  d E =-.140352E+04  mag=    56.0000
   9 F= -.14035253E+04 E0= -.14035253E+04  d E =-.140353E+04  mag=    56.0000
  10 F= -.14035297E+04 E0= -.14035297E+04  d E =-.140353E+04  mag=    56.0000
  11 F= -.14035322E+04 E0= -.14035322E+04  d E =-.140353E+04  mag=    56.0000
  12 F= -.14035306E+04 E0= -.14035306E+04  d E =-.140353E+04  mag=    56.0000
  13 F= -.14035368E+04 E0= -.14035368E+04  d E =-.140354E+04  mag=    56.0000
  14 F= -.14035409E+04 E0= -.14035409E+04  d E =-.140354E+04  mag=    56.0000
  15 F= -.14035409E+04 E0= -.14035409E+04  d E =-.140354E+04  mag=    56.0000
  16 F= -.14035424E+04 E0= -.14035424E+04  d E =-.140354E+04  mag=    56.0000
  17 F= -.14035423E+04 E0= -.14035423E+04  d E =-.140354E+04  mag=    56.0000
  18 F= -.14035439E+04 E0= -.14035439E+04  d E =-.140354E+04  mag=    56.0000
   1 F= -.14035471E+04 E0= -.14035471E+04  d E =-.877554E-45  mag=    56.0000
   1 F= -.14033393E+04 E0= -.14033393E+04  d E =-.143986E-22  mag=    56.0000
   1 F= -.14035860E+04 E0= -.14035860E+04  d E =-.804211E-66  mag=    56.0000
   1 F= -.14036122E+04 E0= -.14036122E+04  d E =-.818991E-60  mag=    56.0000
   1 F= -.14036280E+04 E0= -.14036280E+04  d E =-.242530E-57  mag=    55.9999
   1 F= -.14036581E+04 E0= -.14036581E+04  d E =-.205838E-24  mag=    56.0000
   1 F= -.14035035E+04 E0= -.14035035E+04  d E =-.476369E-21  mag=    56.0000
   1 F= -.14036577E+04 E0= -.14036577E+04  d E =-.511665E-12  mag=    56.0007

       N       E                     dE             d eps       ncg     rms          rms(c)
...
DAV:  26    -0.140365824808E+04    0.22625E-02   -0.22634E-02  3240   0.386E-01    0.364E-01
DAV:  27    -0.140365816910E+04    0.78974E-04   -0.14406E-02  3096   0.291E-01    0.270E-01
DAV:  28    -0.140365836557E+04   -0.19647E-03   -0.35528E-03  2680   0.170E-01    0.262E-01
DAV:  29    -0.140365795451E+04    0.41106E-03   -0.33118E-04  1328   0.205E-01    0.200E-01
DAV:  30    -0.140365753132E+04    0.42319E-03   -0.16145E-03  2064   0.225E-01    0.147E-01
DAV:  31    -0.140365765994E+04   -0.12863E-03   -0.20104E-03  2216   0.168E-01
   1 F= -.14036577E+04 E0= -.14036577E+04  d E =-.511665E-12  mag=    56.0007

  free  energy   TOTEN  =     -1403.65765994 eV
  energy  without entropy=    -1403.65765994  energy(sigma->0) =    -1403.65765994
```

It has 2 electrons more than the nominal charges would give. It started from the perfect crystal's positions, with the bonds round one or two ions bent to hold the extra charge, slightly shaken. In 27 steps F fell by 1.24 eV, E0 ended at −1403.6577 eV, and the largest force ended at 0.168 eV/Å. The cell's moment is 56.00 μB, against 54.00 without the defect. The relaxation took 450 min of wall time on 16 CPU cores.

Its atoms are Cl 1 to 71, Mn 72 to 77, Co 78 to 80, Sr 81 to 98 and Eu 99 to 107. These are the relaxed atoms nearest to the defect, and any others that moved far, with the moments that VASP found in their spheres.

| Atom | From the defect (Å) | Offset x, y, z (Å) | Moved (Å) | Moment (μB) |
|---|---|---|---|---|
| Cl54 | 2.97 | −2.07 −0.32 −2.11 | 0.41 | −0.02 |
| Cl70 | 3.02 | −2.11 1.07 1.88 | 0.26 | −0.01 |
| Cl7 | 3.05 | 2.12 −0.23 −2.19 | 0.28 | −0.02 |
| Cl22 | 3.08 | 2.14 1.16 1.89 | 0.21 | −0.01 |
| Sr84 | 3.09 | 0.04 −0.47 3.05 | 0.09 | 0.00 |
| Co80 | 3.12 | −2.74 1.38 −0.58 | 0.61 | −1.99 |
| Co78 | 3.38 | 2.92 1.53 −0.74 | 0.87 | −2.00 |
| Eu107 | 3.39 | −0.01 −3.37 −0.36 | 0.19 | 6.65 |
| Cl51 | 3.43 | 2.08 −2.26 1.51 | 0.17 | −0.01 |
| Cl27 | 3.53 | −2.15 −2.35 1.52 | 0.12 | −0.01 |
| Cl14 | 3.98 | −0.06 3.62 1.66 | 0.18 | −0.01 |
| Cl2 | 4.19 | −0.02 2.40 −3.43 | 0.04 | −0.03 |
| Eu99 | 4.30 | −0.01 −0.28 −4.29 | 0.20 | 6.65 |
| Cl65 | 4.34 | −0.04 −3.04 −3.10 | 0.13 | −0.03 |
| Cl48 | 4.44 | −2.24 3.68 −1.07 | 0.31 | −0.02 |
| Cl1 | 4.54 | 2.23 3.81 −1.05 | 0.42 | −0.02 |

VASP's levels round the last filled one were these, in eV.

```
 spin component 1
 k-point     1 :       0.2300   -0.2720    0.5000
  band No.  band energies     occupation
    491       3.5134      1.00000
    492       3.5217      1.00000
    493       3.5247      1.00000
    494       3.5344      1.00000
    495       3.5679      1.00000
    496       3.6043      1.00000
    497       4.2030      0.00000
    498       4.4917      0.00000
    499       4.9413      0.00000
    500       5.5143      0.00000
    501       5.7540      0.00000
    502       5.7987      0.00000
 spin component 2
 k-point     1 :       0.2300   -0.2720    0.5000
  band No.  band energies     occupation
    435       2.1709      1.00000
    436       2.2076      1.00000
    437       2.2766      1.00000
    438       2.2964      1.00000
    439       2.4090      1.00000
    440       2.4914      1.00000
    441       5.3685      0.00000
    442       5.6527      0.00000
    443       5.7081      0.00000
    444       5.7461      0.00000
    445       5.7692      0.00000
    446       5.8388      0.00000
```

The mean potential at the atoms differs from the perfect cell's so that +0.005 eV is added to each, and the perfect cell's highest filled level, 3.498 eV, is taken away. The shares are from VASP's projections on the atoms.

| Spin | Band | Level (eV) | Filling | Atoms spanned | Largest shares |
|---|---|---|---|---|---|
| up | 496 | 0.11 | 1.00 | 2 | Co80 69%, Eu99 15%, Co78 8% |
| up | 497 | 0.71 | 0.00 | 1.3 | Co79 86%, Co78 5%, Co80 4% |
| down | 440 | −1.00 | 1.00 | 1.3 | Co80 88%, Cl54 4%, Cl48 3% |
| down | 441 | 1.87 | 0.00 | 4.7 | Mn72 34%, Mn76 24%, Mn74 19% |

VASP's potentials at the atoms were these, in eV.

```
       1 -95.9930       2 -95.1934       3 -96.5975       4 -96.2556       5 -95.7714
       6 -95.7481       7 -95.2295       8 -95.5695       9 -95.5982      10 -96.4747
      11 -95.5472      12 -96.2716      13 -95.6253      14 -95.6209      15 -95.7495
      16 -95.8944      17 -95.7136      18 -95.7859      19 -96.2828      20 -96.0472
      21 -96.5115      22 -95.8445      23 -95.4939      24 -96.2791      25 -95.4745
      26 -96.4993      27 -96.4706      28 -95.7671      29 -95.7618      30 -95.8462
      31 -95.6170      32 -95.5443      33 -96.4265      34 -95.5490      35 -96.1380
      36 -95.6256      37 -96.4959      38 -95.7779      39 -95.8376      40 -95.8766
      41 -95.8114      42 -95.8003      43 -96.3066      44 -96.0201      45 -96.4816
      46 -96.2048      47 -95.4791      48 -96.0676      49 -95.3886      50 -96.5321
      51 -96.3551      52 -95.7883      53 -95.7487      54 -95.3072      55 -95.5772
      56 -95.5868      57 -96.3711      58 -95.5653      59 -96.2517      60 -95.6202
      61 -96.4728      62 -95.8368      63 -95.8585      64 -95.8686      65 -95.7457
      66 -95.7871      67 -96.3344      68 -96.0574      69 -96.4977      70 -95.9813
      71 -95.4719      72 -78.0761      73 -77.6675      74 -77.9813      75 -77.6835
      76 -78.0174      77 -77.6953      78 -87.6183      79 -91.7636      80 -87.6167
      81 -42.5242      82 -42.4257      83 -42.7766      84 -42.9703      85 -42.4173
      86 -42.4078      87 -42.5350      88 -42.4204      89 -42.8471      90 -43.0147
      91 -42.4266      92 -42.4233      93 -42.5302      94 -42.4323      95 -42.8003
      96 -43.0358      97 -42.4297      98 -42.4243      99 -43.1927     100 -43.2857
     101 -43.8311     102 -43.3277     103 -43.4830     104 -43.9680     105 -43.3713
     106 -43.2663     107 -43.9633
```

The point-charge model gives +0.110 eV for the images. Beyond 4.87 Å the 89 far atoms' potentials differ from the model's by +0.090 V, with a scatter of 0.091 V. So E_corr = 0.110 − (−1)(0.090) = +0.199 eV.

E_defect − E_perfect = −1403.6577 − (−1416.0807) = 12.423 eV.

The error bar lacks the part for the sampling of k, which wasn't measured. The error bar is √(0.000² + 0.091² + 0.030²), which is rounded to 0.10 eV.

Against the pure elements, with E_F = 0, E_f = 12.423 + (0.199) + (−5.951) + (−1)(3.497) = 3.17 ± 0.10 eV. It becomes 3.17 + (−0.62) = 2.55 eV when Cl-rich and 3.17 + (−2.11) = 1.06 eV when Cl-poor.

##### Its transition levels

Its lowest states cross where E_F = (2.48 − (2.45))/1 = 0.04 eV, from +1 to 0.

#### The Cl interstitial, from void 2

##### Charge −1

VASP printed this energy after each step of the relaxation, in eV, and then these last iterations.

```
   1 F= -.14186880E+04 E0= -.14186880E+04  d E =-.104540E-08  mag=    54.0000
   1 F= -.14195862E+04 E0= -.14195862E+04  d E =-.675626E-16  mag=    54.0000
   1 F= -.14195864E+04 E0= -.14195864E+04  d E =-.229221E-14  mag=    54.0000
   1 F= -.14197827E+04 E0= -.14197827E+04  d E =-.141978E+04  mag=    54.0000
   2 F= -.14198634E+04 E0= -.14198634E+04  d E =-.141986E+04  mag=    54.0000
   3 F= -.14199426E+04 E0= -.14199426E+04  d E =-.141994E+04  mag=    54.0000
   4 F= -.14199833E+04 E0= -.14199833E+04  d E =-.141998E+04  mag=    54.0000
   5 F= -.14200083E+04 E0= -.14200083E+04  d E =-.142001E+04  mag=    54.0000
   6 F= -.14198371E+04 E0= -.14198371E+04  d E =-.141984E+04  mag=    54.0000
   7 F= -.14200136E+04 E0= -.14200136E+04  d E =-.142001E+04  mag=    54.0000
   8 F= -.14199319E+04 E0= -.14199319E+04  d E =-.141993E+04  mag=    54.0000
   9 F= -.14200278E+04 E0= -.14200278E+04  d E =-.142003E+04  mag=    54.0000
  10 F= -.14199902E+04 E0= -.14199902E+04  d E =-.141999E+04  mag=    54.0000
  11 F= -.14200391E+04 E0= -.14200391E+04  d E =-.142004E+04  mag=    54.0000
  12 F= -.14200451E+04 E0= -.14200451E+04  d E =-.142005E+04  mag=    54.0000
  13 F= -.14200576E+04 E0= -.14200576E+04  d E =-.142006E+04  mag=    54.0000
  14 F= -.14197887E+04 E0= -.14197887E+04  d E =-.141979E+04  mag=    54.0000
  15 F= -.14200434E+04 E0= -.14200434E+04  d E =-.142004E+04  mag=    54.0000
  16 F= -.14198521E+04 E0= -.14198521E+04  d E =-.141985E+04  mag=    54.0000
  17 F= -.14200074E+04 E0= -.14200074E+04  d E =-.142001E+04  mag=    54.0000
  18 F= -.14197136E+04 E0= -.14197136E+04  d E =-.141971E+04  mag=    54.0000
  19 F= -.14199924E+04 E0= -.14199924E+04  d E =-.141999E+04  mag=    54.0000
  20 F= -.14198974E+04 E0= -.14198974E+04  d E =-.141990E+04  mag=    54.0000
   1 F= -.14200190E+04 E0= -.14200190E+04  d E =-.395879E-25  mag=    54.0000
   1 F= -.14200708E+04 E0= -.14200708E+04  d E =-.174015E-12  mag=    54.0000

       N       E                     dE             d eps       ncg     rms          rms(c)
DAV:   1    -0.142007069049E+04   -0.14201E+04   -0.67261E-03  1665   0.269E-01    0.107E+00
DAV:   2    -0.142007075079E+04   -0.60300E-04   -0.43146E-04  1185   0.175E-01    0.106E+00
DAV:   3    -0.142007078308E+04   -0.32285E-04   -0.32855E-04  1185   0.136E-01
   1 F= -.14200708E+04 E0= -.14200708E+04  d E =-.174015E-12  mag=    54.0000

  free  energy   TOTEN  =     -1420.07078308 eV
  energy  without entropy=    -1420.07078308  energy(sigma->0) =    -1420.07078308
```

At this charge every ion could keep its nominal one. It started from PET-OMat's structure, slightly shaken. In 25 steps F fell by 1.38 eV, E0 ended at −1420.0708 eV, and the largest force ended at 0.194 eV/Å. The relaxation hadn't ended, with about 0.06 eV still to gain, so the energy is an upper bound. The cell's moment is 54.00 μB, against 54.00 without the defect. The last 23 of those steps, a run of their own, and the second sampling of k took 321 min of wall time on 60 CPU cores.

Its atoms are Cl 1 to 73, Mn 74 to 79, Co 80 to 82, Sr 83 to 100 and Eu 101 to 109. These are the relaxed atoms nearest to the defect, and any others that moved far, with the moments that VASP found in their spheres.

| Atom | From the defect (Å) | Offset x, y, z (Å) | Moved (Å) | Moment (μB) |
|---|---|---|---|---|
| Cl73 (the defect's) | 0.00 | 0.00 0.00 0.00 |  | −0.05 |
| Co80 | 2.30 | −0.03 −0.53 2.24 | 0.84 | −2.74 |
| Eu101 | 3.06 | −2.28 −0.91 −1.82 | 0.11 | 6.64 |
| Eu104 | 3.09 | 2.32 −1.03 −1.77 | 0.11 | 6.64 |
| Cl7 | 3.10 | −0.07 −2.75 1.43 | 2.24 | −0.06 |
| Cl2 | 3.17 | −2.46 1.77 −0.94 | 0.28 | −0.03 |
| Cl26 | 3.19 | 2.54 1.68 −0.94 | 0.35 | −0.03 |
| Cl1 | 3.45 | 0.02 3.08 1.56 | 0.44 | −0.03 |
| Eu102 | 3.45 | 0.07 3.14 −1.43 | 0.33 | 6.64 |
| Cl9 | 3.59 | −0.05 −2.51 −2.56 | 0.19 | −0.03 |
| Cl8 | 3.61 | −0.05 0.97 −3.48 | 0.19 | −0.01 |
| Cl38 | 3.68 | 2.39 −0.92 2.64 | 0.22 | −0.06 |
| Cl14 | 3.74 | −2.45 −0.98 2.65 | 0.30 | −0.05 |
| Cl18 | 4.39 | 2.36 −3.67 −0.47 | 0.16 | −0.03 |
| Cl52 | 5.58 | −0.01 −3.12 4.63 | 0.44 | −0.01 |
| Eu105 | 5.99 | 4.53 3.36 −2.02 | 0.32 | 6.64 |

VASP's levels round the last filled one were these, in eV.

```
 spin component 1
 k-point     1 :       0.2300   -0.2720    0.5000
  band No.  band energies     occupation
    497       3.7072      1.00000
    498       3.7180      1.00000
    499       3.7385      1.00000
    500       3.7474      1.00000
    501       3.7561      1.00000
    502       3.7746      1.00000
    503       4.0657      0.00000
    504       4.1065      0.00000
    505       4.1487      0.00000
    506       4.2216      0.00000
    507       4.3338      0.00000
    508       4.4084      0.00000
 spin component 2
 k-point     1 :       0.2300   -0.2720    0.5000
  band No.  band energies     occupation
    443       0.7391      1.00000
    444       0.7533      1.00000
    445       0.7781      1.00000
    446       0.8371      1.00000
    447       0.9961      1.00000
    448       1.0431      1.00000
    449       5.5200      0.00000
    450       5.7971      0.00000
    451       5.8738      0.00000
    452       5.9185      0.00000
    453       5.9266      0.00000
    454       6.0094      0.00000
```

The mean potential at the atoms differs from the perfect cell's so that −0.063 eV is added to each, and the perfect cell's highest filled level, 3.498 eV, is taken away. The shares are from VASP's projections on the atoms.

| Spin | Band | Level (eV) | Filling | Atoms spanned | Largest shares |
|---|---|---|---|---|---|
| up | 497 | 0.15 | 1.00 | 1 | Eu105 99% |
| up | 498 | 0.16 | 1.00 | 1 | Eu105 98% |
| up | 499 | 0.18 | 1.00 | 1 | Eu105 99% |
| up | 500 | 0.19 | 1.00 | 1 | Eu105 99% |
| up | 501 | 0.20 | 1.00 | 1 | Eu105 98% |
| up | 502 | 0.21 | 1.00 | 1 | Eu105 98% |
| up | 503 | 0.51 | 0.00 | 2.2 | Co80 56%, Co81 37%, Co82 3% |
| down | 448 | −2.52 | 1.00 | 12.1 | Mn79 18%, Cl54 12%, Mn75 8% |
| down | 449 | 1.96 | 0.00 | 5.3 | Mn74 28%, Mn78 24%, Mn76 23% |

VASP's potentials at the atoms were these, in eV.

```
       1 -95.5368       2 -95.0992       3 -96.4103       4 -96.1637       5 -95.5756
       6 -95.6130       7 -95.8458       8 -95.3447       9 -95.6055      10 -96.2728
      11 -95.3631      12 -96.0290      13 -95.3705      14 -96.4875      15 -95.5248
      16 -95.6345      17 -95.7056      18 -95.3649      19 -95.5575      20 -96.1770
      21 -95.9082      22 -96.3149      23 -96.3281      24 -95.2222      25 -96.0636
      26 -95.0935      27 -96.4249      28 -96.2496      29 -95.5768      30 -95.5949
      31 -95.9028      32 -95.4485      33 -95.4208      34 -96.2235      35 -95.3475
      36 -96.0909      37 -95.4156      38 -96.5821      39 -95.5507      40 -95.7186
      41 -95.6668      42 -95.4090      43 -95.5502      44 -96.2181      45 -95.8703
      46 -96.2901      47 -96.2084      48 -95.2271      49 -96.0302      50 -95.1178
      51 -96.3732      52 -95.9094      53 -95.5803      54 -95.6189      55 -95.7911
      56 -95.4036      57 -95.4729      58 -96.1633      59 -95.3499      60 -96.0455
      61 -95.4626      62 -96.6536      63 -95.5625      64 -95.5924      65 -95.6688
      66 -95.4688      67 -95.5681      68 -96.1438      69 -95.9399      70 -96.3617
      71 -96.1330      72 -95.5147      73 -95.7529      74 -77.8714      75 -77.4866
      76 -77.8393      77 -77.4902      78 -77.8335      79 -77.4706      80 -92.0224
      81 -92.1801      82 -92.0605      83 -42.2845      84 -42.1870      85 -42.6629
      86 -42.8195      87 -42.1372      88 -42.2453      89 -42.2487      90 -42.2042
      91 -42.5912      92 -42.8638      93 -42.1289      94 -42.2214      95 -42.3087
      96 -42.1524      97 -42.4951      98 -42.8311      99 -42.1527     100 -42.2003
     101 -43.3048     102 -43.2013     103 -43.5698     104 -43.3588     105 -42.9670
     106 -43.7833     107 -43.2568     108 -43.2454     109 -43.7276
```

The point-charge model gives +0.110 eV for the images. Beyond 4.87 Å the 91 far atoms' potentials differ from the model's by −0.103 V, with a scatter of 0.081 V. So E_corr = 0.110 − (−1)(−0.103) = +0.007 eV.

E_defect − E_perfect = −1420.0708 − (−1416.0807) = −3.990 eV.

With the second sampling of k the same atoms gave this.

```
   1 F= -.14200224E+04 E0= -.14200224E+04  d E =-.930042E-14  mag=    54.0000
```

There the difference is −1420.0224 − (−1416.0106) = −4.012 eV. The error bar is √(0.022² + 0.081² + 0.060²), which is rounded to 0.10 eV.

Against the pure elements, with E_F = 0, E_f = −3.990 + (0.007) − (−5.951) + (−1)(3.497) = −1.53 ± 0.10 eV. It becomes −1.53 − (−0.62) = −0.91 eV when Cl-rich and −1.53 − (−2.11) = 0.58 eV when Cl-poor.

##### Charge −1, another start, from void 7

VASP printed this energy after each step of the relaxation, in eV, and then these last iterations.

```
   1 F= -.14089243E+04 E0= -.14089243E+04  d E =-.111428E-15  mag=    54.0001
   1 F= -.14159109E+04 E0= -.14159109E+04  d E =-.289113E-17  mag=    54.0000
   1 F= -.14182030E+04 E0= -.14182030E+04  d E =-.386272E-22  mag=    54.0000
   1 F= -.14188868E+04 E0= -.14188868E+04  d E =-.889807E-67  mag=    44.0041
   1 F= -.14191230E+04 E0= -.14191230E+04  d E =-.787099E-15  mag=    44.0021
   1 F= -.14192285E+04 E0= -.14192285E+04  d E =-.377671E-69  mag=    43.9990
   1 F= -.14193393E+04 E0= -.14193393E+04  d E =-.110227E-40  mag=    54.0000
   1 F= -.14194233E+04 E0= -.14194233E+04  d E =-.110009E-52  mag=    54.0000
   1 F= -.14194236E+04 E0= -.14194236E+04  d E =-.916315E-51  mag=    54.0000
   1 F= -.14194807E+04 E0= -.14194807E+04  d E =-.141948E+04  mag=    54.0000
   2 F= -.14193312E+04 E0= -.14193312E+04  d E =-.141933E+04  mag=    54.0000
   3 F= -.14195342E+04 E0= -.14195342E+04  d E =-.141953E+04  mag=    54.0000
   4 F= -.14194999E+04 E0= -.14194999E+04  d E =-.141950E+04  mag=    54.0000
   5 F= -.14195703E+04 E0= -.14195703E+04  d E =-.141957E+04  mag=    54.0000
   6 F= -.14195885E+04 E0= -.14195885E+04  d E =-.141959E+04  mag=    54.0000
   7 F= -.14196209E+04 E0= -.14196209E+04  d E =-.141962E+04  mag=    54.0000
   8 F= -.14194743E+04 E0= -.14194743E+04  d E =-.141947E+04  mag=    54.0000
   9 F= -.14196721E+04 E0= -.14196721E+04  d E =-.141967E+04  mag=    54.0000
  10 F= -.14194083E+04 E0= -.14194083E+04  d E =-.141941E+04  mag=    54.0000
  11 F= -.14196763E+04 E0= -.14196763E+04  d E =-.141968E+04  mag=    54.0000
  12 F= -.14195224E+04 E0= -.14195224E+04  d E =-.141952E+04  mag=    54.0000
  13 F= -.14196643E+04 E0= -.14196643E+04  d E =-.141966E+04  mag=    54.0000
  14 F= -.14195350E+04 E0= -.14195350E+04  d E =-.141953E+04  mag=    54.0000
  15 F= -.14196527E+04 E0= -.14196527E+04  d E =-.141965E+04  mag=    54.0000
  16 F= -.14194979E+04 E0= -.14194979E+04  d E =-.141950E+04  mag=    54.0000
   1 F= -.14196738E+04 E0= -.14196738E+04  d E =-.222260E-33  mag=    54.0000

       N       E                     dE             d eps       ncg     rms          rms(c)
DAV:   1    -0.141967348194E+04   -0.14197E+04   -0.14667E-02  1512   0.364E-01    0.170E+00
DAV:   2    -0.141967373745E+04   -0.25551E-03   -0.15060E-03  1184   0.249E-01    0.175E+00
DAV:   3    -0.141967379099E+04   -0.53540E-04   -0.51701E-04  1120   0.167E-01
   1 F= -.14196738E+04 E0= -.14196738E+04  d E =-.222260E-33  mag=    54.0000

  free  energy   TOTEN  =     -1419.67379099 eV
  energy  without entropy=    -1419.67379099  energy(sigma->0) =    -1419.67379099
```

At this charge every ion could keep its nominal one. It started from PET-OMAD's structure, slightly shaken. In 26 steps F fell by 10.75 eV, E0 ended at −1419.6738 eV, and the largest force ended at 0.281 eV/Å. The cell's moment is 54.00 μB, against 54.00 without the defect. The last 18 of those steps, a run of their own, and the second sampling of k took 360 min of wall time on 16 CPU cores.

Its atoms are Cl 1 to 73, Mn 74 to 79, Co 80 to 82, Sr 83 to 100 and Eu 101 to 109. These are the relaxed atoms nearest to the defect, and any others that moved far, with the moments that VASP found in their spheres.

| Atom | From the defect (Å) | Offset x, y, z (Å) | Moved (Å) | Moment (μB) |
|---|---|---|---|---|
| Cl73 (the defect's) | 0.00 | 0.00 0.00 0.00 |  | −0.02 |
| Mn75 | 2.45 | 0.07 0.48 −2.40 | 0.33 | −4.61 |
| Sr87 | 2.88 | 2.28 −0.67 1.62 | 0.22 | 0.00 |
| Sr99 | 2.92 | −2.34 −0.76 1.58 | 0.12 | 0.00 |
| Cl6 | 3.11 | −0.69 −2.23 −2.05 | 2.38 | 0.02 |
| Cl11 | 3.20 | 2.45 1.98 0.53 | 0.31 | 0.00 |
| Cl59 | 3.28 | −2.46 2.06 0.67 | 0.35 | 0.00 |
| Cl19 | 3.34 | 0.06 −2.48 2.24 | 0.17 | 0.00 |
| Cl46 | 3.36 | 0.07 2.83 −1.82 | 0.38 | 0.00 |
| Cl5 | 3.40 | −0.06 1.03 3.24 | 0.19 | 0.00 |
| Sr89 | 3.49 | 0.06 3.28 1.19 | 0.24 | 0.00 |
| Cl58 | 3.72 | −2.28 0.43 −2.91 | 0.59 | −0.03 |
| Cl10 | 3.74 | 2.33 −0.17 −2.92 | 0.09 | −0.02 |
| Cl69 | 4.29 | −2.46 −3.52 0.19 | 0.58 | 0.01 |
| Cl21 | 4.39 | 2.80 −3.17 −1.16 | 1.03 | 0.03 |
| Mn74 | 4.76 | 1.13 −3.65 −2.83 | 0.39 | 4.61 |
| Mn78 | 5.12 | −2.69 −3.67 −2.34 | 0.47 | 4.63 |
| Cl3 | 5.50 | 0.33 −2.37 −4.95 | 0.72 | 0.01 |
| Mn76 | 5.69 | 0.67 5.10 −2.43 | 0.69 | 4.63 |
| Cl51 | 6.18 | −4.06 −2.27 −4.07 | 0.40 | 0.01 |
| Cl36 | 6.25 | 2.18 4.05 −4.23 | 0.42 | 0.01 |
| Cl27 | 6.70 | 4.42 −2.25 −4.50 | 0.33 | 0.01 |
| Sr98 | 8.61 | 4.55 4.13 −6.03 | 0.36 | 0.00 |
| Eu109 | 10.56 | −4.39 0.72 −9.58 | 0.32 | 6.64 |

VASP's levels round the last filled one were these, in eV.

```
 spin component 1
 k-point     1 :       0.2300   -0.2720    0.5000
  band No.  band energies     occupation
    497       3.4204      1.00000
    498       3.4259      1.00000
    499       3.4334      1.00000
    500       3.4434      1.00000
    501       3.4445      1.00000
    502       3.4694      1.00000
    503       3.9970      0.00000
    504       4.0701      0.00000
    505       4.0947      0.00000
    506       4.1064      0.00000
    507       4.1520      0.00000
    508       4.3134      0.00000
 spin component 2
 k-point     1 :       0.2300   -0.2720    0.5000
  band No.  band energies     occupation
    443       0.7329      1.00000
    444       0.7933      1.00000
    445       0.8949      1.00000
    446       0.9596      1.00000
    447       1.0148      1.00000
    448       1.1848      1.00000
    449       5.8781      0.00000
    450       6.1199      0.00000
    451       6.2050      0.00000
    452       6.2200      0.00000
    453       6.3092      0.00000
    454       6.3327      0.00000
```

The mean potential at the atoms differs from the perfect cell's so that −0.068 eV is added to each, and the perfect cell's highest filled level, 3.498 eV, is taken away. The shares are from VASP's projections on the atoms.

| Spin | Band | Level (eV) | Filling | Atoms spanned | Largest shares |
|---|---|---|---|---|---|
| up | 502 | −0.10 | 1.00 | 1.6 | Eu102 79%, Eu105 8%, Eu108 6% |
| up | 503 | 0.43 | 0.00 | 2.2 | Co81 63%, Co82 20%, Co80 14% |
| down | 448 | −2.38 | 1.00 | 9.7 | Mn75 21%, Cl58 14%, Mn79 13% |
| down | 449 | 2.31 | 0.00 | 19.8 | Co81 12%, Co80 10%, Co82 9% |

VASP's potentials at the atoms were these, in eV.

```
       1 -96.1153       2 -95.3279       3 -95.8731       4 -96.3035       5 -95.5324
       6 -95.8554       7 -96.0390       8 -95.5068       9 -95.6132      10 -96.1479
      11 -95.2458      12 -95.8787      13 -95.3477      14 -96.3449      15 -95.3834
      16 -95.6749      17 -95.7319      18 -95.7799      19 -95.5351      20 -95.9090
      21 -95.6829      22 -96.1099      23 -96.1378      24 -95.3232      25 -96.3216
      26 -95.3158      27 -96.1636      28 -96.3481      29 -95.6697      30 -95.4404
      31 -96.0568      32 -95.5401      33 -95.6252      34 -96.2853      35 -95.2730
      36 -95.5855      37 -95.4226      38 -96.5468      39 -95.6945      40 -95.8122
      41 -95.6812      42 -95.7296      43 -95.6517      44 -96.0971      45 -95.5458
      46 -95.7443      47 -96.2631      48 -95.3341      49 -96.2426      50 -95.3029
      51 -95.9141      52 -96.3258      53 -95.5928      54 -95.4740      55 -96.0268
      56 -95.4764      57 -95.6128      58 -95.9028      59 -95.2134      60 -95.7211
      61 -95.6930      62 -96.5582      63 -95.7428      64 -95.7742      65 -95.7224
      66 -95.7959      67 -95.5800      68 -95.9231      69 -95.5904      70 -95.9581
      71 -96.1516      72 -95.4308      73 -95.5492      74 -77.2305      75 -77.1526
      76 -77.4960      77 -77.4307      78 -77.4324      79 -77.3199      80 -92.2315
      81 -92.2712      82 -92.1971      83 -42.1161      84 -42.2385      85 -42.2889
      86 -42.5453      87 -42.2278      88 -42.2406      89 -42.2769      90 -42.2643
      91 -42.6624      92 -42.7563      93 -42.1694      94 -42.2168      95 -42.0481
      96 -42.2837      97 -42.5949      98 -42.8939      99 -42.2862     100 -42.2787
     101 -43.3685     102 -43.2768     103 -43.9338     104 -43.3713     105 -43.3284
     106 -44.0005     107 -43.3535     108 -43.3317     109 -43.9389
```

The point-charge model gives +0.110 eV for the images. Beyond 4.87 Å the 91 far atoms' potentials differ from the model's by −0.107 V, with a scatter of 0.143 V. So E_corr = 0.110 − (−1)(−0.107) = +0.003 eV.

E_defect − E_perfect = −1419.6738 − (−1416.0807) = −3.593 eV.

With the second sampling of k the same atoms gave this.

```
   1 F= -.14196135E+04 E0= -.14196135E+04  d E =-.688724E-18  mag=    54.0000
```

There the difference is −1419.6135 − (−1416.0106) = −3.603 eV. The error bar is √(0.010² + 0.143² + 0.009²), which is rounded to 0.15 eV.

Against the pure elements, with E_F = 0, E_f = −3.593 + (0.003) − (−5.951) + (−1)(3.497) = −1.14 ± 0.15 eV. It becomes −1.14 − (−0.62) = −0.51 eV when Cl-rich and −1.14 − (−2.11) = 0.97 eV when Cl-poor. The first start shown for this charge has a formation energy lower by 0.393 eV, and that one counts.

### Self-trapping

A carrier can trap itself in the perfect crystal, if the ions' relaxation pays for its confinement. To test that, it's added to the perfect supercell and started on one ion of the kind that makes up its band's edge, which needn't be the best site.

#### An added electron

VASP printed this energy after each step of the relaxation, in eV, and then these last iterations.

```
   1 F= -.14119337E+04 E0= -.14119337E+04  d E =-.983558E-13  mag=    54.9950
   1 F= -.14122270E+04 E0= -.14122270E+04  d E =-.141223E+04  mag=    55.0000
   2 F= -.14122717E+04 E0= -.14122717E+04  d E =-.141227E+04  mag=    55.0000
   3 F= -.14123040E+04 E0= -.14123040E+04  d E =-.141230E+04  mag=    55.0000
   4 F= -.14123321E+04 E0= -.14123321E+04  d E =-.141233E+04  mag=    55.0000
   5 F= -.14123349E+04 E0= -.14123349E+04  d E =-.141233E+04  mag=    55.0000
   6 F= -.14123325E+04 E0= -.14123325E+04  d E =-.141233E+04  mag=    55.0000
   1 F= -.14123388E+04 E0= -.14123388E+04  d E =-.164835E-59  mag=    55.0000
   1 F= -.14123326E+04 E0= -.14123326E+04  d E =-.165618E-17  mag=    54.9941
   1 F= -.14123388E+04 E0= -.14123388E+04  d E =-.461950E-12  mag=    55.0000
   1 F= -.14121875E+04 E0= -.14121875E+04  d E =-.255574E-31  mag=    55.0000
   1 F= -.14123565E+04 E0= -.14123565E+04  d E =-.153678E-20  mag=    54.9988

       N       E                     dE             d eps       ncg     rms          rms(c)
...
DAV:  19    -0.141236372257E+04    0.10978E-02   -0.39657E-02  3328   0.482E-01    0.130E+00
DAV:  20    -0.141236098233E+04    0.27402E-02   -0.72348E-03  3088   0.337E-01    0.106E+00
DAV:  21    -0.141235799836E+04    0.29840E-02   -0.22445E-03  2296   0.335E-01    0.100E+00
DAV:  22    -0.141235526958E+04    0.27288E-02   -0.58155E-03  3080   0.479E-01    0.831E-01
DAV:  23    -0.141235632376E+04   -0.10542E-02   -0.13011E-02  3128   0.266E-01    0.529E-01
DAV:  24    -0.141235648957E+04   -0.16581E-03   -0.10552E-03  1744   0.166E-01
   1 F= -.14123565E+04 E0= -.14123565E+04  d E =-.153678E-20  mag=    54.9988

  free  energy   TOTEN  =     -1412.35648957 eV
  energy  without entropy=    -1412.35648957  energy(sigma->0) =    -1412.35648957
```

It started from the perfect crystal's positions, with the bonds round one or two ions bent to hold the extra charge, slightly shaken. In 12 steps F fell by 0.42 eV, E0 ended at −1412.3565 eV, and the largest force ended at 0.065 eV/Å. The cell's moment is 55.00 μB, against 54.00 without the defect. The relaxation and the second sampling of k took 390 min of wall time on 16 CPU cores.

Its atoms are Cl 1 to 72, Mn 73 to 78, Co 79 to 81, Sr 82 to 99 and Eu 100 to 108. These are the relaxed atoms nearest to the carrier, which is placed at the centre of the change in the moments, and any others that moved far, with the moments that VASP found in their spheres.

| Atom | From the carrier (Å) | Offset x, y, z (Å) | Moved (Å) | Moment (μB) |
|---|---|---|---|---|
| Co79 | 0.01 | 0.00 0.00 0.00 | 0.07 | −2.00 |
| Cl7 | 2.37 | −0.04 −1.25 −2.01 | 0.03 | −0.02 |
| Cl23 | 2.48 | −0.04 0.11 2.48 | 0.04 | 0.00 |
| Cl1 | 2.58 | −0.04 2.51 −0.60 | 0.21 | −0.03 |
| Cl38 | 2.61 | 2.32 −1.13 0.42 | 0.10 | −0.05 |
| Cl14 | 2.69 | −2.40 −1.15 0.42 | 0.13 | −0.05 |
| Cl52 | 3.90 | −0.02 −3.37 1.96 | 0.03 | −0.02 |
| Cl39 | 3.93 | 2.22 2.41 2.18 | 0.02 | −0.01 |
| Cl26 | 3.97 | 2.24 1.26 −3.03 | 0.04 | −0.03 |
| Cl15 | 3.99 | −2.30 2.45 2.15 | 0.06 | −0.01 |
| Cl2 | 4.02 | −2.31 1.26 −3.04 | 0.03 | −0.03 |
| Sr91 | 4.33 | 2.23 −1.44 3.42 | 0.06 | 0.00 |
| Sr85 | 4.36 | −2.28 −1.45 3.42 | 0.05 | 0.00 |
| Co80 | 4.45 | 4.45 −0.06 −0.05 | 0.04 | −2.74 |

VASP's levels round the last filled one were these, in eV.

```
 spin component 1
 k-point     1 :       0.2300   -0.2720    0.5000
  band No.  band energies     occupation
    494       3.4925      1.00000
    495       3.5038      1.00000
    496       3.5053      1.00000
    497       3.5240      1.00000
    498       3.5655      1.00000
    499       3.6195      1.00000
    500       4.1711      0.00000
    501       4.3252      0.00000
    502       4.3851      0.00000
    503       4.4354      0.00000
    504       4.5935      0.00000
    505       4.7980      0.00000
 spin component 2
 k-point     1 :       0.2300   -0.2720    0.5000
  band No.  band energies     occupation
    439       0.9304      1.00000
    440       1.4127      1.00000
    441       2.1025      1.00000
    442       2.3315      1.00000
    443       2.4342      1.00000
    444       2.5630      1.00000
    445       5.5060      0.00000
    446       5.7807      0.00000
    447       5.8514      0.00000
    448       5.9023      0.00000
    449       5.9077      0.00000
    450       5.9838      0.00000
```

The mean potential at the atoms differs from the perfect cell's so that −0.035 eV is added to each, and the perfect cell's highest filled level, 3.498 eV, is taken away. The shares are from VASP's projections on the atoms.

| Spin | Band | Level (eV) | Filling | Atoms spanned | Largest shares |
|---|---|---|---|---|---|
| up | 499 | 0.09 | 1.00 | 1.3 | Co79 89%, Co80 4%, Co81 3% |
| up | 500 | 0.64 | 0.00 | 2.2 | Co81 50%, Co80 47% |
| down | 444 | −0.97 | 1.00 | 1.2 | Co79 92%, Cl7 4% |
| down | 445 | 1.97 | 0.00 | 5.1 | Mn77 26%, Mn75 25%, Mn73 25% |

VASP's potentials at the atoms were these, in eV.

```
       1 -95.7299       2 -95.1885       3 -96.4151       4 -96.3418       5 -95.7082
       6 -95.6383       7 -95.2296       8 -95.5386       9 -95.5590      10 -96.3608
      11 -95.4541      12 -96.0729      13 -95.5527      14 -96.1880      15 -95.6066
      16 -95.7745      17 -95.8169      18 -95.6561      19 -95.7067      20 -96.2346
      21 -95.9420      22 -96.3770      23 -95.9464      24 -95.3978      25 -96.0709
      26 -95.1938      27 -96.3886      28 -96.3321      29 -95.6867      30 -95.6562
      31 -95.8306      32 -95.5479      33 -95.5507      34 -96.3027      35 -95.4662
      36 -96.0827      37 -95.5435      38 -96.2073      39 -95.6134      40 -95.7794
      41 -95.8081      42 -95.6749      43 -95.6816      44 -96.2249      45 -95.9429
      46 -96.3746      47 -96.1629      48 -95.4237      49 -96.0512      50 -95.2419
      51 -96.3901      52 -96.3309      53 -95.7242      54 -95.6583      55 -95.8270
      56 -95.5555      57 -95.5554      58 -96.3433      59 -95.4611      60 -96.0977
      61 -95.5659      62 -96.4383      63 -95.6337      64 -95.8191      65 -95.8139
      66 -95.7046      67 -95.7003      68 -96.2036      69 -95.9321      70 -96.4011
      71 -96.2166      72 -95.4359      73 -77.8899      74 -77.5501      75 -77.8718
      76 -77.5594      77 -77.8862      78 -77.5553      79 -87.4549      80 -91.9455
      81 -92.0017      82 -42.4320      83 -42.3584      84 -42.6188      85 -42.8536
      86 -42.3059      87 -42.3450      88 -42.4251      89 -42.3587      90 -42.6377
      91 -42.8438      92 -42.3028      93 -42.3686      94 -42.4217      95 -42.3457
      96 -42.6626      97 -42.8512      98 -42.3119      99 -42.3589     100 -43.2323
     101 -43.2779     102 -43.8790     103 -43.2329     104 -43.2764     105 -43.8808
     106 -43.3100     107 -43.2905     108 -43.9772
```

The point-charge model gives +0.110 eV for the images. Beyond 4.87 Å the 86 far atoms' potentials differ from the model's by +0.001 V, with a scatter of 0.032 V. So E_corr = 0.110 − (−1)(0.001) = +0.111 eV.

E_defect − E_perfect = −1412.3565 − (−1416.0807) = 3.724 eV.

With the second sampling of k the same atoms gave this.

```
   1 F= -.14121985E+04 E0= -.14121985E+04  d E =-.507160E-22  mag=    54.9991
```

There the difference is −1412.1986 − (−1416.0106) = 3.812 eV. The error bar is √(0.088² + 0.032² + 0.004²), which is rounded to 0.10 eV.

Against a free electron at the band's edge its energy is 3.724 + 0.111 + (−1)(3.991) = −0.16 ± 0.10 eV. A negative value means that it traps itself.

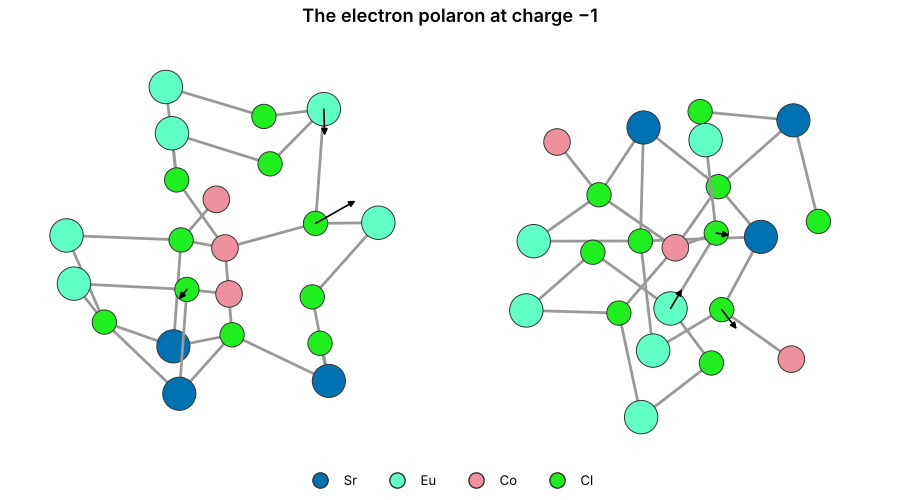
The relaxed atoms within 4.8 Å of the electron polaron at charge −1, in two views. An arrow starts at an atom's new place and shows the move that brought it there, 6 times enlarged, where that is over 0.1 Å.

The hole's cell gave no usable energy, so it isn't known whether it traps itself, and it's taken as free below.

### All the formation energies

| Defect | Charge | Cl-rich (eV) | Cl-poor (eV) | Error bar (eV) |
|---|---|---|---|---|
| Sr vacancy | −2 | −2.19 | 0.79 | 0.31 |
| Sr interstitial | +2 | 4.46 | 1.49 | 0.45 |
| Sr interstitial | +1 | 3.88 | 0.90 | 0.10 |
| Sr interstitial | 0 | 3.94 | 0.96 | 0.09 |
| Sr interstitial | −1 | 4.30 | 1.33 | 0.11 |
| Sr-on-Eu antisite | 0 | 0.02 | 0.02 | 0.02 |
| Sr-on-Eu antisite | −1 | 0.29 | 0.29 | 0.14 |
| Sr-on-Mn antisite | 0 | −0.22 | −0.22 | 0.03 |
| Sr-on-Mn antisite | −1 | 0.11 | 0.11 | 0.18 |
| Sr-on-Co antisite | 0 | −0.71 | −0.71 | 0.03 |
| Sr-on-Co antisite | −1 | −0.33 | −0.33 | 0.11 |
| Eu vacancy | −2 | −2.14 | 0.83 | 1.40 |
| Eu interstitial | +1 | 3.94 | 0.96 | 0.47 |
| Eu interstitial | 0 | 3.80 | 0.82 | 0.02 |
| Eu-on-Sr antisite | 0 | 0.03 | 0.03 | 0.01 |
| Eu-on-Sr antisite | −1 | 0.43 | 0.43 | 0.16 |
| Eu-on-Mn antisite | 0 | −0.19 | −0.19 | 0.07 |
| Eu-on-Mn antisite | −1 | 0.17 | 0.17 | 0.19 |
| Eu-on-Co antisite | 0 | −0.51 | −0.51 | 0.02 |
| Eu-on-Co antisite | −1 | −0.18 | −0.18 | 0.12 |
| Mn vacancy | −2 | −2.15 | 0.83 | 0.17 |
| Mn interstitial | +1 | 3.68 | 0.70 | 0.10 |
| Mn interstitial | 0 | 3.84 | 0.87 | 0.04 |
| Mn interstitial | −1 | 4.23 | 1.25 | 0.16 |
| Mn-on-Sr antisite | 0 | 0.19 | 0.19 | 0.01 |
| Mn-on-Sr antisite | −1 | 0.53 | 0.53 | 0.20 |
| Mn-on-Eu antisite | 0 | −0.26 | −0.26 | 0.02 |
| Mn-on-Eu antisite | −1 | −0.03 | −0.03 | 0.11 |
| Mn-on-Co antisite | 0 | −0.25 | −0.25 | 0.02 |
| Mn-on-Co antisite | −1 | 0.11 | 0.11 | 0.06 |
| Co vacancy | −2 | −2.22 | 0.75 | 0.11 |
| Co interstitial | 0 | 3.33 | 0.35 | 0.03 |
| Co interstitial | −1 | 3.69 | 0.72 | 0.12 |
| Co-on-Sr antisite | 0 | 0.51 | 0.51 | 0.03 |
| Co-on-Sr antisite | −1 | 0.75 | 0.76 | 0.21 |
| Co-on-Eu antisite | 0 | −0.13 | −0.13 | 0.02 |
| Co-on-Eu antisite | −1 | 0.37 | 0.38 | 0.11 |
| Co-on-Mn antisite | 0 | 0.12 | 0.12 | 0.02 |
| Co-on-Mn antisite | −1 | 0.38 | 0.38 | 0.16 |
| Cl vacancy | +1 | 1.82 | 0.34 | 0.15 |
| Cl vacancy | 0 | 1.86 | 0.37 | 0.05 |
| Cl vacancy | −1 | 2.55 | 1.06 | 0.10 |
| Cl interstitial | −1 | −0.91 | 0.58 | 0.10 |

These are for a Fermi level at the valence band's top, and each grows by its charge times the Fermi level.

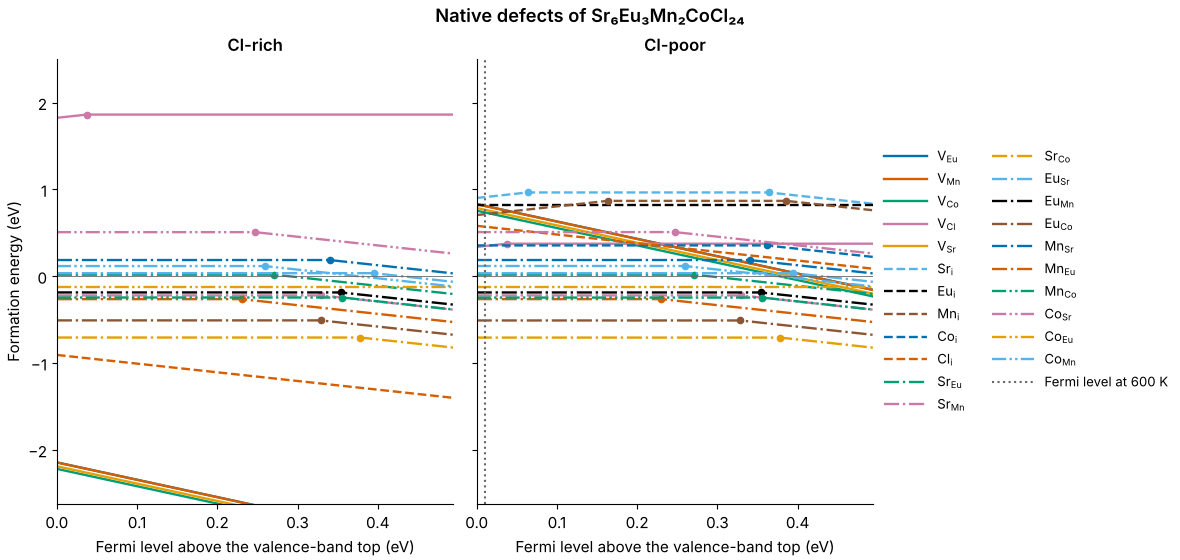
Each defect's formation energy against the Fermi level, in the lowest of the charge states that gave an energy, under Cl-rich and Cl-poor conditions. A line's slope is the charge, and a dot is a transition level. Vacancies (V) are solid, interstitials (i) dashed and antisites dash-dotted. The dotted line is the Fermi level at which the undoped crystal is neutral at 600 K, which is off the axis when Cl-rich. Lines above 2.5 eV or below −2.6 eV are cut off.

| Defect | Transition levels (eV above the valence band's top) |
|---|---|
| Sr interstitial | (+1/0) at 0.06 ± 0.13; (0/−1) at 0.36 ± 0.13 |
| Sr-on-Eu antisite | (0/−1) at 0.27 ± 0.14 (no energy for charge +1) |
| Sr-on-Mn antisite | (0/−1) at 0.33 ± 0.18 (no energy for charge +1) |
| Sr-on-Co antisite | (0/−1) at 0.38 ± 0.11 (no energy for charge +1) |
| Eu vacancy | only −2 is known (no energy for charge −1 and 0) |
| Eu interstitial | 0 throughout, of the charges tried (no energy for charge +2 and −1) |
| Eu-on-Sr antisite | (0/−1) at 0.39 ± 0.16 (no energy for charge +1) |
| Eu-on-Mn antisite | (0/−1) at 0.35 ± 0.20 (no energy for charge +1) |
| Eu-on-Co antisite | (0/−1) at 0.33 ± 0.12 (no energy for charge +1) |
| Mn vacancy | only −2 is known (no energy for charge 0) |
| Mn interstitial | (+1/0) at 0.16 ± 0.10; (0/−1) at 0.39 ± 0.17 (no energy for charge +2) |
| Mn-on-Sr antisite | (0/−1) at 0.34 ± 0.20 (no energy for charge +1) |
| Mn-on-Eu antisite | (0/−1) at 0.23 ± 0.11 (no energy for charge +1) |
| Mn-on-Co antisite | (0/−1) at 0.36 ± 0.07 (no energy for charge +1) |
| Co vacancy | only −2 is known (no energy for charge −1 and 0) |
| Co interstitial | (0/−1) at 0.36 ± 0.13 (no energy for charge +2 and +1) |
| Co-on-Sr antisite | (0/−1) at 0.25 ± 0.21 |
| Co-on-Eu antisite | 0 throughout, of the charges tried (no energy for charge +1) |
| Co-on-Mn antisite | (0/−1) at 0.26 ± 0.16 (no energy for charge +1) |
| Cl vacancy | (+1/0) at 0.04 ± 0.14 |
| Cl interstitial | only −1 is known (no energy for charge 0) |
| Sr vacancy | only −2 is known (no energy for charge −1 and 0) |

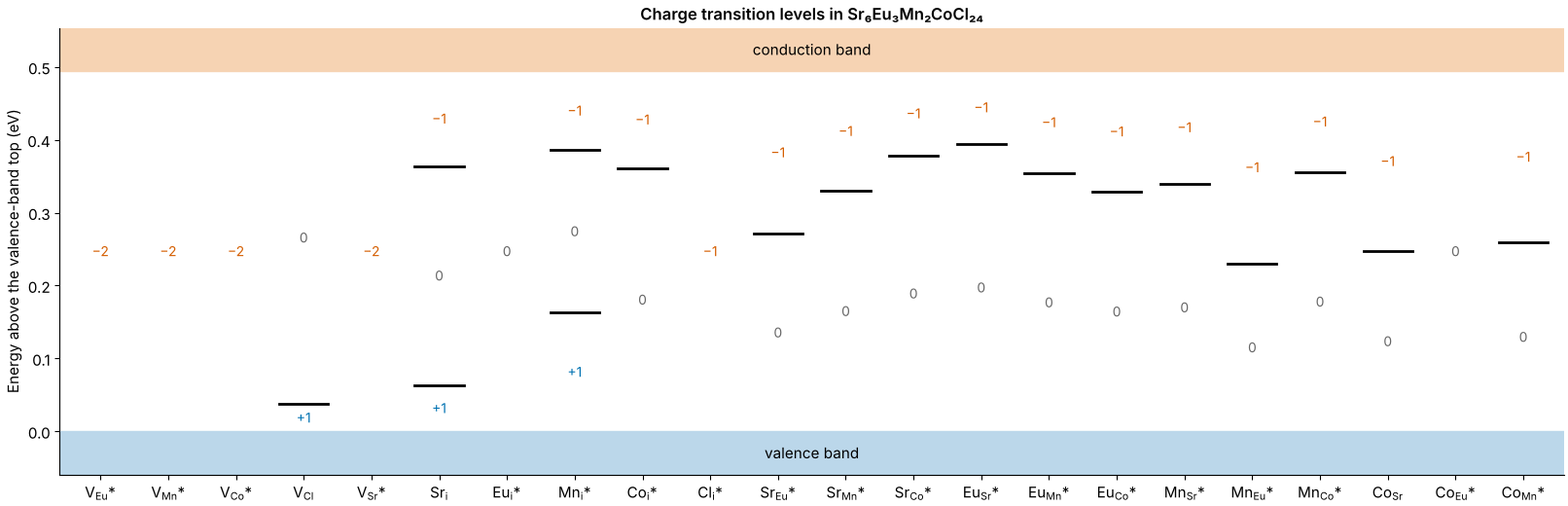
Each defect's transition levels in the gap, as black bars, with the charge that it takes for a Fermi level between them. Only some charges were tried, so a level can be missing, most of all for a dear defect. A defect without a bar keeps one of those charges across the gap, and a range too narrow for a label has none. A star marks one for which some charge gave no energy, so that its levels may be incomplete or misplaced.

### Disorder that keeps the composition

A set of defects that changes neither the composition nor the charge has an energy that depends on no chemical potential or band edge. Its members are far apart, and take the cheapest of their calculated charges that cancel, one for each kind. Where a charge gave no energy, that can force unlikely ones, and the sum is only an upper bound. In its error bar their changes with k add with their signs. A set whose energy is negative means that this ordering isn't the lowest, so the equilibrium below is only formal.

| Set | Defects | Their E_f against the pure elements (eV) | Sum (eV) | For each defect (eV) |
|---|---|---|---|---|
| Eu–Co exchange | Eu-on-Co antisite at 0, Co-on-Eu antisite at 0 | (−4.37) + (3.74) | −0.64 ± 0.04 | −0.32 |
| Eu–Mn exchange | Eu-on-Mn antisite at 0, Mn-on-Eu antisite at 0 | (−1.28) + (0.83) | −0.45 ± 0.08 | −0.23 |
| Sr–Co exchange | Sr-on-Co antisite at 0, Co-on-Sr antisite at 0 | (−4.68) + (4.48) | −0.20 ± 0.06 | −0.10 |
| Mn–Co exchange | Mn-on-Co antisite at 0, Co-on-Mn antisite at 0 | (−3.01) + (2.88) | −0.13 ± 0.03 | −0.06 |
| Sr–Mn exchange | Sr-on-Mn antisite at 0, Mn-on-Sr antisite at 0 | (−1.42) + (1.39) | −0.03 ± 0.03 | −0.02 |
| Sr–Eu exchange | Sr-on-Eu antisite at 0, Eu-on-Sr antisite at 0 | (−0.09) + (0.14) | 0.05 ± 0.03 | 0.03 |
| Cl Frenkel pair | Cl vacancy at +1, Cl interstitial at −1 | (2.45) + (−1.53) | 0.92 ± 0.19 | 0.46 |
| Schottky set | 24 × Cl vacancy at +1, Co vacancy at −2, 3 × Eu vacancy at −2, 2 × Mn vacancy at −2, 6 × Sr vacancy at −2 | 24 × (2.45) + (0.70) + 3 × (4.64) + 2 × (3.54) + 6 × (4.70), with 36 atoms returned to the crystal at −2.526 each | 17.71 ± 5.81 | 0.49 |
| Sr Frenkel pair | Sr vacancy at −2, Sr interstitial at +2 | (4.70) + (−2.43) | 2.28 ± 0.55 | 1.14 |

### A larger supercell

The error bars leave out the supercell's size, so the leading defects were relaxed again in 180 atoms, a cell with edges of 12.48, 16.02 and 22.91 Å. Only the directions in which it grew are tested. Each started from the smaller cell's displacements, with the k-point (0.230, 0.312, 0.500).

The perfect supercell's runs took 352 min of wall time on 60 CPU cores. VASP's last iterations for it, and its energy in eV, were these.

```
       N       E                     dE             d eps       ncg     rms          rms(c)
DAV:   1    -0.236011824873E+04   -0.23601E+04   -0.13477E-02  2745   0.330E-01    0.692E-01
DAV:   2    -0.236011831777E+04   -0.69043E-04   -0.74318E-04  2040   0.202E-01    0.678E-01
DAV:   3    -0.236011836886E+04   -0.51089E-04   -0.53108E-04  1920   0.148E-01
   1 F= -.23601184E+04 E0= -.23601184E+04  d E =-.478433E-18  mag=    90.0000

  free  energy   TOTEN  =     -2360.11836886 eV
  energy  without entropy=    -2360.11836886  energy(sigma->0) =    -2360.11836886
```

It printed this electrostatic potential at each atom, as an electron's energy in eV. Its atoms are Cl 1 to 120, Mn 121 to 130, Co 131 to 135, Sr 136 to 165 and Eu 166 to 180.

```
       1 -96.2572       2 -95.2454       3 -96.3773       4 -96.4462       5 -95.5699
       6 -95.5140       7 -95.9535       8 -95.4688       9 -95.5278      10 -96.2534
      11 -95.3246      12 -96.0746      13 -95.4272      14 -96.5581      15 -95.6984
      16 -95.7207      17 -95.6762      18 -95.6865      19 -95.5282      20 -96.1589
      21 -95.8220      22 -96.3235      23 -96.2734      24 -95.2869      25 -96.2555
      26 -95.2437      27 -96.3757      28 -96.4465      29 -95.5713      30 -95.5069
      31 -95.9533      32 -95.4738      33 -95.5259      34 -96.2483      35 -95.3224
      36 -96.0795      37 -95.4292      38 -96.5652      39 -95.6986      40 -95.7216
      41 -95.6725      42 -95.6839      43 -95.5256      44 -96.1671      45 -95.8161
      46 -96.3128      47 -96.2693      48 -95.2883      49 -96.2634      50 -95.2453
      51 -96.3789      52 -96.4498      53 -95.5686      54 -95.5103      55 -95.9552
      56 -95.4701      57 -95.5304      58 -96.2321      59 -95.3216      60 -96.0861
      61 -95.4290      62 -96.5659      63 -95.7028      64 -95.7221      65 -95.6732
      66 -95.6825      67 -95.5253      68 -96.1670      69 -95.8226      70 -96.3267
      71 -96.2740      72 -95.2859      73 -96.2618      74 -95.2487      75 -96.3800
      76 -96.4534      77 -95.5679      78 -95.5123      79 -95.9541      80 -95.4756
      81 -95.5314      82 -96.2175      83 -95.3193      84 -96.0922      85 -95.4276
      86 -96.5601      87 -95.7020      88 -95.7237      89 -95.6753      90 -95.6835
      91 -95.5252      92 -96.1647      93 -95.8275      94 -96.3295      95 -96.2744
      96 -95.2876      97 -96.2559      98 -95.2468      99 -96.3863     100 -96.4557
     101 -95.5683     102 -95.5163     103 -95.9548     104 -95.4751     105 -95.5313
     106 -96.2200     107 -95.3196     108 -96.0861     109 -95.4269     110 -96.5621
     111 -95.6970     112 -95.7218     113 -95.6767     114 -95.6798     115 -95.5275
     116 -96.1625     117 -95.8248     118 -96.3276     119 -96.2700     120 -95.2879
     121 -77.8227     122 -77.4680     123 -77.8187     124 -77.4669     125 -77.8211
     126 -77.4649     127 -77.8251     128 -77.4620     129 -77.8251     130 -77.4588
     131 -92.3004     132 -92.2972     133 -92.3000     134 -92.3011     135 -92.2988
     136 -42.2762     137 -42.2448     138 -42.6571     139 -42.8998     140 -42.1417
     141 -42.2565     142 -42.2763     143 -42.2440     144 -42.6547     145 -42.9026
     146 -42.1401     147 -42.2574     148 -42.2758     149 -42.2434     150 -42.6582
     151 -42.9030     152 -42.1418     153 -42.2570     154 -42.2763     155 -42.2438
     156 -42.6599     157 -42.9027     158 -42.1449     159 -42.2562     160 -42.2747
     161 -42.2435     162 -42.6598     163 -42.9017     164 -42.1454     165 -42.2560
     166 -43.3307     167 -43.2830     168 -44.0672     169 -43.3324     170 -43.2851
     171 -44.0624     172 -43.3339     173 -43.2852     174 -44.0644     175 -43.3330
     176 -43.2849     177 -44.0658     178 -43.3346     179 -43.2833     180 -44.0678
```

#### The Co vacancy at −2

VASP's energies, step by step, were these.

```
   1 F= -.23413836E+04 E0= -.23413835E+04  d E =-.202675E-03  mag=    92.9959
   1 F= -.23420248E+04 E0= -.23420248E+04  d E =-.179663E-12  mag=    93.0000
   1 F= -.23421610E+04 E0= -.23421610E+04  d E =-.381608E-24  mag=    93.0000

  free  energy   TOTEN  =     -2342.16103464 eV
  energy  without entropy=    -2342.16103464  energy(sigma->0) =    -2342.16103464
```

Its potentials at the atoms were these. Its atoms are Cl 1 to 120, Mn 121 to 130, Co 131 to 134, Sr 135 to 164 and Eu 165 to 179.

```
       1 -95.4122       2 -95.1357       3 -96.3507       4 -96.3091       5 -95.7506
       6 -95.7328       7 -94.4313       8 -95.5226       9 -95.5315      10 -96.3460
      11 -95.5457      12 -95.9563      13 -95.6025      14 -95.8136      15 -95.5213
      16 -95.7839      17 -95.8794      18 -95.6261      19 -95.7240      20 -96.2218
      21 -96.0085      22 -96.4374      23 -95.3160      24 -95.4224      25 -96.0820
      26 -95.1615      27 -96.3831      28 -96.4551      29 -95.7776      30 -95.7347
      31 -95.8445      32 -95.5846      33 -95.5085      34 -96.3659      35 -95.5543
      36 -96.0799      37 -95.6054      38 -95.8093      39 -95.5812      40 -95.7551
      41 -95.8669      42 -95.6934      43 -95.7291      44 -96.2222      45 -96.0257
      46 -96.4274      47 -96.1832      48 -95.4313      49 -96.2530      50 -95.3231
      51 -96.4545      52 -96.3430      53 -95.7716      54 -95.7431      55 -96.0340
      56 -95.6379      57 -95.6873      58 -96.3924      59 -95.5452      60 -96.1791
      61 -95.6222      62 -96.5899      63 -95.7046      64 -95.8907      65 -95.8720
      66 -95.7747      67 -95.7626      68 -96.2319      69 -96.0524      70 -96.4744
      71 -96.3127      72 -95.5109      73 -96.1845      74 -95.3328      75 -96.4722
      76 -96.3200      77 -95.8067      78 -95.7439      79 -96.0031      80 -95.6390
      81 -95.6427      82 -96.3911      83 -95.5338      84 -96.1795      85 -95.6455
      86 -96.6172      87 -95.6709      88 -95.9069      89 -95.8678      90 -95.6997
      91 -95.7739      92 -96.2313      93 -96.0455      94 -96.4826      95 -96.3150
      96 -95.4693      97 -95.9588      98 -95.2630      99 -96.4316     100 -96.2837
     101 -95.7905     102 -95.7181     103 -95.8389     104 -95.5625     105 -95.5804
     106 -96.3591     107 -95.5283     108 -96.1059     109 -95.6163     110 -96.5324
     111 -95.6385     112 -95.8722     113 -95.8401     114 -95.6438     115 -95.7685
     116 -96.1843     117 -96.0191     118 -96.4653     119 -96.1715     120 -95.4338
     121 -77.8646     122 -77.6053     123 -77.9096     124 -77.6191     125 -77.9787
     126 -77.6312     127 -77.9956     128 -77.6265     129 -77.9575     130 -77.6003
     131 -92.0429     132 -92.3681     133 -92.3472     134 -92.0261     135 -42.4812
     136 -42.4107     137 -42.4949     138 -42.6971     139 -42.3650     140 -42.3450
     141 -42.4809     142 -42.4004     143 -42.6990     144 -42.6846     145 -42.3740
     146 -42.3820     147 -42.4924     148 -42.4109     149 -42.6997     150 -42.9349
     151 -42.3747     152 -42.4378     153 -42.5115     154 -42.4172     155 -42.6951
     156 -43.0003     157 -42.3767     158 -42.4199     159 -42.5023     160 -42.3794
     161 -42.6411     162 -42.9496     163 -42.3555     164 -42.4141     165 -43.1401
     166 -43.2676     167 -43.8052     168 -43.1311     169 -43.3350     170 -43.8487
     171 -43.3955     172 -43.3639     173 -44.1008     174 -43.4395     175 -43.3390
     176 -43.9861     177 -43.3853     178 -43.2530     179 -43.9522
```

The difference from the perfect cell is −2342.1610 − (−2360.1184) = 17.957 eV, and E_corr = 0.441 − (−2)(0.045) = +0.531 eV. So the formation energy changes by (18.488) − (18.410) = +0.08 eV. The relaxation took 386 min of wall time on 60 CPU cores.

The tables and diagrams keep the smaller cell's energies, so that all the defects are treated alike.

### Equilibrium

A charge state's concentration is its sites per cm³ times exp(−E_f/kT), held below the number of sites, which a defect's charges share, and the Fermi level is where all charges cancel. Different defects don't compete for a site. Only the chosen site and its equivalents are counted. The entropy of vibrations and of spins is left out, as are clusters of defects. Free carriers follow Boltzmann's statistics in one parabolic valley, whose mass comes from the curvatures along x, y and z at the band's very edge. Those are taken from the calculation that relaxed the crystal with no Hubbard term and parallel spins. In a band this undercounts the states, and so the carriers, if there are several valleys, other bands near the edge, or a heavy direction between the axes. No curvature was calculated for the band that holds the holes here, so they take the free electron's mass. No curvature was calculated for the band that holds the electrons here, so they take the free electron's mass. With a net moment each edge is taken to have one spin, so a band offers (2πmkT/h²)^(3/2) states, which at 600 K is 3.5×10¹⁹ cm⁻³ for holes and 3.5×10¹⁹ cm⁻³ for electrons. Self-trapped carriers count towards the neutrality too, with one site on each ion of the kind that holds them. The temperatures are chosen to show the trend, and aren't a recipe for growth. The crystal may not survive the higher ones.

#### Cl-rich

|  | 450 K | 600 K | 750 K | 900 K | E_f at 600 K (eV) |
|---|---|---|---|---|---|
| Fermi level (eV) | −0.24 | −0.29 | −0.34 | −0.39 |  |
| Co vacancy at −2 (cm⁻³) | 1.1×10²¹ | 1.1×10²¹ | 1.1×10²¹ | 1.1×10²¹ | −1.63 |
| Sr vacancy at −2 (cm⁻³) | 1.1×10²¹ | 1.1×10²¹ | 1.1×10²¹ | 1.1×10²¹ | −1.60 |
| Mn vacancy at −2 (cm⁻³) | 1.1×10²¹ | 1.1×10²¹ | 1.1×10²¹ | 1.1×10²¹ | −1.56 |
| Eu vacancy at −2 (cm⁻³) | 1.1×10²¹ | 1.1×10²¹ | 1.1×10²¹ | 1.1×10²¹ | −1.56 |
| Sr-on-Co antisite at 0 (cm⁻³) | 1.1×10²¹ | 1.1×10²¹ | 1.1×10²¹ | 1.1×10²¹ | −0.71 |
| Cl interstitial at −1 (cm⁻³) | 1.1×10²¹ | 1.1×10²¹ | 1.1×10²¹ | 1.1×10²¹ | −0.61 |
| Eu-on-Co antisite at 0 (cm⁻³) | 1.1×10²¹ | 1.1×10²¹ | 1.1×10²¹ | 1.1×10²¹ | −0.51 |
| Mn-on-Eu antisite at 0 (cm⁻³) | 1.1×10²¹ | 1.1×10²¹ | 1.1×10²¹ | 1.1×10²¹ | −0.26 |
| Mn-on-Co antisite at 0 (cm⁻³) | 1.1×10²¹ | 1.1×10²¹ | 1.1×10²¹ | 1.1×10²¹ | −0.25 |
| Sr-on-Mn antisite at 0 (cm⁻³) | 1.1×10²¹ | 1.1×10²¹ | 1.1×10²¹ | 1.1×10²¹ | −0.22 |
| Eu-on-Mn antisite at 0 (cm⁻³) | 1.1×10²¹ | 1.1×10²¹ | 1.1×10²¹ | 1.0×10²¹ | −0.19 |
| Co-on-Eu antisite at 0 (cm⁻³) | 1.1×10²¹ | 1.0×10²¹ | 9.9×10²⁰ | 9.5×10²⁰ | −0.13 |
| Sr-on-Eu antisite at 0 (cm⁻³) | 4.4×10²⁰ | 4.7×10²⁰ | 4.9×10²⁰ | 5.0×10²⁰ | 0.02 |
| Eu-on-Sr antisite at 0 (cm⁻³) | 3.3×10²⁰ | 3.8×10²⁰ | 4.1×10²⁰ | 4.4×10²⁰ | 0.03 |
| Free holes (cm⁻³) | 1.0×10²² | 1.0×10²² | 1.0×10²² | 1.0×10²² |  |
| Free electrons (cm⁻³) | 1.5×10¹¹ | 8.8×10¹² | 1.2×10¹⁴ | 7.2×10¹⁴ |  |
| Fermi level after cooling to 300 K (eV) | −0.17 | −0.17 | −0.17 | −0.17 |  |
| Free holes after cooling (cm⁻³) | 1.0×10²² | 1.0×10²² | 1.0×10²² | 1.0×10²² |  |
| Free electrons after cooling (cm⁻³) | 7.7×10⁷ | 7.7×10⁷ | 7.7×10⁷ | 7.7×10⁷ |  |
| Self-trapped electrons (cm⁻³) | 4.2×10¹⁴ | 5.7×10¹⁵ | 3.0×10¹⁶ | 9.3×10¹⁶ |  |
| Self-trapped electrons after cooling (cm⁻³) | 2.9×10¹² | 2.9×10¹² | 2.9×10¹² | 2.9×10¹² |  |

The neutrality was solved again 300 times, with each formation and trapping energy drawn independently from its error bar. The middle 68% of those put the Fermi level at 600 K at −0.29 eV and the Co vacancy at −2 at 1.1×10²¹ cm⁻³, and after cooling gave 1.0×10²² free holes and 7.7×10⁷ free electrons per cm³, with 6.1×10¹⁰ to 6.4×10¹³ self-trapped electrons.

When Cl-rich, the Co vacancy at −2 fills 100% of the sites equivalent to its own at 600 K, which is beyond the dilute limit, so the figures only show that such disorder is easy. When Cl-rich, the Fermi level comes within 2kT of a band or enters it, where Boltzmann's statistics overcount the carriers.

#### Cl-poor

|  | 450 K | 600 K | 750 K | 900 K | E_f at 600 K (eV) |
|---|---|---|---|---|---|
| Fermi level (eV) | 0.03 | 0.01 | −0.01 | −0.03 |  |
| Sr-on-Co antisite at 0 (cm⁻³) | 1.1×10²¹ | 1.1×10²¹ | 1.1×10²¹ | 1.1×10²¹ | −0.71 |
| Eu-on-Co antisite at 0 (cm⁻³) | 1.1×10²¹ | 1.1×10²¹ | 1.1×10²¹ | 1.1×10²¹ | −0.51 |
| Mn-on-Co antisite at 0 (cm⁻³) | 1.1×10²¹ | 1.1×10²¹ | 1.1×10²¹ | 1.1×10²¹ | −0.25 |
| Sr-on-Mn antisite at 0 (cm⁻³) | 1.1×10²¹ | 1.1×10²¹ | 1.1×10²¹ | 1.1×10²¹ | −0.22 |
| Mn-on-Eu antisite at 0 (cm⁻³) | 1.1×10²¹ | 1.1×10²¹ | 1.1×10²¹ | 1.1×10²¹ | −0.26 |
| Eu-on-Mn antisite at 0 (cm⁻³) | 1.1×10²¹ | 1.1×10²¹ | 1.1×10²¹ | 1.0×10²¹ | −0.19 |
| Co-on-Eu antisite at 0 (cm⁻³) | 1.1×10²¹ | 1.0×10²¹ | 9.9×10²⁰ | 9.4×10²⁰ | −0.13 |
| Sr-on-Eu antisite at 0 (cm⁻³) | 4.3×10²⁰ | 4.6×10²⁰ | 4.8×10²⁰ | 4.9×10²⁰ | 0.02 |
| Eu-on-Sr antisite at 0 (cm⁻³) | 3.3×10²⁰ | 3.8×10²⁰ | 4.1×10²⁰ | 4.4×10²⁰ | 0.03 |
| Co-on-Mn antisite at 0 (cm⁻³) | 5.2×10¹⁹ | 1.0×10²⁰ | 1.6×10²⁰ | 2.0×10²⁰ | 0.12 |
| Mn-on-Sr antisite at 0 (cm⁻³) | 9.1×10¹⁸ | 3.0×10¹⁹ | 5.9×10¹⁹ | 9.3×10¹⁹ | 0.19 |
| Mn-on-Eu antisite at −1 (cm⁻³) | 6.8×10¹⁸ | 1.6×10¹⁹ | 2.7×10¹⁹ | 3.8×10¹⁹ | −0.04 |
| Sr-on-Eu antisite at −1 (cm⁻³) | 9.2×10¹⁷ | 3.0×10¹⁸ | 6.3×10¹⁸ | 1.1×10¹⁹ | 0.28 |
| Eu-on-Co antisite at −1 (cm⁻³) | 5.4×10¹⁷ | 2.4×10¹⁸ | 6.0×10¹⁸ | 1.1×10¹⁹ | −0.19 |
| Free holes (cm⁻³) | 1.0×10¹⁹ | 2.9×10¹⁹ | 5.7×10¹⁹ | 9.2×10¹⁹ |  |
| Free electrons (cm⁻³) | 1.5×10¹⁴ | 3.1×10¹⁵ | 2.0×10¹⁶ | 7.9×10¹⁶ |  |
| Fermi level after cooling to 300 K (eV) | 0.06 | 0.06 | 0.07 | 0.08 |  |
| Free holes after cooling (cm⁻³) | 1.5×10¹⁸ | 1.2×10¹⁸ | 8.0×10¹⁷ | 5.2×10¹⁷ |  |
| Free electrons after cooling (cm⁻³) | 5.3×10¹¹ | 6.4×10¹¹ | 9.8×10¹¹ | 1.5×10¹² |  |
| Self-trapped electrons (cm⁻³) | 4.3×10¹⁷ | 2.0×10¹⁸ | 5.2×10¹⁸ | 1.0×10¹⁹ |  |
| Self-trapped electrons after cooling (cm⁻³) | 2.0×10¹⁶ | 2.4×10¹⁶ | 3.7×10¹⁶ | 5.7×10¹⁶ |  |

The neutrality was solved again 300 times, with each formation and trapping energy drawn independently from its error bar. The middle 68% of those put the Fermi level at 600 K at −0.20 to 0.00 eV and the Sr-on-Co antisite at 0 at 1.1×10²¹ cm⁻³, and after cooling gave 2.1×10¹⁸ to 1.6×10²¹ free holes and 4.9×10⁸ to 3.7×10¹¹ free electrons per cm³, with 4.0×10¹² to 5.2×10¹⁶ self-trapped electrons.

When Cl-poor, the Sr-on-Co antisite at 0 fills 100% of the sites equivalent to its own at 600 K, which is beyond the dilute limit, so the figures only show that such disorder is easy. When Cl-poor, the Fermi level comes within 2kT of a band or enters it, where Boltzmann's statistics overcount the carriers.

In cooling, each kind of defect keeps the number that it had when hot, and only its charge changes.

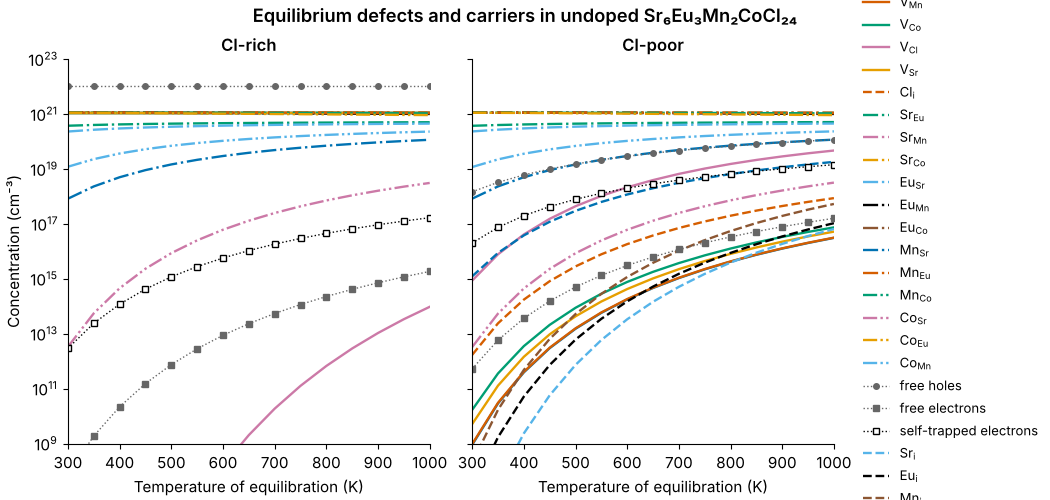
The concentrations of defects, summed over their charge states, and of carriers, if the crystal reaches equilibrium at each temperature. The formation energies and chemical potentials are those at 0 K. Two defects that compensate each other have nearly the same curve, so one can hide the other. What stays below the axis is left out.

### Limits on doping

Doping moves the Fermi level towards a band, which makes the defects of opposite sign cheaper, and it stops where one of them costs nothing. Each limit is taken at the point of the chemical potentials' region that favours it most, which a linear programme finds, and which can lie between corners. For p-type doping that is Δμ = −6.89 eV for Sr, −6.78 eV for Eu, −5.69 eV for Mn, −2.92 eV for Co and −0.62 eV for Cl. For n-type doping that is Δμ = −5.33 eV for Sr, −5.22 eV for Eu, −4.12 eV for Mn, −1.36 eV for Co and −1.40 eV for Cl. No native donor forbids p-type doping under the best conditions: the first, the Cl vacancy at +1, would cost nothing only with the Fermi level 1.82 eV inside the band. Even under the best conditions for n-type doping, the Sr-on-Co antisite at −1 (tied with the Co vacancy at −2) costs nothing once the Fermi level rises to −0.33 eV, which is 0.82 eV short of the conduction band. This says nothing of whether a suitable dopant exists.

### Limits

The supercell has 108 atoms. In 180 atoms the energy changed by +0.08 eV for the Co vacancy at −2. Each kind was calculated on one site, from one start for each charge, except for the few that were started again, where the lowest corrected formation energy counts. Clusters and impurities are left out, so the commonest defect is only that among defects of single atoms. The diagrams, the sets and the equilibrium lack the Sr vacancy at −1, Sr vacancy at 0, Sr-on-Eu antisite at +1, Sr-on-Mn antisite at +1, Sr-on-Co antisite at +1, Eu vacancy at −1, Eu vacancy at 0, Eu interstitial at +2, Eu interstitial at −1, Eu-on-Sr antisite at +1, Eu-on-Mn antisite at +1, Eu-on-Co antisite at +1, Mn vacancy at 0, Mn interstitial at +2, Mn-on-Sr antisite at +1, Mn-on-Eu antisite at +1, Mn-on-Co antisite at +1, Co vacancy at −1, Co vacancy at 0, Co interstitial at +2, Co interstitial at +1, Co-on-Eu antisite at +1, Co-on-Mn antisite at +1 and Cl interstitial at 0, for which no run reached a usable energy. Of the 43 states that count, 2 hadn't finished relaxing. In 28 of the others the energy had nearly stopped falling, but a force of over 0.1 eV/Å was left. The error bars cover the k-points, the charge correction and the unfinished relaxation, and leave out the cell's size, the functional and any lower minimum that no start found. The gap of 0.49 eV is that of r²SCAN+rVV10+U, against 0.89 eV in HSE06, and the free carriers and doping limits depend on it. Charges beyond those listed weren't tried. Semilocal DFT tends to bind holes on anions too weakly. In so narrow a gap a defect's own level is hard to tell from a band's, so a state that was counted as the one may be the other. The filling of the shells with U wasn't controlled, so part of an energy's change with k may be a change of filling. Spin–orbit coupling is left out. The balance between an ion's charges, and so the levels and chemical potentials, depends on U. Only one of the polymorph's orderings was used, and it stands for orderings with under 1% of the weight at 300 K. The ions' moments start with 1 Mn + 3 Eu up and 1 Co + 1 Mn down in the cell of 36 atoms, an order taken from the study of its magnetism. A Hubbard term is added, with U − J = 3 eV on the d shell of Mn (fitted to give half of HSE06's gap), 3 eV on the d shell of Co (fitted to give half of HSE06's gap) and 4.1 eV on the f shell of Eu (fitted to give HSE06's gap), in the crystal and in every phase that holds those elements.

